# Simulated properties of NaZn2AsSe, polymorph F1 (part 2 of 3)

The nominal charges in NaZn2AsSe are Na +1, Zn +2, As -3 and Se -2. A structure search gave the polymorphs and their orderings their names. “The learned potential” is the interatomic potential of that search. PET-MAD and PET-OMat are open learned potentials, and are named wherever they're used. Our DFT code, like VASP, is a plane-wave DFT code. These logs supplement a report on the compound, whose other calculations supply the inputs that aren't derived here.

## Optical properties of NaZn2AsSe in polymorph F1

Values are weighted means over 3 orderings of this polymorph, ordering S4 (P-3m1) (60%), ordering S2 (P3m1) (13%) and ordering F1-1 (C2/m) (12%), which together stand for 85% of its weight at 300 K. Each one's share includes the orderings that it stands for, which have no DFT of their own.

### Ordering S4 (P-3m1)

#### Set-up

The cell has 10 atoms, and these vectors in Å, which fix the axes x, y and z and all fractional coordinates: a₁ = (4.1008, 0.0000, 0.0000); a₂ = (-2.0504, 3.5514, 0.0000); a₃ = (0.0000, 0.0000, 14.4611). The ground state is that of r²SCAN+rVV10 in VASP, at 600 eV on a 7×7×2 mesh, with 104 valence electrons.

```
       N       E                     dE             d eps       ncg     rms          rms(c)
DAV:   1    -0.104404706293E+03   -0.10440E+03   -0.30149E+00  3585   0.221E+01    0.207E+00
DAV:   2    -0.104296232207E+03    0.10847E+00   -0.75358E-01  3600   0.192E+01    0.557E-01
DAV:   3    -0.104296437984E+03   -0.20578E-03   -0.36682E-02  3870   0.407E+00    0.298E-01
DAV:   4    -0.104295742591E+03    0.69539E-03   -0.91755E-03  3765   0.842E-01    0.952E-02
DAV:   5    -0.104295604747E+03    0.13784E-03   -0.95697E-04  3840   0.674E-01    0.521E-02
DAV:   6    -0.104295318710E+03    0.28604E-03   -0.17093E-04  3735   0.213E-01    0.123E-02
DAV:   7    -0.104295264996E+03    0.53713E-04   -0.20409E-05  3555   0.472E-02    0.560E-03
DAV:   8    -0.104295239736E+03    0.25261E-04   -0.49716E-06  2400   0.205E-02    0.158E-03
DAV:   9    -0.104295237609E+03    0.21268E-05   -0.61012E-07  1920   0.271E-02
   1 F= -.10429524E+03 E0= -.10429524E+03  d E =-.108164E-25
```

Its density was then held while many empty bands were found on other meshes. ε₂ is the sum of the squared dipoles of all the vertical transitions at each energy, integrated by tetrahedra, and ε₁ follows from it by the Kramers–Kronig relation. This treats electrons and holes as independent, so it has no excitons, no local fields and no transitions that need a phonon. These are the optical run's main settings.

```
ENCUT = 600
NBANDS = 127
ISMEAR = -5
SIGMA = 0.03
METAGGA = R2SCAN
LUSE_VDW = True
BPARAM = 11.95
CPARAM = 0.0093
ICHARG = 11
LOPTICS = True
OMEGAMAX = 120
NEDOS = 12001
CSHIFT = 1e-06
```

#### Convergence

On the 11×11×3 mesh VASP's real part begins with the static tensor:

```
  frequency dependent      REAL DIELECTRIC FUNCTION (independent particle, no local field effects) density-density
     E(ev)        X           Y           Z          XY          YZ          ZX
    0.000000    8.228770    8.228770    6.989878    0.000000    0.000000    0.000000
```

On the 14×14×4 mesh VASP's real part begins with the static tensor:

```
  frequency dependent      REAL DIELECTRIC FUNCTION (independent particle, no local field effects) density-density
     E(ev)        X           Y           Z          XY          YZ          ZX
    0.000000    8.212775    8.212775    6.996617    0.000000    0.000000    0.000000
```

| Mesh | Distinct points | Bands | Complete to (eV) | Least direct gap (eV) | ε₁(0) along x | Along y | Along z | Mean |
| --- | --- | --- | --- | --- | --- | --- | --- | --- |
| 11×11×3 | 42 | 130 | 25.08 | 0.866 | 8.229 | 8.229 | 6.990 | 7.816 |
| 14×14×4 | 88 | 135 | 26.18 | 0.866 | 8.213 | 8.213 | 6.997 | 7.807 |

A run is complete up to its top band's lowest level, measured from the valence top. VASP rounds the number of bands up to suit its processors, so two meshes can have unlike numbers. The finer mesh is the one used from here on. As a check, the static limit was also summed directly from the dipoles at the mesh's points, as ε = 1 + (8π e²/V) Σ w r²/ΔE, where r² is the squared dipole as a mean over x, y and z, with e² = 14.400 eV Å, V = 210.60 Å³ and w each point's weight with its spins. That gives 7.930, against 7.807 from VASP. Up to 23 eV, where both runs are complete, this sum is 7.987 on the coarser mesh and 7.889 on the finer. The table shows how this sum and the oscillator strengths build up with the transitions' energy.

| Up to (eV) | ε₁(0) so far | Electrons' worth of strength |
| --- | --- | --- |
| 1 | 1.014 | 0.00 |
| 2 | 1.253 | 0.11 |
| 3 | 1.800 | 0.66 |
| 4 | 2.948 | 2.94 |
| 5 | 4.877 | 8.85 |
| 6 | 6.059 | 14.24 |
| 7 | 6.787 | 18.92 |
| 8 | 7.262 | 22.93 |
| 10 | 7.572 | 26.63 |
| 12 | 7.716 | 29.23 |
| 14 | 7.782 | 30.92 |
| 16 | 7.821 | 32.24 |
| 18 | 7.850 | 33.48 |
| 20 | 7.869 | 34.52 |
| 22 | 7.883 | 35.51 |
| 24 | 7.893 | 36.26 |
| 26 | 7.900 | 36.96 |
| 28 | 7.906 | 37.65 |
| 30 | 7.911 | 38.32 |
| all | 7.930 | 42.60 |

A complete set of bands would give about the cell's 104 electrons, so 61 are missing, all in transitions above 26.18 eV. One electron's strength at the energy ΔE adds (4π e² ħ²/mV)/ΔE² = 6.55 eV²/ΔE² to the static permittivity. So the permittivity here is too low, by at most 61 × 6.55/26.18² = 0.59, and by less as far as those transitions lie higher.

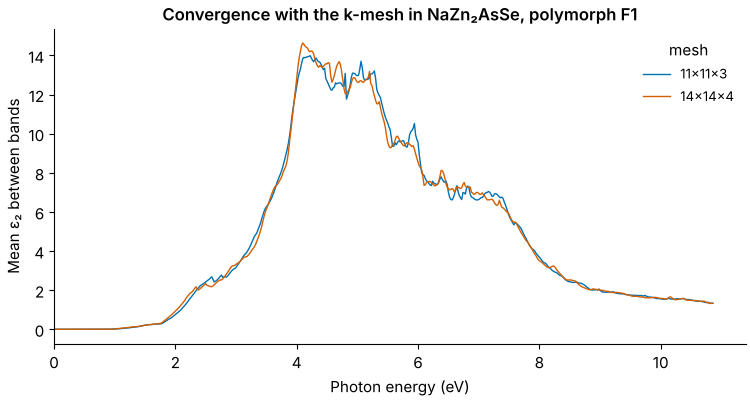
Ordering S4 (P-3m1). The mean ε₂ of transitions between bands on each k-mesh, as calculated, with no shift and no further smoothing.

#### The gap

The band edges were sought on the finer mesh and in a further run at the held density, at Γ and at the band edges' own points. These are VASP's levels in eV round the gap, where the edges and the least direct gap lie.

```
 k-point     1 :       0.0000    0.0000    0.0000
  band No.  band energies     occupation
     51       3.0316      2.00000
     52       3.0317      2.00000
     53       3.8975      0.00000
     54       4.2416      0.00000
```

So r²SCAN+rVV10 has the valence top at Γ and the conduction bottom at Γ, and its gap is 3.8975 − 3.0317 = 0.866 eV. The least direct gap is 0.866 eV, at Γ.

A semilocal functional tends to make gaps too narrow, so the levels were calculated again in the hybrid HSE06. A gap needs fewer k-points than a spectrum does. It was run at 500 eV on a 6×6×2 mesh, with the band edges' own points added at no weight where the mesh lacks them. r²SCAN was run first with the same settings and no rVV10, to give the starting orbitals and a gap to compare with.

```
 k-point     1 :       0.0000    0.0000    0.0000
  band No.  band energies     occupation
     51       3.0491      2.00000
     52       3.0491      2.00000
     53       3.9486      0.00000
     54       4.2770      0.00000
```

Its gap is 3.9486 − 3.0491 = 0.899 eV, and its least direct gap among these few points 0.899 eV. The hybrid then took these settings and cycles.

```
ENCUT = 500
NBANDS = 64
GGA = PE
LHFCALC = True
HFSCREEN = 0.20787
PRECFOCK = Fast
```

```
       N       E                     dE             d eps       ncg     rms          rms(c)
DAV:   1    -0.346471594621E+02   -0.34647E+02   -0.30483E+00  2676   0.307E+01    0.264E+00
DAV:   2    -0.346872980195E+02   -0.40139E-01   -0.48127E-01  2716   0.583E+00    0.216E+00
DAV:   3    -0.346801112191E+02    0.71868E-02   -0.23489E-02  2568   0.269E+00    0.159E+00
DAV:   4    -0.346771662594E+02    0.29450E-02   -0.56710E-03  2396   0.116E+00    0.115E+00
DAV:   5    -0.346757774942E+02    0.13888E-02   -0.12034E-03  1760   0.396E-01    0.810E-01
DAV:   6    -0.346750041453E+02    0.77335E-03   -0.38674E-04  1216   0.204E-01    0.597E-01
DAV:   7    -0.346745711377E+02    0.43301E-03   -0.27736E-04  1148   0.194E-01    0.422E-01
DAV:   8    -0.346743362137E+02    0.23492E-03   -0.20366E-04  1100   0.181E-01    0.303E-01
DAV:   9    -0.346742106462E+02    0.12557E-03   -0.14864E-04  1076   0.154E-01    0.222E-01
DAV:  10    -0.346741436794E+02    0.66967E-04   -0.12142E-04  1064   0.158E-01
   1 F= -.34674144E+02 E0= -.34674144E+02  d E =-.367822E-34
```

These are its levels at every point that was run.

```
 k-point     1 :       0.0000    0.0000    0.0000
  band No.  band energies     occupation
     51       2.8136      2.00000
     52       2.8136      2.00000
     53       4.0615      0.00000
     54       4.5147      0.00000
 k-point     2 :       0.1667    0.0000    0.0000
  band No.  band energies     occupation
     51       2.1555      2.00000
     52       2.3376      2.00000
     53       5.2480      0.00000
     54       5.6701      0.00000
 k-point     3 :       0.3333    0.0000    0.0000
  band No.  band energies     occupation
     51       1.4235      2.00000
     52       1.6098      2.00000
     53       5.3582      0.00000
     54       5.5957      0.00000
 k-point     4 :       0.5000    0.0000    0.0000
  band No.  band energies     occupation
     51       1.1251      2.00000
     52       1.3112      2.00000
     53       5.1038      0.00000
     54       5.3499      0.00000
 k-point     5 :       0.1667    0.1667    0.0000
  band No.  band energies     occupation
     51       1.2884      2.00000
     52       1.5857      2.00000
     53       6.0537      0.00000
     54       6.6549      0.00000
 k-point     6 :       0.3333    0.1667    0.0000
  band No.  band energies     occupation
     51       1.0616      2.00000
     52       1.1127      2.00000
     53       5.6326      0.00000
     54       6.0052      0.00000
 k-point     7 :       0.3333    0.3333    0.0000
  band No.  band energies     occupation
     51       1.0445      2.00000
     52       1.0445      2.00000
     53       5.8403      0.00000
     54       5.8403      0.00000
 k-point     8 :       0.0000    0.0000    0.5000
  band No.  band energies     occupation
     51       2.8068      2.00000
     52       2.8068      2.00000
     53       4.4725      0.00000
     54       4.4810      0.00000
 k-point     9 :       0.1667    0.0000    0.5000
  band No.  band energies     occupation
     51       2.1710      2.00000
     52       2.3234      2.00000
     53       5.4463      0.00000
     54       5.6205      0.00000
 k-point    10 :       0.3333    0.0000    0.5000
  band No.  band energies     occupation
     51       1.4530      2.00000
     52       1.5827      2.00000
     53       5.1674      0.00000
     54       5.5848      0.00000
 k-point    11 :       0.5000    0.0000    0.5000
  band No.  band energies     occupation
     51       1.1608      2.00000
     52       1.2785      2.00000
     53       5.0371      0.00000
     54       5.2879      0.00000
 k-point    12 :       0.1667    0.1667    0.5000
  band No.  band energies     occupation
     51       1.3545      2.00000
     52       1.4432      2.00000
     53       5.9768      0.00000
     54       6.1795      0.00000
 k-point    13 :       0.3333    0.1667    0.5000
  band No.  band energies     occupation
     51       0.9870      2.00000
     52       1.2597      2.00000
     53       5.6650      0.00000
     54       6.0369      0.00000
 k-point    14 :       0.3333    0.3333    0.5000
  band No.  band energies     occupation
     51       0.9116      2.00000
     52       0.9116      2.00000
     53       6.2383      0.00000
     54       6.2383      0.00000
```

The valence top lies at Γ and the conduction bottom at Γ, so the gap is 4.0615 − 2.8136 = 1.248 eV. Among these points the least direct gap is 1.248 eV, at Γ. At the same settings the hybrid thus changes the gap by +0.348 eV. Those settings, with no rVV10, a lower cutoff and fewer points, take the gap from r²SCAN+rVV10's 0.866 to 0.899 eV, which no error bar here covers. Against the gap of the spectrum's own bands, HSE06's lies 1.2479 − 0.8658 = 0.3821 eV higher. Moving all their empty levels up by that puts their least direct gap at 0.866 + 0.382 = 1.25 eV.

For an error bar both were run again on a 4×4×1 mesh. First r²SCAN, then HSE06:

```
 k-point     1 :       0.0000    0.0000    0.0000
  band No.  band energies     occupation
     51       3.0634      2.00000
     52       3.0634      2.00000
     53       3.9567      0.00000
     54       4.2857      0.00000
```

```
 k-point     1 :       0.0000    0.0000    0.0000
  band No.  band energies     occupation
     51       2.8106      2.00000
     52       2.8106      2.00000
     53       4.0824      0.00000
     54       4.5365      0.00000
```

Here the gaps are 3.9567 − 3.0634 = 0.893 eV and 4.0824 − 2.8106 = 1.272 eV, so the hybrid's change is +0.379 eV. HSE06's gaps on the two meshes differ by |1.2479 − 1.2718| = 0.0239 eV.

Heavy atoms' orbitals make up part of the band edges, so r²SCAN was also run with spinors and spin–orbit coupling, self-consistently on a 3×3×1 mesh with the band edges' own points added. These are the edges without the coupling, and then with it, where each level holds one electron.

```
 k-point     1 :       0.0000    0.0000    0.0000
  band No.  band energies     occupation
     51       3.0911      2.00000
     52       3.0911      2.00000
     53       3.9760      0.00000
     54       4.3042      0.00000
```

```
 k-point     1 :       0.0000    0.0000    0.0000
  band No.  band energies     occupation
    101       3.0143      1.00000
    102       3.0143      1.00000
    103       3.1807      1.00000
    104       3.1807      1.00000
    105       3.9763      0.00000
    106       3.9763      0.00000
    107       4.3042      0.00000
    108       4.3042      0.00000
```

The gap goes from 3.9760 − 3.0911 = 0.885 eV to 3.9763 − 3.1807 = 0.796 eV, a change of -0.089 eV. Added to HSE06's gap, that gives 1.16 eV. The spectrum below leaves the coupling out.

#### Which transitions are allowed

A transition's oscillator strength along an axis is f = ΔE |r|² / (ħ²/2m), with r the dipole between its two states, read from VASP's file WAVEDER. It is added up over degenerate levels, for one spin. ħ²/2m is 3.810 eV Å². Here and below, physical constants are CODATA's. V1 is the highest filled band and C1 the lowest empty one. Here a transition counts as allowed if f reaches 0.05 along some axis, as forbidden if it stays under 0.001, and as weak in between. These are the lowest at the points of the further run, among those from at most the 11 highest filled bands to at most the 7 lowest empty ones, with r²SCAN+rVV10's own energies.

At Γ:

| ΔE (eV) | From | To | r² along x, y, z (Å²) | f along x | f along y | f along z | Kind |
| --- | --- | --- | --- | --- | --- | --- | --- |
| 0.866 | V1+2 (As p 68%, Zn p 14% and Zn d 14%) | C1 (Zn s 49% and Se s 31%) | 4.2744, 4.2741, 0.0000 | 0.9714 | 0.9713 | 0.0000 | allowed |
| 1.028 | V3+4 (As p 67%, Zn p 14% and Zn d 14%) | C1 (Zn s 49% and Se s 31%) | 0.0000, 0.0000, 0.0000 | 0.0000 | 0.0000 | 0.0000 | forbidden |
| 1.210 | V1+2 (As p 68%, Zn p 14% and Zn d 14%) | C2 (Zn s 64% and Se s 13%) | 0.0000, 0.0000, 0.0000 | 0.0000 | 0.0000 | 0.0000 | forbidden |
| 1.372 | V3+4 (As p 67%, Zn p 14% and Zn d 14%) | C2 (Zn s 64% and Se s 13%) | 7.8958, 7.8955, 0.0000 | 2.8436 | 2.8435 | 0.0000 | allowed |
| 1.761 | V1+2 (As p 68%, Zn p 14% and Zn d 14%) | C3 (Zn s 57% and As s 34%) | 20.0010, 20.0007, 0.0000 | 9.2443 | 9.2442 | 0.0000 | allowed |
| 1.824 | V5 (Se p 47% and As p 36%) | C1 (Zn s 49% and Se s 31%) | 0.0000, 0.0000, 8.6095 | 0.0000 | 0.0000 | 4.1217 | allowed |
| 1.923 | V3+4 (As p 67%, Zn p 14% and Zn d 14%) | C3 (Zn s 57% and As s 34%) | 0.0000, 0.0000, 0.0000 | 0.0000 | 0.0000 | 0.0000 | forbidden |
| 2.079 | V1+2 (As p 68%, Zn p 14% and Zn d 14%) | C4 (Zn s 42% and As s 24%) | 0.0000, 0.0000, 0.0000 | 0.0000 | 0.0000 | 0.0000 | forbidden |
| 2.168 | V5 (Se p 47% and As p 36%) | C2 (Zn s 64% and Se s 13%) | 0.0000, 0.0000, 0.0000 | 0.0000 | 0.0000 | 0.0000 | forbidden |
| 2.242 | V3+4 (As p 67%, Zn p 14% and Zn d 14%) | C4 (Zn s 42% and As s 24%) | 11.5940, 11.5940, 0.0000 | 6.8214 | 6.8214 | 0.0000 | allowed |
| 2.522 | V6+7 (Se p 78% and Zn d 11%) | C1 (Zn s 49% and Se s 31%) | 7.4190, 7.4191, 0.0000 | 4.9107 | 4.9107 | 0.0000 | allowed |
| 2.639 | V8+9 (Se p 78% and Zn d 11%) | C1 (Zn s 49% and Se s 31%) | 0.0000, 0.0000, 0.0000 | 0.0000 | 0.0000 | 0.0000 | forbidden |

The lowest transition, at Γ, goes from As p 68%, Zn p 14% and Zn d 14% to Zn s 49% and Se s 31%. It is allowed, with f = 0.971 along x.

#### The spectrum

These are rows of VASP's imaginary part, every 0.1 eV and then every 0.5, on the 14×14×4 mesh, from just under the gap, before any shift.

```
  frequency dependent IMAGINARY DIELECTRIC FUNCTION (independent particle, no local field effects) density-density
     E(ev)      X         Y         Z        XY        YZ        ZX
    0.600000    0.000000    0.000000    0.000000    0.000000    0.000000    0.000000
    0.700000    0.000000    0.000000    0.000000    0.000000    0.000000    0.000000
    0.800000    0.000000    0.000000    0.000000    0.000000    0.000000    0.000000
    0.900000    0.001725    0.001725    0.000000    0.000000   -0.000000    0.000000
    1.000000    0.026534    0.026534    0.000000    0.000000   -0.000000    0.000000
    1.100000    0.073914    0.073914    0.000606    0.000000    0.000000    0.000000
    1.200000    0.121877    0.121877    0.003456    0.000000   -0.000000    0.000000
    1.300000    0.184216    0.184216    0.008862    0.000000   -0.000000    0.000000
    1.400000    0.217207    0.217207    0.017391    0.000000   -0.000000    0.000000
    1.500000    0.294644    0.294644    0.027350    0.000000    0.000000    0.000000
    1.600000    0.344012    0.344012    0.038340    0.000000    0.000000    0.000000
    1.700000    0.390477    0.390477    0.050256    0.000000    0.000000    0.000000
    1.800000    0.533953    0.533953    0.098338    0.000000    0.000000    0.000000
    1.900000    0.879092    0.879092    0.172790    0.000000   -0.000000    0.000000
    2.000000    1.249385    1.249385    0.301349    0.000000    0.000000    0.000000
    2.100000    1.645009    1.645009    0.504240    0.000000   -0.000000    0.000000
    2.200000    2.152791    2.152791    0.760414    0.000000   -0.000000    0.000000
    2.300000    2.618718    2.618718    0.802009    0.000000    0.000000    0.000000
    2.400000    2.661104    2.661104    0.831520    0.000000    0.000000    0.000000
    2.500000    3.087311    3.087311    0.823899    0.000000    0.000000    0.000000
    2.600000    2.844815    2.844815    0.815435    0.000000   -0.000000    0.000000
    2.700000    3.207311    3.207311    0.921376    0.000000    0.000000    0.000000
    2.800000    3.385320    3.385320    1.170984    0.000000   -0.000000    0.000000
    2.900000    3.960070    3.960070    1.399451    0.000000   -0.000000    0.000000
    3.000000    4.185613    4.185613    1.587886    0.000000    0.000000    0.000000
    3.100000    4.475939    4.475939    1.804188    0.000000   -0.000000    0.000000
    3.200000    4.620558    4.620558    2.110115    0.000000    0.000000    0.000000
    3.300000    4.907896    4.907896    2.799653    0.000000   -0.000000   -0.000000
    3.400000    5.351929    5.351929    4.297292    0.000000   -0.000000    0.000000
    3.500000    6.060762    6.060762    6.317740    0.000000    0.000000    0.000000
    3.600000    6.851683    6.851683    7.335109    0.000000    0.000000    0.000000
    3.700000    7.464165    7.464165    7.581436    0.000000   -0.000000   -0.000000
    3.800000    8.391862    8.391862    7.857086    0.000000    0.000000    0.000000
    3.900000   10.765067   10.765067    8.646079    0.000000    0.000000    0.000000
    4.000000   13.856398   13.856398   10.736996    0.000000    0.000000    0.000000
    4.100000   15.654655   15.654655   12.746561    0.000000    0.000000   -0.000000
    4.200000   14.878982   14.878982   12.936737    0.000000    0.000000    0.000000
    4.300000   13.688080   13.688080   13.975097    0.000000    0.000000    0.000000
    4.400000   12.729562   12.729562   14.802886    0.000000    0.000000    0.000000
    4.500000   13.362250   13.362250   13.973050    0.000000    0.000000    0.000000
    4.600000   14.160253   14.160253   10.012772    0.000000   -0.000000    0.000000
    4.700000   15.642757   15.642757    9.810820   -0.000000    0.000000   -0.000000
    4.800000   14.678390   14.678390    6.726866    0.000000    0.000000    0.000000
    4.900000   15.375764   15.375764    7.039255    0.000000    0.000000   -0.000000
    5.000000   14.618276   14.618276    8.665740    0.000000    0.000000   -0.000000
    5.100000   13.747946   13.747946   10.347464   -0.000000    0.000000   -0.000000
    5.200000   15.042503   15.042503   10.239863    0.000000    0.000000   -0.000000
    5.300000   12.500988   12.500988   10.105111    0.000000   -0.000000   -0.000000
    5.400000   11.535486   11.535486   10.069212    0.000000   -0.000000    0.000000
    5.500000   10.141730   10.141730    8.388671    0.000000    0.000000    0.000000
    5.600000    9.845657    9.845657    8.676053    0.000000    0.000000    0.000000
    5.700000    9.496848    9.496848    9.963571    0.000000    0.000000   -0.000000
    5.800000    9.209882    9.209882   10.085927    0.000000    0.000000   -0.000000
    5.900000    8.540719    8.540719   10.797592    0.000000    0.000000   -0.000000
    6.000000    7.487936    7.487936   10.655734    0.000000    0.000000    0.000000
    6.100000    6.695692    6.695692    8.645368    0.000000   -0.000000   -0.000000
    6.200000    6.973950    6.973950    8.706678    0.000000    0.000000    0.000000
    6.300000    6.870541    6.870541    8.458566    0.000000    0.000000    0.000000
    6.400000    7.847340    7.847340    8.584262    0.000000   -0.000000    0.000000
    6.500000    6.961071    6.961071    7.675605    0.000000   -0.000000    0.000000
    6.600000    6.723454    6.723454    7.538115    0.000000   -0.000000    0.000000
    6.700000    6.953901    6.953901    7.661355    0.000000    0.000000    0.000000
    6.800000    7.215174    7.215174    7.383420    0.000000    0.000000    0.000000
    6.900000    6.729244    6.729244    7.554109    0.000000    0.000000    0.000000
    7.000000    6.659980    6.659980    7.532437    0.000000    0.000000    0.000000
    7.100000    6.412318    6.412318    7.608900    0.000000    0.000000    0.000000
    7.200000    5.804086    5.804086    8.292793    0.000000   -0.000000    0.000000
    7.300000    5.353151    5.353151    8.269837    0.000000    0.000000    0.000000
    7.400000    5.732695    5.732695    7.168263    0.000000    0.000000    0.000000
    7.500000    5.569689    5.569689    6.541145    0.000000   -0.000000    0.000000
    7.600000    5.354854    5.354854    5.766221    0.000000    0.000000    0.000000
    7.700000    4.864272    4.864272    5.070321    0.000000    0.000000    0.000000
    7.800000    4.536958    4.536958    4.369336    0.000000    0.000000    0.000000
    7.900000    4.049332    4.049332    3.813623    0.000000   -0.000000    0.000000
    8.000000    3.660024    3.660024    3.188464    0.000000    0.000000   -0.000000
    8.100000    3.468699    3.468699    2.814317    0.000000    0.000000    0.000000
    8.200000    3.378311    3.378311    2.839017    0.000000    0.000000    0.000000
    8.300000    3.135475    3.135475    2.667995    0.000000    0.000000    0.000000
    8.400000    2.795115    2.795115    2.376437    0.000000    0.000000    0.000000
    8.500000    2.564613    2.564613    2.462897    0.000000   -0.000000    0.000000
    8.600000    2.402579    2.402579    2.564525    0.000000   -0.000000    0.000000
    8.700000    2.215642    2.215642    2.100167    0.000000    0.000000    0.000000
    8.800000    2.106941    2.106941    1.903085    0.000000   -0.000000    0.000000
    8.900000    2.086763    2.086763    2.009581    0.000000    0.000000    0.000000
    9.000000    1.990462    1.990462    1.999557    0.000000    0.000000    0.000000
    9.100000    1.958061    1.958061    1.942291    0.000000   -0.000000    0.000000
    9.200000    1.864354    1.864354    1.922180    0.000000    0.000000   -0.000000
    9.300000    1.879084    1.879084    1.856692    0.000000    0.000000   -0.000000
    9.400000    1.816828    1.816828    1.809355    0.000000    0.000000    0.000000
    9.500000    1.759385    1.759385    1.676311    0.000000    0.000000    0.000000
    9.600000    1.698707    1.698707    1.683066    0.000000    0.000000    0.000000
    9.700000    1.643559    1.643559    1.664714    0.000000    0.000000    0.000000
    9.800000    1.612623    1.612623    1.611652    0.000000   -0.000000    0.000000
    9.900000    1.625360    1.625360    1.645663    0.000000   -0.000000    0.000000
   10.000000    1.563850    1.563850    1.610670    0.000000    0.000000    0.000000
   10.100000    1.524662    1.524662    1.570418    0.000000   -0.000000    0.000000
   10.200000    1.486522    1.486522    1.726982    0.000000   -0.000000   -0.000000
   10.300000    1.431368    1.431368    1.768357    0.000000    0.000000   -0.000000
   10.400000    1.432536    1.432536    1.711519    0.000000    0.000000   -0.000000
   10.500000    1.379695    1.379695    1.674779    0.000000    0.000000    0.000000
   10.600000    1.345396    1.345396    1.682803    0.000000    0.000000    0.000000
   10.700000    1.302483    1.302483    1.712206    0.000000   -0.000000    0.000000
   10.800000    1.223187    1.223187    1.570728    0.000000    0.000000    0.000000
   11.000000    1.082739    1.082739    1.418533    0.000000    0.000000    0.000000
   11.500000    0.968721    0.968721    1.162841    0.000000    0.000000   -0.000000
   12.000000    0.772737    0.772737    0.885827    0.000000    0.000000    0.000000
   12.500000    0.698413    0.698413    0.785094    0.000000    0.000000   -0.000000
   13.000000    0.682722    0.682722    0.789145    0.000000   -0.000000   -0.000000
   13.500000    0.539595    0.539595    0.643053    0.000000    0.000000   -0.000000
   14.000000    0.506070    0.506070    0.578783    0.000000   -0.000000    0.000000
   14.500000    0.486126    0.486126    0.517218    0.000000    0.000000    0.000000
   15.000000    0.451240    0.451240    0.464400    0.000000    0.000000    0.000000
   15.500000    0.391945    0.391945    0.409154    0.000000    0.000000    0.000000
   16.000000    0.416194    0.416194    0.447216    0.000000    0.000000    0.000000
   16.500000    0.396110    0.396110    0.444221    0.000000    0.000000   -0.000000
   17.000000    0.376196    0.376196    0.402508    0.000000    0.000000   -0.000000
   17.500000    0.335250    0.335250    0.357989    0.000000    0.000000    0.000000
   18.000000    0.316397    0.316397    0.376208    0.000000    0.000000    0.000000
   18.500000    0.310342    0.310342    0.359947    0.000000    0.000000    0.000000
   19.000000    0.283781    0.283781    0.333602    0.000000    0.000000   -0.000000
   19.500000    0.220122    0.220122    0.249147    0.000000   -0.000000   -0.000000
   20.000000    0.217435    0.217435    0.254896    0.000000    0.000000    0.000000
   20.500000    0.239266    0.239266    0.282244    0.000000    0.000000    0.000000
   21.000000    0.249167    0.249167    0.309587    0.000000    0.000000   -0.000000
   21.500000    0.223400    0.223400    0.257911    0.000000   -0.000000   -0.000000
   22.000000    0.205993    0.205993    0.205357    0.000000    0.000000    0.000000
   22.500000    0.181888    0.181888    0.168876    0.000000    0.000000   -0.000000
   23.000000    0.164675    0.164675    0.160927    0.000000   -0.000000    0.000000
   23.500000    0.147437    0.147437    0.159780    0.000000    0.000000    0.000000
   24.000000    0.143002    0.143002    0.156516    0.000000   -0.000000    0.000000
   24.500000    0.153947    0.153947    0.141844    0.000000    0.000000    0.000000
```

Every transition under 30 eV was moved up by the 0.382 eV that brings the gap to HSE06's, with its dipole kept, and ε₁ was found again. That takes the mean static permittivity from 7.81 to 7.29, with principal values from 6.57 to 7.65.

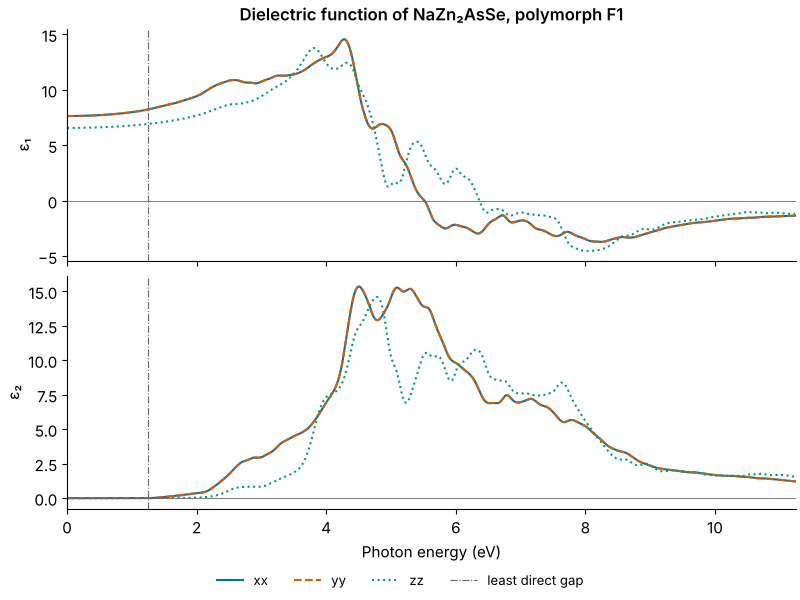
Ordering S4 (P-3m1). The real (top) and imaginary (bottom) diagonal parts of the dielectric tensor from independent transitions in r²SCAN+rVV10, moved up by 0.38 eV to HSE06's gap, smoothed by 0.05 eV.

The table gives the tensor that results, in the axes above, each value as a mean over 0.02 eV. The complex index is n + ik = √ε, the absorption coefficient is α = 4πk/λ, and the reflectance face on is |(√ε − 1)/(√ε + 1)|². In the table n, k and α are those of the mean of the tensor's diagonal, and R is the mean over its three principal polarisations.

| Energy (eV) | ε₁ xx | ε₁ yy | ε₁ zz | ε₂ xx | ε₂ yy | ε₂ zz | n | k | α (1/µm) | R (%) |
| --- | --- | --- | --- | --- | --- | --- | --- | --- | --- | --- |
| 0.0 | 7.65 | 7.65 | 6.57 | 0.00 | 0.00 | 0.00 | 2.700 | 0.000 | 0.00 | 21.1 |
| 0.3 | 7.67 | 7.67 | 6.59 | 0.00 | 0.00 | 0.00 | 2.704 | 0.000 | 0.00 | 21.1 |
| 0.4 | 7.70 | 7.70 | 6.61 | 0.00 | 0.00 | 0.00 | 2.708 | 0.000 | 0.00 | 21.2 |
| 0.5 | 7.73 | 7.73 | 6.63 | 0.00 | 0.00 | 0.00 | 2.713 | 0.000 | 0.00 | 21.2 |
| 0.6 | 7.76 | 7.76 | 6.65 | 0.00 | 0.00 | 0.00 | 2.719 | 0.000 | 0.00 | 21.3 |
| 0.7 | 7.81 | 7.81 | 6.68 | 0.00 | 0.00 | 0.00 | 2.726 | 0.000 | 0.00 | 21.4 |
| 0.8 | 7.86 | 7.86 | 6.71 | 0.00 | 0.00 | 0.00 | 2.734 | 0.000 | 0.00 | 21.5 |
| 0.9 | 7.92 | 7.92 | 6.75 | 0.00 | 0.00 | 0.00 | 2.744 | 0.000 | 0.00 | 21.7 |
| 1.0 | 7.99 | 7.99 | 6.79 | 0.00 | 0.00 | 0.00 | 2.756 | 0.000 | 0.00 | 21.8 |
| 1.1 | 8.08 | 8.08 | 6.84 | 0.00 | 0.00 | 0.00 | 2.769 | 0.000 | 0.00 | 22.0 |
| 1.2 | 8.18 | 8.18 | 6.90 | 0.00 | 0.00 | 0.00 | 2.784 | 0.000 | 0.00 | 22.2 |
| 1.3 | 8.30 | 8.30 | 6.96 | 0.00 | 0.00 | 0.00 | 2.803 | 0.000 | 0.01 | 22.4 |
| 1.4 | 8.44 | 8.44 | 7.03 | 0.03 | 0.03 | 0.00 | 2.824 | 0.004 | 0.06 | 22.7 |
| 1.5 | 8.58 | 8.58 | 7.12 | 0.08 | 0.08 | 0.00 | 2.845 | 0.010 | 0.15 | 23.0 |
| 1.6 | 8.72 | 8.72 | 7.21 | 0.13 | 0.13 | 0.00 | 2.867 | 0.016 | 0.25 | 23.2 |
| 1.7 | 8.86 | 8.86 | 7.31 | 0.19 | 0.19 | 0.01 | 2.888 | 0.022 | 0.38 | 23.5 |
| 1.8 | 9.05 | 9.05 | 7.42 | 0.23 | 0.23 | 0.02 | 2.917 | 0.028 | 0.50 | 23.9 |
| 1.9 | 9.22 | 9.22 | 7.54 | 0.30 | 0.30 | 0.03 | 2.943 | 0.036 | 0.70 | 24.2 |
| 2.0 | 9.43 | 9.43 | 7.69 | 0.36 | 0.36 | 0.04 | 2.975 | 0.042 | 0.85 | 24.6 |
| 2.1 | 9.71 | 9.71 | 7.86 | 0.40 | 0.40 | 0.05 | 3.015 | 0.047 | 1.00 | 25.1 |
| 2.2 | 10.14 | 10.14 | 8.07 | 0.60 | 0.60 | 0.11 | 3.074 | 0.071 | 1.58 | 25.9 |
| 2.3 | 10.42 | 10.42 | 8.28 | 0.94 | 0.94 | 0.19 | 3.118 | 0.111 | 2.58 | 26.4 |
| 2.4 | 10.65 | 10.65 | 8.51 | 1.31 | 1.31 | 0.33 | 3.156 | 0.156 | 3.80 | 26.9 |
| 2.5 | 10.84 | 10.84 | 8.69 | 1.72 | 1.72 | 0.55 | 3.189 | 0.209 | 5.29 | 27.4 |
| 2.6 | 10.92 | 10.92 | 8.71 | 2.26 | 2.26 | 0.76 | 3.203 | 0.274 | 7.23 | 27.7 |
| 2.7 | 10.78 | 10.78 | 8.78 | 2.72 | 2.72 | 0.81 | 3.197 | 0.326 | 8.93 | 27.8 |
| 2.8 | 10.72 | 10.72 | 8.90 | 2.74 | 2.74 | 0.83 | 3.197 | 0.329 | 9.34 | 27.8 |
| 2.9 | 10.50 | 10.50 | 9.09 | 2.98 | 2.98 | 0.82 | 3.186 | 0.355 | 10.42 | 27.8 |
| 3.0 | 10.78 | 10.78 | 9.41 | 2.91 | 2.91 | 0.82 | 3.231 | 0.342 | 10.41 | 28.3 |
| 3.1 | 10.94 | 10.94 | 9.83 | 3.25 | 3.25 | 0.96 | 3.273 | 0.379 | 11.92 | 28.9 |
| 3.2 | 11.25 | 11.25 | 10.17 | 3.48 | 3.48 | 1.21 | 3.325 | 0.409 | 13.28 | 29.6 |
| 3.3 | 11.30 | 11.30 | 10.50 | 4.05 | 4.05 | 1.44 | 3.356 | 0.474 | 15.86 | 30.2 |
| 3.4 | 11.29 | 11.29 | 10.87 | 4.23 | 4.23 | 1.61 | 3.376 | 0.498 | 17.14 | 30.5 |
| 3.5 | 11.40 | 11.40 | 11.42 | 4.54 | 4.54 | 1.84 | 3.419 | 0.533 | 18.89 | 31.1 |
| 3.6 | 11.60 | 11.60 | 12.19 | 4.68 | 4.68 | 2.19 | 3.479 | 0.553 | 20.18 | 31.8 |
| 3.7 | 11.90 | 11.90 | 13.23 | 4.95 | 4.95 | 3.04 | 3.565 | 0.605 | 22.70 | 32.9 |
| 3.8 | 12.40 | 12.40 | 13.95 | 5.46 | 5.46 | 4.66 | 3.663 | 0.709 | 27.32 | 34.2 |
| 3.9 | 12.68 | 12.68 | 13.37 | 6.14 | 6.14 | 6.55 | 3.693 | 0.850 | 33.58 | 35.0 |
| 4.0 | 12.97 | 12.97 | 12.36 | 7.01 | 7.01 | 7.43 | 3.701 | 0.966 | 39.17 | 35.7 |
| 4.1 | 13.27 | 13.27 | 11.81 | 7.59 | 7.59 | 7.59 | 3.719 | 1.020 | 42.40 | 36.2 |
| 4.2 | 14.04 | 14.04 | 11.92 | 8.54 | 8.54 | 7.88 | 3.811 | 1.092 | 46.48 | 37.3 |
| 4.3 | 14.80 | 14.80 | 12.53 | 11.35 | 11.35 | 8.91 | 3.975 | 1.325 | 57.77 | 39.9 |
| 4.4 | 13.21 | 13.21 | 12.23 | 14.49 | 14.49 | 11.12 | 3.965 | 1.685 | 75.14 | 42.2 |
| 4.5 | 9.84 | 9.84 | 10.05 | 15.65 | 15.65 | 12.42 | 3.710 | 1.964 | 89.56 | 43.0 |
| 4.6 | 7.53 | 7.53 | 9.33 | 14.73 | 14.73 | 13.14 | 3.500 | 2.029 | 94.60 | 42.6 |
| 4.7 | 6.23 | 6.23 | 7.58 | 13.37 | 13.37 | 14.20 | 3.307 | 2.063 | 98.25 | 42.0 |
| 4.8 | 6.85 | 6.85 | 4.86 | 12.74 | 12.74 | 14.68 | 3.235 | 2.069 | 100.67 | 41.8 |
| 4.9 | 6.99 | 6.99 | 1.67 | 13.63 | 13.63 | 13.63 | 3.148 | 2.165 | 107.53 | 43.0 |
| 5.0 | 6.75 | 6.75 | 1.56 | 14.55 | 14.55 | 9.76 | 3.075 | 2.106 | 106.73 | 41.8 |
| 5.1 | 4.52 | 4.52 | 1.39 | 15.55 | 15.55 | 9.57 | 2.956 | 2.294 | 118.57 | 43.3 |
| 5.2 | 3.65 | 3.65 | 2.66 | 14.75 | 14.75 | 6.62 | 2.811 | 2.141 | 112.84 | 39.9 |
| 5.3 | 2.38 | 2.38 | 5.08 | 15.50 | 15.50 | 7.35 | 2.870 | 2.227 | 119.62 | 41.5 |
| 5.4 | 0.84 | 0.84 | 5.43 | 14.49 | 14.49 | 8.91 | 2.758 | 2.289 | 125.28 | 42.9 |
| 5.5 | 0.18 | 0.18 | 4.79 | 13.74 | 13.74 | 10.60 | 2.695 | 2.355 | 131.29 | 44.0 |
| 5.6 | -1.33 | -1.33 | 3.25 | 13.90 | 13.90 | 10.10 | 2.532 | 2.494 | 141.56 | 45.7 |
| 5.7 | -2.04 | -2.04 | 2.95 | 12.25 | 12.25 | 10.14 | 2.364 | 2.442 | 141.10 | 45.5 |
| 5.8 | -2.43 | -2.43 | 1.44 | 11.38 | 11.38 | 9.83 | 2.212 | 2.455 | 144.35 | 45.9 |
| 5.9 | -2.34 | -2.34 | 1.76 | 9.99 | 9.99 | 8.17 | 2.057 | 2.281 | 136.41 | 43.5 |
| 6.0 | -2.10 | -2.10 | 3.48 | 9.84 | 9.84 | 9.17 | 2.166 | 2.220 | 135.01 | 43.1 |
| 6.1 | -2.33 | -2.33 | 2.12 | 9.41 | 9.41 | 9.87 | 2.091 | 2.285 | 141.29 | 44.2 |
| 6.2 | -2.47 | -2.47 | 2.14 | 9.13 | 9.13 | 10.33 | 2.079 | 2.293 | 144.08 | 44.7 |
| 6.3 | -2.86 | -2.86 | 0.97 | 8.64 | 8.64 | 10.87 | 1.991 | 2.356 | 150.46 | 46.1 |
| 6.4 | -2.84 | -2.84 | -0.44 | 7.29 | 7.29 | 10.55 | 1.814 | 2.309 | 149.80 | 46.2 |
| 6.5 | -1.96 | -1.96 | -1.00 | 6.78 | 6.78 | 8.62 | 1.722 | 2.146 | 141.36 | 42.9 |
| 6.6 | -1.74 | -1.74 | -0.74 | 6.92 | 6.92 | 8.68 | 1.765 | 2.127 | 142.29 | 42.2 |
| 6.7 | -1.20 | -1.20 | -0.66 | 6.84 | 6.84 | 8.47 | 1.793 | 2.059 | 139.83 | 40.5 |
| 6.8 | -1.83 | -1.83 | -1.42 | 7.80 | 7.80 | 8.40 | 1.801 | 2.221 | 153.09 | 43.7 |
| 6.9 | -1.89 | -1.89 | -1.21 | 6.91 | 6.91 | 7.59 | 1.683 | 2.120 | 148.29 | 42.5 |
| 7.0 | -1.61 | -1.61 | -1.01 | 6.89 | 6.89 | 7.54 | 1.707 | 2.080 | 147.60 | 41.5 |
| 7.1 | -1.71 | -1.71 | -1.14 | 7.02 | 7.02 | 7.65 | 1.713 | 2.110 | 151.85 | 42.1 |
| 7.2 | -2.32 | -2.32 | -1.19 | 7.21 | 7.21 | 7.39 | 1.670 | 2.177 | 158.84 | 43.8 |
| 7.3 | -2.53 | -2.53 | -1.39 | 6.69 | 6.69 | 7.32 | 1.593 | 2.165 | 160.18 | 44.3 |
| 7.4 | -2.78 | -2.78 | -1.34 | 6.58 | 6.58 | 7.55 | 1.577 | 2.188 | 164.10 | 45.1 |
| 7.5 | -3.18 | -3.18 | -1.52 | 6.27 | 6.27 | 7.60 | 1.514 | 2.217 | 168.56 | 46.6 |
| 7.6 | -3.21 | -3.21 | -1.84 | 5.70 | 5.70 | 8.53 | 1.490 | 2.230 | 171.75 | 47.6 |
| 7.7 | -2.61 | -2.61 | -3.32 | 5.46 | 5.46 | 8.20 | 1.438 | 2.217 | 172.99 | 47.0 |
| 7.8 | -2.95 | -2.95 | -4.12 | 5.71 | 5.71 | 7.04 | 1.353 | 2.274 | 179.79 | 49.3 |
| 7.9 | -3.29 | -3.29 | -4.45 | 5.45 | 5.45 | 6.35 | 1.254 | 2.291 | 183.46 | 51.3 |
| 8.0 | -3.42 | -3.42 | -4.52 | 5.33 | 5.33 | 5.64 | 1.191 | 2.282 | 185.01 | 52.3 |
| 8.1 | -3.66 | -3.66 | -4.48 | 4.78 | 4.78 | 4.99 | 1.075 | 2.257 | 185.26 | 54.2 |
| 8.2 | -3.69 | -3.69 | -4.42 | 4.47 | 4.47 | 4.28 | 0.993 | 2.218 | 184.35 | 55.3 |
| 8.3 | -3.69 | -3.69 | -4.26 | 3.96 | 3.96 | 3.72 | 0.896 | 2.164 | 182.01 | 56.7 |
| 8.4 | -3.44 | -3.44 | -3.91 | 3.64 | 3.64 | 3.14 | 0.837 | 2.074 | 176.54 | 56.5 |
| 8.5 | -3.32 | -3.32 | -3.47 | 3.43 | 3.43 | 2.75 | 0.799 | 2.002 | 172.50 | 56.1 |
| 8.6 | -3.22 | -3.22 | -3.05 | 3.39 | 3.39 | 2.90 | 0.823 | 1.959 | 170.74 | 54.1 |
| 8.7 | -3.32 | -3.32 | -3.12 | 3.08 | 3.08 | 2.58 | 0.746 | 1.952 | 172.15 | 56.6 |
| 8.8 | -3.21 | -3.21 | -2.76 | 2.72 | 2.72 | 2.33 | 0.688 | 1.880 | 167.69 | 56.9 |
| 8.9 | -3.00 | -3.00 | -2.43 | 2.53 | 2.53 | 2.50 | 0.695 | 1.815 | 163.70 | 54.8 |
| 9.0 | -2.85 | -2.85 | -2.68 | 2.35 | 2.35 | 2.45 | 0.663 | 1.799 | 164.10 | 55.8 |
| 9.1 | -2.66 | -2.66 | -2.48 | 2.19 | 2.19 | 2.05 | 0.620 | 1.727 | 159.31 | 55.8 |
| 9.2 | -2.48 | -2.48 | -2.15 | 2.10 | 2.10 | 1.89 | 0.612 | 1.656 | 154.45 | 54.1 |
| 9.3 | -2.36 | -2.36 | -1.94 | 2.06 | 2.06 | 2.01 | 0.632 | 1.619 | 152.58 | 52.1 |
| 9.4 | -2.23 | -2.23 | -1.90 | 2.00 | 2.00 | 2.00 | 0.630 | 1.586 | 151.14 | 51.2 |
| 9.5 | -2.15 | -2.15 | -1.82 | 1.94 | 1.94 | 1.95 | 0.624 | 1.558 | 150.06 | 50.7 |
| 9.6 | -2.02 | -2.02 | -1.75 | 1.86 | 1.86 | 1.92 | 0.617 | 1.521 | 148.00 | 49.9 |
| 9.7 | -1.97 | -1.97 | -1.68 | 1.87 | 1.87 | 1.85 | 0.621 | 1.502 | 147.72 | 49.1 |
| 9.8 | -1.93 | -1.93 | -1.67 | 1.80 | 1.80 | 1.77 | 0.602 | 1.485 | 147.51 | 49.5 |
| 9.9 | -1.87 | -1.87 | -1.52 | 1.72 | 1.72 | 1.67 | 0.587 | 1.448 | 145.31 | 49.0 |
| 10.0 | -1.78 | -1.78 | -1.42 | 1.69 | 1.69 | 1.67 | 0.593 | 1.418 | 143.71 | 47.8 |
| 10.1 | -1.70 | -1.70 | -1.35 | 1.63 | 1.63 | 1.63 | 0.588 | 1.389 | 142.24 | 47.1 |
| 10.2 | -1.61 | -1.61 | -1.23 | 1.61 | 1.61 | 1.62 | 0.595 | 1.357 | 140.28 | 45.7 |
| 10.3 | -1.59 | -1.59 | -1.17 | 1.63 | 1.63 | 1.63 | 0.605 | 1.348 | 140.77 | 44.9 |
| 10.4 | -1.56 | -1.56 | -1.11 | 1.56 | 1.56 | 1.60 | 0.593 | 1.327 | 139.84 | 44.7 |
| 10.5 | -1.49 | -1.49 | -0.88 | 1.54 | 1.54 | 1.66 | 0.612 | 1.290 | 137.29 | 42.6 |
| 10.6 | -1.53 | -1.53 | -1.10 | 1.46 | 1.46 | 1.68 | 0.583 | 1.313 | 141.08 | 45.0 |
| 10.7 | -1.43 | -1.43 | -0.99 | 1.43 | 1.43 | 1.81 | 0.606 | 1.285 | 139.34 | 43.1 |
| 10.8 | -1.43 | -1.43 | -1.15 | 1.42 | 1.42 | 1.66 | 0.581 | 1.293 | 141.54 | 44.4 |
| 10.9 | -1.41 | -1.41 | -1.05 | 1.37 | 1.37 | 1.68 | 0.579 | 1.274 | 140.72 | 44.0 |
| 11.0 | -1.39 | -1.39 | -1.08 | 1.33 | 1.33 | 1.68 | 0.570 | 1.268 | 141.41 | 44.4 |
| 11.1 | -1.36 | -1.36 | -1.16 | 1.30 | 1.30 | 1.69 | 0.563 | 1.270 | 142.91 | 44.9 |
| 11.2 | -1.33 | -1.33 | -1.15 | 1.21 | 1.21 | 1.56 | 0.531 | 1.246 | 141.49 | 45.9 |
| 11.5 | -1.19 | -1.19 | -1.12 | 1.02 | 1.02 | 1.30 | 0.471 | 1.180 | 137.48 | 47.3 |
| 12.0 | -1.00 | -1.00 | -1.02 | 0.89 | 0.89 | 1.11 | 0.440 | 1.096 | 133.25 | 46.4 |
| 12.5 | -0.77 | -0.77 | -0.78 | 0.78 | 0.78 | 0.85 | 0.413 | 0.971 | 123.07 | 43.8 |
| 13.0 | -0.57 | -0.57 | -0.53 | 0.70 | 0.70 | 0.79 | 0.426 | 0.858 | 113.07 | 38.6 |
| 13.5 | -0.54 | -0.54 | -0.51 | 0.63 | 0.63 | 0.75 | 0.404 | 0.830 | 113.62 | 39.4 |
| 14.0 | -0.39 | -0.39 | -0.37 | 0.54 | 0.54 | 0.63 | 0.388 | 0.733 | 103.94 | 37.1 |
| 14.5 | -0.26 | -0.26 | -0.28 | 0.52 | 0.52 | 0.58 | 0.409 | 0.658 | 96.75 | 32.4 |
| 15.0 | -0.18 | -0.18 | -0.18 | 0.47 | 0.47 | 0.50 | 0.408 | 0.588 | 89.46 | 29.9 |
| 15.5 | -0.11 | -0.11 | -0.08 | 0.43 | 0.43 | 0.47 | 0.421 | 0.530 | 83.19 | 26.8 |
| 16.0 | -0.01 | -0.01 | 0.02 | 0.39 | 0.39 | 0.43 | 0.445 | 0.451 | 73.12 | 22.3 |
| 16.5 | 0.06 | 0.06 | 0.08 | 0.43 | 0.43 | 0.44 | 0.504 | 0.430 | 71.84 | 17.6 |
| 17.0 | 0.07 | 0.07 | 0.09 | 0.38 | 0.38 | 0.42 | 0.489 | 0.403 | 69.37 | 17.8 |
| 17.5 | 0.11 | 0.11 | 0.14 | 0.36 | 0.36 | 0.40 | 0.503 | 0.370 | 65.62 | 16.1 |
| 18.0 | 0.16 | 0.16 | 0.20 | 0.33 | 0.33 | 0.36 | 0.526 | 0.323 | 58.87 | 13.6 |
| 18.5 | 0.22 | 0.22 | 0.23 | 0.31 | 0.31 | 0.35 | 0.552 | 0.292 | 54.83 | 11.5 |
| 19.0 | 0.25 | 0.25 | 0.25 | 0.32 | 0.32 | 0.34 | 0.574 | 0.286 | 55.16 | 10.3 |
| 19.5 | 0.23 | 0.23 | 0.25 | 0.26 | 0.26 | 0.31 | 0.546 | 0.254 | 50.24 | 11.1 |
| 20.0 | 0.30 | 0.30 | 0.32 | 0.22 | 0.22 | 0.25 | 0.587 | 0.194 | 39.33 | 8.2 |
| 20.5 | 0.37 | 0.37 | 0.37 | 0.21 | 0.21 | 0.25 | 0.631 | 0.177 | 36.69 | 6.2 |
| 21.0 | 0.40 | 0.40 | 0.42 | 0.24 | 0.24 | 0.31 | 0.669 | 0.199 | 42.30 | 5.3 |
| 21.5 | 0.39 | 0.39 | 0.35 | 0.24 | 0.24 | 0.29 | 0.646 | 0.198 | 43.23 | 6.0 |
| 22.0 | 0.41 | 0.41 | 0.37 | 0.22 | 0.22 | 0.24 | 0.655 | 0.173 | 38.69 | 5.4 |
| 22.5 | 0.42 | 0.42 | 0.39 | 0.20 | 0.20 | 0.20 | 0.657 | 0.149 | 33.98 | 5.1 |
| 23.0 | 0.44 | 0.44 | 0.43 | 0.18 | 0.18 | 0.17 | 0.676 | 0.131 | 30.51 | 4.3 |
| 23.5 | 0.47 | 0.47 | 0.47 | 0.16 | 0.16 | 0.16 | 0.694 | 0.113 | 26.88 | 3.7 |
| 24.0 | 0.50 | 0.50 | 0.50 | 0.15 | 0.15 | 0.16 | 0.713 | 0.108 | 26.25 | 3.2 |
| 24.5 | 0.53 | 0.53 | 0.52 | 0.15 | 0.15 | 0.15 | 0.731 | 0.101 | 25.11 | 2.8 |
| 25.0 | 0.54 | 0.54 | 0.54 | 0.16 | 0.16 | 0.14 | 0.741 | 0.105 | 26.57 | 2.6 |

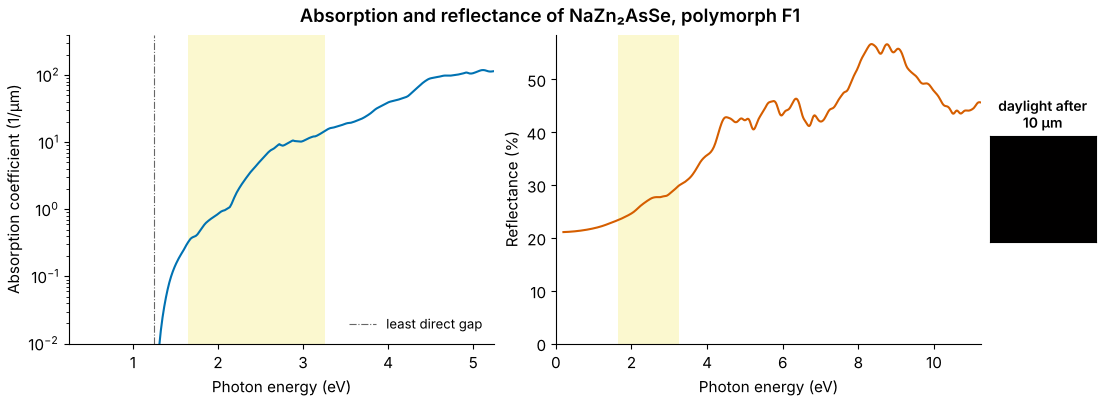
Ordering S4 (P-3m1). The absorption coefficient of the mean permittivity (left), and the reflectance face on as a mean over polarisations, smoothed by 0.05 eV (middle), moved up by 0.38 eV to HSE06's gap. Yellow marks the visible range. The square is the colour of daylight after 10 µm of the crystal, with no loss to reflection.

Daylight that has passed 10 µm of the crystal has the CIELAB coordinates L* 0, a* 0, b* 0, which is black. With no shift it has L* 0, a* 0, b* 0, which is black. Daylight and the eye are the CIE's standards, D65 and the observer of 1931.

These are the most prominent peaks of the mean ε₂ between bands below 11 eV, after smoothing by 0.1 eV. The shares are those of the transitions within 0.25 eV of each, by the shells on which they start and end.

| Energy (eV) | ε₂ | Largest shares |
| --- | --- | --- |
| 4.58 | 14.10 | As p → Zn s 13%, Se p → Zn s 9% and As p → Zn p 9% |

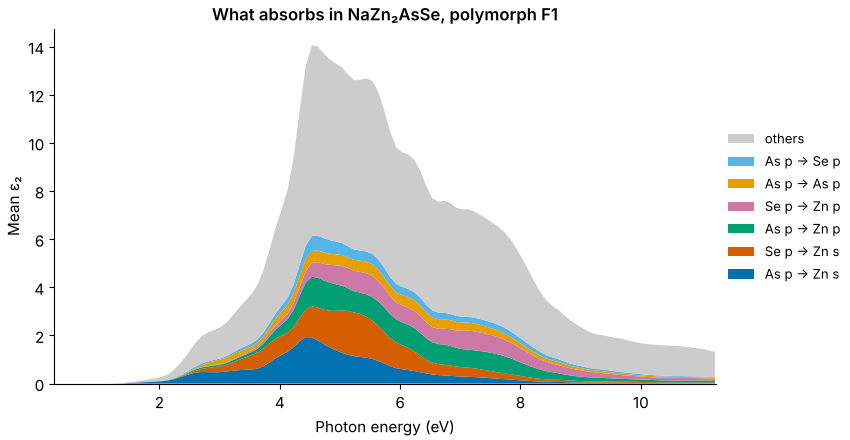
Ordering S4 (P-3m1). The mean ε₂, moved up by 0.38 eV to HSE06's gap, smoothed by 0.1 eV and split by the shells on which its transitions start and end. The shares are those at the coarser mesh's points, by the states' weights in the atoms' spheres.

#### Energy loss and films

A fast electron loses energy in proportion to −Im(1/ε), which peaks at a plasmon, where ε₁ passes through zero. A peak at which ε₁ stays far from zero comes from transitions between bands, and the main plasmon can lie above the range shown. Local fields, which are left out, move such peaks, and transitions above 30 eV count here only by their static part.

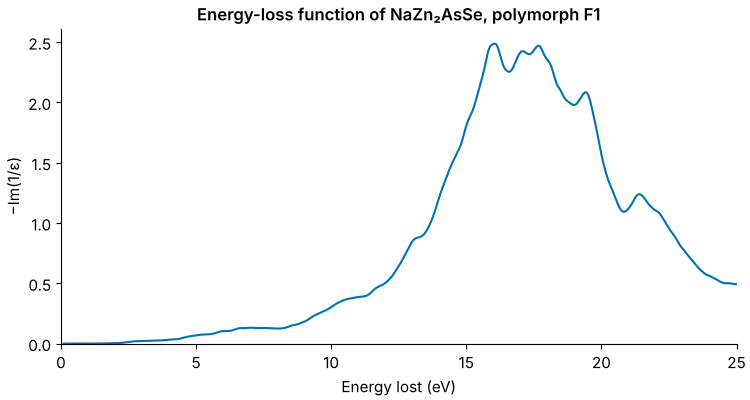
Ordering S4 (P-3m1). The loss function of the mean permittivity, as fast electrons would see it at small angles, moved up by 0.38 eV to HSE06's gap, smoothed by 0.1 eV.

| Peak (eV) | −Im(1/ε) | ε₁ there | ε₂ there |
| --- | --- | --- | --- |
| 16.04 | 2.49 | 0.00 | 0.40 |

A free-standing film of thickness d passes the share |(1 − r²) e^(iδ) / (1 − r² e^(2iδ))|² of the light, with r = (√ε − 1)/(√ε + 1) and δ = 2π √ε d/λ. The table gives it in %, for the mean permittivity.

| Wavelength (nm) | 50 nm | 200 nm | 1000 nm |
| --- | --- | --- | --- |
| 193 | 0.0 | 0.0 | 0.0 |
| 248 | 0.2 | 0.0 | 0.0 |
| 355 | 24.8 | 1.2 | 0.0 |
| 405 | 33.4 | 5.3 | 0.0 |
| 486 | 31.4 | 13.7 | 0.1 |
| 589 | 34.6 | 69.9 | 20.1 |
| 656 | 36.9 | 54.2 | 37.6 |
| 1064 | 56.1 | 97.2 | 62.2 |
| 1550 | 72.0 | 52.8 | 41.8 |
| 2500 | 86.7 | 43.2 | 73.7 |

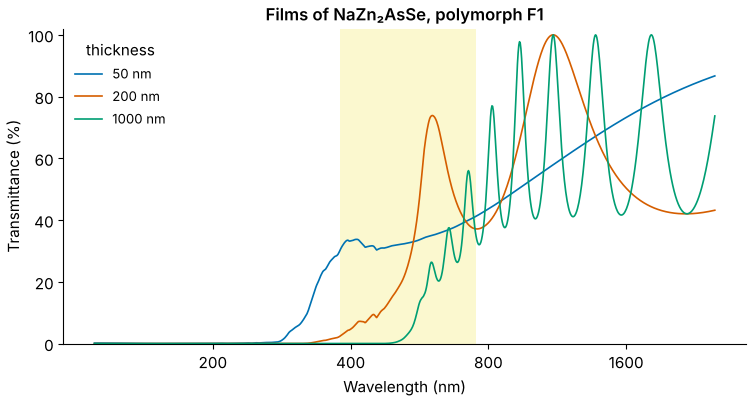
Ordering S4 (P-3m1). The transmittance of free-standing films of fine grains, with their interference fringes, moved up by 0.38 eV to HSE06's gap. Yellow marks the visible range.

#### Refractive index

Under the gap the principal indices are the roots of the tensor's eigenvalues, and the birefringence is the greatest less the least. The lattice's part, which lowers the index in the infrared, is left out.

| Wavelength (nm) | Least | Middle | Greatest | Mean | Birefringence |
| --- | --- | --- | --- | --- | --- |
| 1550 | 2.591 | 2.803 | 2.803 | 2.733 | 0.213 |
| 2500 | 2.574 | 2.779 | 2.779 | 2.711 | 0.205 |
| 5000 | 2.567 | 2.769 | 2.769 | 2.701 | 0.202 |

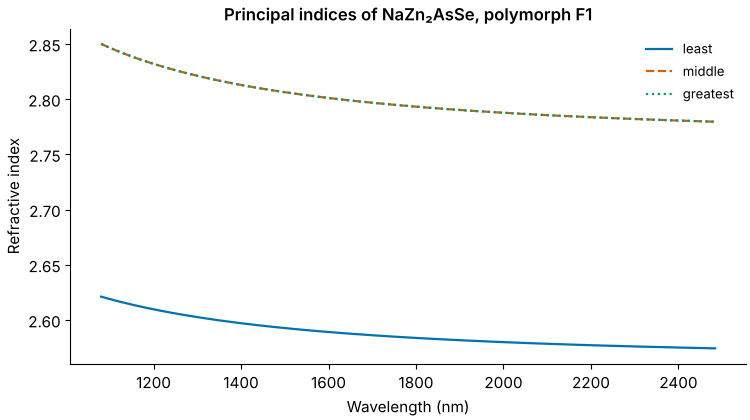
Ordering S4 (P-3m1). The three principal refractive indices where the crystal doesn't absorb by direct transitions, moved up by 0.38 eV to HSE06's gap. The lattice's part is left out.

Up to 0.94 eV the mean permittivity fits Sellmeier's form n² = 4.0140 + 3.2744 λ²/(λ² − 0.13092), with λ in µm, and misses by 3.4e-05 as a root mean square. From it come the group index, n − λ dn/dλ, and the dispersion of the group velocity, λ³/(2πc²) d²n/dλ². The lattice's part, which turns the dispersion negative in the infrared, is left out.

| Wavelength (nm) | Index | Group index | Dispersion (fs²/mm) |
| --- | --- | --- | --- |
| 1550 | 2.734 | 2.807 | 642 |
| 2500 | 2.713 | 2.739 | 359 |

#### Excitons

The band structure's run gave the edges' curvatures along x, y and z, as inverse masses in units of the free electron's: 6.614, 6.619, 0.084 for holes and 6.499, 6.499, 4.514 for electrons. Their means are 4.439 and 5.837, so the reduced mass is μ = 1/(4.439 + 5.837) = 0.097. With the electronic permittivity ε = 7.29, the hydrogen model binds an exciton by 13.606 eV × μ/ε² = 25 meV, at a radius of 0.529 Å × ε/μ = 39.6 Å. The model leaves out the masses' anisotropy, and the lattice's own screening, which would lower the binding. kT at 300 K is 25.9 meV.

#### As a solar absorber

A film of thickness d with a mirror behind it absorbs the share 1 − exp(−2αd) of each energy in the standard spectrum AM1.5G (ASTM G173, 1000 W/m²), which gives its short-circuit current J. Its dark current is taken as the emission of a perfect absorber with its gap of 1.2479 eV, without spin–orbit coupling, at 300 K: J₀ = 2πq (kT)³ (x² + 2x + 2) exp(−x)/(h³c²) = 7.22e-16 mA/cm², with q the electron's charge and x the gap over kT. So a weak edge lowers the current, and isn't allowed to raise the open-circuit voltage, V = kT ln(J/J₀ + 1)/q. The efficiency is the greatest power on the diode's curve, J × V × the fill factor, over the sunlight's. All the sunlight above the gap would give 37.7 mA/cm² and 33.1%, which is Shockley and Queisser's limit. Defects, reflection and transport are left out.

| Thickness (nm) | J (mA/cm²) | Share of the light above the gap (%) | V (V) | Fill factor | Efficiency (%) |
| --- | --- | --- | --- | --- | --- |
| 50 | 6.11 | 16 | 0.948 | 0.877 | 5.1 |
| 100 | 9.29 | 25 | 0.959 | 0.878 | 7.8 |
| 200 | 12.89 | 34 | 0.967 | 0.879 | 11.0 |
| 500 | 18.27 | 48 | 0.976 | 0.880 | 15.7 |
| 1000 | 22.86 | 61 | 0.982 | 0.881 | 19.8 |
| 2000 | 27.23 | 72 | 0.987 | 0.881 | 23.7 |
| 5000 | 31.52 | 84 | 0.991 | 0.881 | 27.5 |

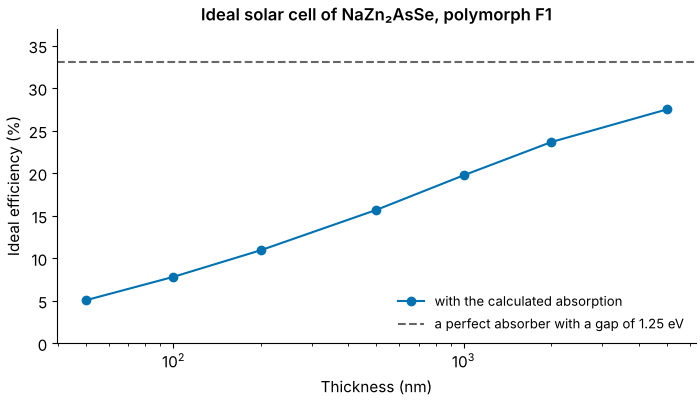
Ordering S4 (P-3m1). An ideal solar cell's efficiency against the film's thickness, with two passes of the light and a perfect absorber's dark current.

#### Error bars

Each value was found again from the coarser mesh's spectrum, and with the gap raised by its own error bar. Its error bar is the root of the sum of the two changes' squares. That covers the sampling of the Brillouin zone alone. The last column has each value with r²SCAN+rVV10's own gap, and so shows how much it hangs on the functional. Neither covers excitons, local fields or the lattice's motion.

|  | Finer mesh | Coarser mesh | Gap raised by its error bar | ± | With no shift |
| --- | --- | --- | --- | --- | --- |
| Mean electronic permittivity after the shift | 7.288 | 7.301 | 7.259 | 0.032 | 7.807 |
| Least principal permittivity | 6.574 | 6.572 | 6.550 | 0.024 | 6.997 |
| Greatest principal permittivity | 7.645 | 7.666 | 7.613 | 0.038 | 8.213 |
| Mean index at 1550 nm | 2.7326 | 2.7344 | 2.7265 | 0.0063 | – |
| Birefringence at 1550 nm without local fields | 0.2127 | 0.2165 | 0.2113 | 0.0041 | – |
| Energy at which absorption first reaches 1 per µm (eV) | 2.098 | 2.141 | 2.114 | 0.047 | 1.781 |
| Absorption 0.5 eV above the least direct gap (1/µm) | 0.41 | 0.38 | 0.42 | 0.03 | 0.32 |
| Absorption 1 eV above the least direct gap (1/µm) | 2.05 | 1.72 | 2.07 | 0.33 | 1.68 |
| Ideal solar efficiency of a 500 nm film (%) | 15.70 | 14.99 | 15.64 | 0.70 | 14.19 |
| Ideal solar efficiency of a 2 µm film (%) | 23.67 | 22.55 | 23.64 | 1.11 | 20.54 |
| Solar limit of a perfect absorber with the same gap (%) | 33.05 | 33.05 | 32.94 | 0.11 | 27.85 |
| Reflectance at 589 nm (%) | 25.16 | 25.04 | 24.98 | 0.21 | 27.76 |

The error bar of HSE06's gaps is the 0.0239 eV between its two meshes, and covers the mesh alone.

### Ordering S2 (P3m1)

#### Set-up

The cell has 5 atoms, and these vectors in Å, which fix the axes x, y and z and all fractional coordinates: a₁ = (4.1010, 0.0000, 0.0000); a₂ = (-2.0505, 3.5516, 0.0000); a₃ = (0.0000, 0.0000, 7.2307). The ground state is that of r²SCAN+rVV10 in VASP, at 600 eV on a 7×7×3 mesh, with 52 valence electrons.

```
       N       E                     dE             d eps       ncg     rms          rms(c)
DAV:   1    -0.522457718228E+02   -0.52246E+02   -0.19221E+00  3056   0.291E+01    0.184E+00
DAV:   2    -0.521452483760E+02    0.10052E+00   -0.66425E-01  2496   0.215E+01    0.400E-01
DAV:   3    -0.521451668594E+02    0.81517E-04   -0.29971E-02  3104   0.418E+00    0.222E-01
DAV:   4    -0.521444652183E+02    0.70164E-03   -0.40687E-03  3088   0.715E-01    0.587E-02
DAV:   5    -0.521443943366E+02    0.70882E-04   -0.45996E-04  2944   0.436E-01    0.356E-02
DAV:   6    -0.521442446062E+02    0.14973E-03   -0.95140E-05  2912   0.876E-02    0.733E-03
DAV:   7    -0.521442300375E+02    0.14569E-04   -0.93629E-06  2576   0.415E-02    0.454E-03
DAV:   8    -0.521442300735E+02   -0.36087E-07   -0.11899E-06  1904   0.394E-02
   1 F= -.52144230E+02 E0= -.52144230E+02  d E =-.146624E-19
```

Its density was then held while many empty bands were found on other meshes. ε₂ is the sum of the squared dipoles of all the vertical transitions at each energy, integrated by tetrahedra, and ε₁ follows from it by the Kramers–Kronig relation. This treats electrons and holes as independent, so it has no excitons, no local fields and no transitions that need a phonon. These are the optical run's main settings.

```
ENCUT = 600
NBANDS = 73
ISMEAR = -5
SIGMA = 0.03
METAGGA = R2SCAN
LUSE_VDW = True
BPARAM = 11.95
CPARAM = 0.0093
ICHARG = 11
LOPTICS = True
OMEGAMAX = 120
NEDOS = 12001
CSHIFT = 1e-06
```

#### Convergence

On the 11×11×5 mesh VASP's real part begins with the static tensor:

```
  frequency dependent      REAL DIELECTRIC FUNCTION (independent particle, no local field effects) density-density
     E(ev)        X           Y           Z          XY          YZ          ZX
    0.000000    8.201224    8.201224    6.907875   -0.000000   -0.000000   -0.000000
```

On the 14×14×7 mesh VASP's real part begins with the static tensor:

```
  frequency dependent      REAL DIELECTRIC FUNCTION (independent particle, no local field effects) density-density
     E(ev)        X           Y           Z          XY          YZ          ZX
    0.000000    8.187872    8.187872    6.920293   -0.000000   -0.000000   -0.000000
```

| Mesh | Distinct points | Bands | Complete to (eV) | Least direct gap (eV) | ε₁(0) along x | Along y | Along z | Mean |
| --- | --- | --- | --- | --- | --- | --- | --- | --- |
| 11×11×5 | 68 | 76 | 30.22 | 0.839 | 8.201 | 8.201 | 6.908 | 7.770 |
| 14×14×7 | 144 | 76 | 29.79 | 0.839 | 8.188 | 8.188 | 6.920 | 7.765 |

A run is complete up to its top band's lowest level, measured from the valence top. VASP rounds the number of bands up to suit its processors, so two meshes can have unlike numbers. The finer mesh is the one used from here on. As a check, the static limit was also summed directly from the dipoles at the mesh's points, as ε = 1 + (8π e²/V) Σ w r²/ΔE, where r² is the squared dipole as a mean over x, y and z, with e² = 14.400 eV Å, V = 105.32 Å³ and w each point's weight with its spins. That gives 7.897, against 7.765 from VASP. Up to 27 eV, where both runs are complete, this sum is 7.960 on the coarser mesh and 7.863 on the finer. The table shows how this sum and the oscillator strengths build up with the transitions' energy.

| Up to (eV) | ε₁(0) so far | Electrons' worth of strength |
| --- | --- | --- |
| 1 | 1.007 | 0.00 |
| 2 | 1.208 | 0.04 |
| 3 | 1.756 | 0.31 |
| 4 | 2.980 | 1.54 |
| 5 | 4.803 | 4.38 |
| 6 | 6.031 | 7.17 |
| 7 | 6.769 | 9.54 |
| 8 | 7.215 | 11.43 |
| 10 | 7.528 | 13.28 |
| 12 | 7.674 | 14.60 |
| 14 | 7.743 | 15.47 |
| 16 | 7.781 | 16.12 |
| 18 | 7.809 | 16.74 |
| 20 | 7.828 | 17.26 |
| 22 | 7.843 | 17.76 |
| 24 | 7.852 | 18.13 |
| 26 | 7.859 | 18.48 |
| 28 | 7.866 | 18.83 |
| 30 | 7.871 | 19.18 |
| all | 7.897 | 22.24 |

A complete set of bands would give about the cell's 52 electrons, so 30 are missing, all in transitions above 29.79 eV. One electron's strength at the energy ΔE adds (4π e² ħ²/mV)/ΔE² = 13.09 eV²/ΔE² to the static permittivity. So the permittivity here is too low, by at most 30 × 13.09/29.79² = 0.44, and by less as far as those transitions lie higher.

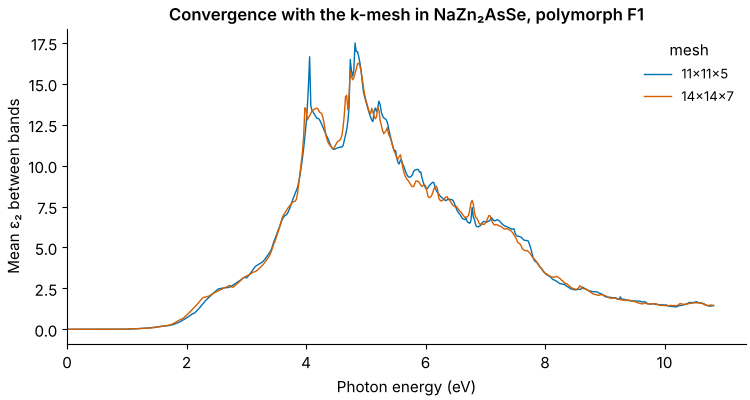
Ordering S2 (P3m1). The mean ε₂ of transitions between bands on each k-mesh, as calculated, with no shift and no further smoothing.

#### The gap

The band edges were sought on the finer mesh and in a further run at the held density, at Γ and at the band edges' own points. These are VASP's levels in eV round the gap, where the edges and the least direct gap lie.

```
 k-point     1 :       0.0000    0.0000    0.0000
  band No.  band energies     occupation
     25       2.9912      2.00000
     26       2.9913      2.00000
     27       3.8303      0.00000
     28       4.6487      0.00000
```

So r²SCAN+rVV10 has the valence top at Γ and the conduction bottom at Γ, and its gap is 3.8303 − 2.9913 = 0.839 eV. The least direct gap is 0.839 eV, at Γ.

A semilocal functional tends to make gaps too narrow, so the levels were calculated again in the hybrid HSE06. A gap needs fewer k-points than a spectrum does. It was run at 500 eV on a 6×6×3 mesh, with the band edges' own points added at no weight where the mesh lacks them. r²SCAN was run first with the same settings and no rVV10, to give the starting orbitals and a gap to compare with.

```
 k-point     1 :       0.0000    0.0000    0.0000
  band No.  band energies     occupation
     25       3.0093      2.00000
     26       3.0093      2.00000
     27       3.8807      0.00000
     28       4.6861      0.00000
```

Its gap is 3.8807 − 3.0093 = 0.871 eV, and its least direct gap among these few points 0.871 eV. The hybrid then took these settings and cycles.

```
ENCUT = 500
NBANDS = 36
GGA = PE
LHFCALC = True
HFSCREEN = 0.20787
PRECFOCK = Fast
```

```
       N       E                     dE             d eps       ncg     rms          rms(c)
DAV:   1    -0.173207358250E+02   -0.17321E+02   -0.14471E+00  1924   0.273E+01    0.189E+00
DAV:   2    -0.173367783521E+02   -0.16043E-01   -0.20762E-01  1812   0.508E+00    0.153E+00
DAV:   3    -0.173329974589E+02    0.37809E-02   -0.10671E-02  1792   0.250E+00    0.112E+00
DAV:   4    -0.173316225070E+02    0.13750E-02   -0.25097E-03  1632   0.988E-01    0.798E-01
DAV:   5    -0.173309370701E+02    0.68544E-03   -0.36808E-04  1080   0.312E-01    0.580E-01
DAV:   6    -0.173305576530E+02    0.37942E-03   -0.24792E-04   984   0.164E-01    0.421E-01
DAV:   7    -0.173303474621E+02    0.21019E-03   -0.93969E-05   764   0.142E-01    0.300E-01
DAV:   8    -0.173302322283E+02    0.11523E-03   -0.63030E-05   728   0.124E-01    0.218E-01
DAV:   9    -0.173301687895E+02    0.63439E-04   -0.46225E-05   708   0.118E-01    0.159E-01
DAV:  10    -0.173301345152E+02    0.34274E-04   -0.39012E-05   684   0.108E-01
   1 F= -.17330135E+02 E0= -.17330135E+02  d E =-.930186E-17
```

These are its levels at every point that was run.

```
 k-point     1 :       0.0000    0.0000    0.0000
  band No.  band energies     occupation
     25       2.7681      2.00000
     26       2.7681      2.00000
     27       4.0072      0.00000
     28       4.9018      0.00000
 k-point     2 :       0.1667    0.0000    0.0000
  band No.  band energies     occupation
     25       1.7846      2.00000
     26       2.3004      2.00000
     27       5.1993      0.00000
     28       6.1837      0.00000
 k-point     3 :       0.3333    0.0000    0.0000
  band No.  band energies     occupation
     25       1.3658      2.00000
     26       1.5841      2.00000
     27       5.4293      0.00000
     28       6.1994      0.00000
 k-point     4 :       0.5000    0.0000    0.0000
  band No.  band energies     occupation
     25       0.8243      2.00000
     26       1.2894      2.00000
     27       5.1900      0.00000
     28       6.1459      0.00000
 k-point     5 :       0.1667    0.1667    0.0000
  band No.  band energies     occupation
     25       1.2606      2.00000
     26       1.5783      2.00000
     27       6.3091      0.00000
     28       7.1652      0.00000
 k-point     6 :       0.3333    0.1667    0.0000
  band No.  band energies     occupation
     25       0.4736      2.00000
     26       0.9735      2.00000
     27       6.5350      0.00000
     28       6.7586      0.00000
 k-point     7 :       0.3333    0.3333    0.0000
  band No.  band energies     occupation
     25      -0.2955      2.00000
     26       0.6161      2.00000
     27       6.4274      0.00000
     28       7.3465      0.00000
 k-point     8 :       0.0000    0.0000    0.3333
  band No.  band energies     occupation
     25       2.7144      2.00000
     26       2.7144      2.00000
     27       4.5813      0.00000
     28       5.3441      0.00000
 k-point     9 :       0.1667    0.0000    0.3333
  band No.  band energies     occupation
     25       1.2256      2.00000
     26       2.2257      2.00000
     27       5.6193      0.00000
     28       6.4313      0.00000
 k-point    10 :       0.3333    0.0000    0.3333
  band No.  band energies     occupation
     25       1.1921      2.00000
     26       1.4850      2.00000
     27       5.2011      0.00000
     28       5.8908      0.00000
 k-point    11 :       0.5000    0.0000    0.3333
  band No.  band energies     occupation
     25       1.0825      2.00000
     26       1.1825      2.00000
     27       5.1366      0.00000
     28       5.5434      0.00000
 k-point    12 :      -0.3333    0.0000    0.3333
  band No.  band energies     occupation
     25       1.1069      2.00000
     26       1.4842      2.00000
     27       5.5833      0.00000
     28       6.0984      0.00000
 k-point    13 :      -0.1667    0.0000    0.3333
  band No.  band energies     occupation
     25       1.2319      2.00000
     26       2.2244      2.00000
     27       5.7119      0.00000
     28       6.5402      0.00000
 k-point    14 :       0.1667    0.1667    0.3333
  band No.  band energies     occupation
     25       1.0708      2.00000
     26       1.2647      2.00000
     27       6.0926      0.00000
     28       6.9350      0.00000
 k-point    15 :       0.3333    0.1667    0.3333
  band No.  band energies     occupation
     25       0.3706      2.00000
     26       1.1880      2.00000
     27       5.5612      0.00000
     28       6.7766      0.00000
 k-point    16 :       0.5000    0.1667    0.3333
  band No.  band energies     occupation
     25       0.3501      2.00000
     26       1.1623      2.00000
     27       5.7999      0.00000
     28       6.4885      0.00000
 k-point    17 :       0.3333    0.3333    0.3333
  band No.  band energies     occupation
     25       0.2550      2.00000
     26       1.0782      2.00000
     27       5.9208      0.00000
     28       6.6876      0.00000
```

The valence top lies at Γ and the conduction bottom at Γ, so the gap is 4.0072 − 2.7681 = 1.239 eV. Among these points the least direct gap is 1.239 eV, at Γ. At the same settings the hybrid thus changes the gap by +0.368 eV. Those settings, with no rVV10, a lower cutoff and fewer points, take the gap from r²SCAN+rVV10's 0.839 to 0.871 eV, which no error bar here covers. Against the gap of the spectrum's own bands, HSE06's lies 1.2391 − 0.8390 = 0.4001 eV higher. Moving all their empty levels up by that puts their least direct gap at 0.839 + 0.400 = 1.24 eV.

For an error bar both were run again on a 4×4×2 mesh. First r²SCAN, then HSE06:

```
 k-point     1 :       0.0000    0.0000    0.0000
  band No.  band energies     occupation
     25       3.0231      2.00000
     26       3.0232      2.00000
     27       3.8878      0.00000
     28       4.6980      0.00000
```

```
 k-point     1 :       0.0000    0.0000    0.0000
  band No.  band energies     occupation
     25       2.7637      2.00000
     26       2.7637      2.00000
     27       4.0258      0.00000
     28       4.9324      0.00000
```

Here the gaps are 3.8878 − 3.0232 = 0.865 eV and 4.0258 − 2.7637 = 1.262 eV, so the hybrid's change is +0.397 eV. HSE06's gaps on the two meshes differ by |1.2391 − 1.2621| = 0.0230 eV.

Heavy atoms' orbitals make up part of the band edges, so r²SCAN was also run with spinors and spin–orbit coupling, self-consistently on a 3×3×2 mesh with the band edges' own points added. These are the edges without the coupling, and then with it, where each level holds one electron.

```
 k-point     1 :       0.0000    0.0000    0.0000
  band No.  band energies     occupation
     25       3.0523      2.00000
     26       3.0523      2.00000
     27       3.9059      0.00000
     28       4.7212      0.00000
```

```
 k-point     1 :       0.0000    0.0000    0.0000
  band No.  band energies     occupation
     49       2.9727      1.00000
     50       2.9727      1.00000
     51       3.1419      1.00000
     52       3.1419      1.00000
     53       3.9063      0.00000
     54       3.9063      0.00000
     55       4.7213      0.00000
     56       4.7213      0.00000
```

The gap goes from 3.9059 − 3.0523 = 0.854 eV to 3.9063 − 3.1419 = 0.764 eV, a change of -0.089 eV. Added to HSE06's gap, that gives 1.15 eV. The spectrum below leaves the coupling out.

#### Which transitions are allowed

A transition's oscillator strength along an axis is f = ΔE |r|² / (ħ²/2m), with r the dipole between its two states, read from VASP's file WAVEDER. It is added up over degenerate levels, for one spin. ħ²/2m is 3.810 eV Å². Here and below, physical constants are CODATA's. V1 is the highest filled band and C1 the lowest empty one. Here a transition counts as allowed if f reaches 0.05 along some axis, as forbidden if it stays under 0.001, and as weak in between. These are the lowest at the points of the further run, among those from at most the 11 highest filled bands to at most the 7 lowest empty ones, with r²SCAN+rVV10's own energies.

At Γ:

| ΔE (eV) | From | To | r² along x, y, z (Å²) | f along x | f along y | f along z | Kind |
| --- | --- | --- | --- | --- | --- | --- | --- |
| 0.839 | V1+2 (As p 66%, Zn p 14% and Zn d 14%) | C1 (Zn s 52% and Se s 31%) | 1.6979, 1.6978, 0.0000 | 0.3739 | 0.3739 | 0.0000 | allowed |
| 1.657 | V1+2 (As p 66%, Zn p 14% and Zn d 14%) | C2 (Zn s 53% and As s 37%) | 23.4705, 23.4700, 0.0000 | 10.2103 | 10.2101 | 0.0000 | allowed |
| 1.757 | V3 (Se p 47% and As p 37%) | C1 (Zn s 52% and Se s 31%) | 0.0000, 0.0000, 7.7325 | 0.0000 | 0.0000 | 3.5667 | allowed |
| 2.542 | V4+5 (Se p 77% and Zn d 11%) | C1 (Zn s 52% and Se s 31%) | 7.9146, 7.9147, 0.0000 | 5.2810 | 5.2810 | 0.0000 | allowed |
| 2.576 | V3 (Se p 47% and As p 37%) | C2 (Zn s 53% and As s 37%) | 0.0000, 0.0000, 2.2233 | 0.0000 | 0.0000 | 1.5031 | allowed |
| 3.361 | V4+5 (Se p 77% and Zn d 11%) | C2 (Zn s 53% and As s 37%) | 0.4654, 0.4654, 0.0000 | 0.4105 | 0.4105 | 0.0000 | allowed |
| 4.922 | V1+2 (As p 66%, Zn p 14% and Zn d 14%) | C3 (Zn p 45%, As d 17%, Zn s 14% and Se d 13%) | 0.4371, 0.4373, 0.0000 | 0.5647 | 0.5649 | 0.0000 | allowed |
| 5.120 | V1+2 (As p 66%, Zn p 14% and Zn d 14%) | C4+5 (Zn p 64%, As d 15% and Se d 12%) | 1.2132, 1.2131, 0.1291 | 1.6303 | 1.6302 | 0.1735 | allowed |
| 5.603 | V1+2 (As p 66%, Zn p 14% and Zn d 14%) | C6+7 (Zn p 54%, As d 18% and As p 12%) | 2.4078, 2.4077, 0.4009 | 3.5409 | 3.5408 | 0.5896 | allowed |
| 5.840 | V3 (Se p 47% and As p 37%) | C3 (Zn p 45%, As d 17%, Zn s 14% and Se d 13%) | 0.0000, 0.0000, 2.2618 | 0.0000 | 0.0000 | 3.4671 | allowed |
| 6.038 | V3 (Se p 47% and As p 37%) | C4+5 (Zn p 64%, As d 15% and Se d 12%) | 0.0288, 0.0288, 0.0000 | 0.0457 | 0.0457 | 0.0000 | weak |
| 6.184 | V6 (Se p 29%, As p 27%, Zn s 22% and Zn p 10%) | C1 (Zn s 52% and Se s 31%) | 0.0000, 0.0000, 0.1381 | 0.0000 | 0.0000 | 0.2242 | allowed |

The lowest transition, at Γ, goes from As p 66%, Zn p 14% and Zn d 14% to Zn s 52% and Se s 31%. It is allowed, with f = 0.374 along x.

#### The spectrum

These are rows of VASP's imaginary part, every 0.1 eV and then every 0.5, on the 14×14×7 mesh, from just under the gap, before any shift.

```
  frequency dependent IMAGINARY DIELECTRIC FUNCTION (independent particle, no local field effects) density-density
     E(ev)      X         Y         Z        XY        YZ        ZX
    0.600000    0.000000    0.000000    0.000000    0.000000    0.000000    0.000000
    0.700000    0.000000    0.000000    0.000000    0.000000    0.000000    0.000000
    0.800000    0.000000    0.000000    0.000000    0.000000    0.000000    0.000000
    0.900000    0.001944    0.001944    0.000202   -0.000000    0.000000    0.000000
    1.000000    0.013545    0.013545    0.001413   -0.000000    0.000000    0.000000
    1.100000    0.034337    0.034337    0.003724   -0.000000    0.000000    0.000000
    1.200000    0.058759    0.058759    0.007177   -0.000000    0.000000    0.000000
    1.300000    0.081929    0.081929    0.011900   -0.000000    0.000000    0.000000
    1.400000    0.110559    0.110559    0.017970   -0.000000    0.000000    0.000000
    1.500000    0.183703    0.183703    0.024729   -0.000000    0.000000   -0.000000
    1.600000    0.270003    0.270003    0.032045   -0.000000    0.000000    0.000000
    1.700000    0.346795    0.346795    0.039903   -0.000000   -0.000000   -0.000000
    1.800000    0.536098    0.536098    0.093793   -0.000000    0.000000   -0.000000
    1.900000    0.801035    0.801035    0.212914   -0.000000   -0.000000   -0.000000
    2.000000    1.095923    1.095923    0.377751   -0.000000    0.000000   -0.000000
    2.100000    1.536692    1.536692    0.610604   -0.000000   -0.000000   -0.000000
    2.200000    2.073730    2.073730    0.676615   -0.000000    0.000000    0.000000
    2.300000    2.584494    2.584494    0.726294   -0.000000   -0.000000   -0.000000
    2.400000    2.746710    2.746710    0.761332   -0.000000   -0.000000   -0.000000
    2.500000    3.059753    3.059753    0.769218   -0.000000   -0.000000   -0.000000
    2.600000    3.319787    3.319787    0.758196   -0.000000   -0.000000   -0.000000
    2.700000    3.514868    3.514868    0.879523   -0.000000    0.000000   -0.000000
    2.800000    3.396494    3.396494    1.107861   -0.000000    0.000000   -0.000000
    2.900000    3.789307    3.789307    1.310496   -0.000000   -0.000000   -0.000000
    3.000000    4.110010    4.110010    1.516475   -0.000000    0.000000   -0.000000
    3.100000    4.322098    4.322098    1.698147   -0.000000   -0.000000   -0.000000
    3.200000    4.569630    4.569630    1.847221   -0.000000   -0.000000   -0.000000
    3.300000    4.999001    4.999001    2.105239   -0.000000    0.000000   -0.000000
    3.400000    5.488104    5.488104    2.791926   -0.000000   -0.000000   -0.000000
    3.500000    6.094569    6.094569    4.566442   -0.000000   -0.000000   -0.000000
    3.600000    6.992085    6.992085    6.438768   -0.000000   -0.000000   -0.000000
    3.700000    7.455291    7.455291    7.355264   -0.000000   -0.000000   -0.000000
    3.800000    7.946666    7.946666    7.532651   -0.000000   -0.000000   -0.000000
    3.900000   10.529542   10.529542    7.890668   -0.000000    0.000000   -0.000000
    4.000000   14.536801   14.536801    9.065969   -0.000000   -0.000000    0.000000
    4.100000   15.205227   15.205227    9.611598   -0.000000    0.000000   -0.000000
    4.200000   14.701349   14.701349   11.005255   -0.000000    0.000000    0.000000
    4.300000   13.141688   13.141688   11.635498   -0.000000   -0.000000    0.000000
    4.400000   11.513392   11.513392   10.741789   -0.000000   -0.000000    0.000000
    4.500000   11.528607   11.528607   10.849770   -0.000000    0.000000    0.000000
    4.600000   12.358577   12.358577   10.630464   -0.000000   -0.000000    0.000000
    4.700000   14.258837   14.258837   11.708363   -0.000000    0.000000    0.000000
    4.800000   16.712150   16.712150   12.623302   -0.000000   -0.000000    0.000000
    4.900000   18.070118   18.070118   12.362635   -0.000000    0.000000    0.000000
    5.000000   15.597320   15.597320   10.883058   -0.000000    0.000000    0.000000
    5.100000   14.939535   14.939535   11.021366   -0.000000    0.000000    0.000000
    5.200000   15.233205   15.233205   11.019401   -0.000000    0.000000    0.000000
    5.300000   12.199785   12.199785   11.389813   -0.000000    0.000000    0.000000
    5.400000   11.875159   11.875159   12.079136   -0.000000    0.000000    0.000000
    5.500000   10.518871   10.518871   10.934640   -0.000000    0.000000    0.000000
    5.600000   10.648601   10.648601    9.567402   -0.000000    0.000000    0.000000
    5.700000    9.411606    9.411606    8.541752   -0.000000   -0.000000    0.000000
    5.800000    9.144747    9.144747    7.820453   -0.000000    0.000000    0.000000
    5.900000    9.324062    9.324062    8.153444   -0.000000    0.000000    0.000000
    6.000000    8.417894    8.417894    9.535112   -0.000000    0.000000    0.000000
    6.100000    7.519653    7.519653    9.422939   -0.000000   -0.000000   -0.000000
    6.200000    7.856353    7.856353    9.462469   -0.000000    0.000000    0.000000
    6.300000    7.366236    7.366236    8.931509   -0.000000    0.000000    0.000000
    6.400000    7.260194    7.260194    9.141226   -0.000000    0.000000    0.000000
    6.500000    7.095790    7.095790    8.259835   -0.000000    0.000000    0.000000
    6.600000    6.383244    6.383244    8.605988   -0.000000   -0.000000    0.000000
    6.700000    6.020357    6.020357    8.439906   -0.000000   -0.000000   -0.000000
    6.800000    7.259852    7.259852    8.415950   -0.000000   -0.000000   -0.000000
    6.900000    6.238240    6.238240    6.817904   -0.000000    0.000000   -0.000000
    7.000000    6.426765    6.426765    6.561933   -0.000000    0.000000   -0.000000
    7.100000    6.401203    6.401203    7.348494   -0.000000   -0.000000   -0.000000
    7.200000    5.884727    5.884727    7.397496   -0.000000   -0.000000   -0.000000
    7.300000    5.442217    5.442217    7.606722   -0.000000   -0.000000   -0.000000
    7.400000    5.453160    5.453160    7.334303   -0.000000    0.000000   -0.000000
    7.500000    5.296355    5.296355    6.316547   -0.000000    0.000000   -0.000000
    7.600000    4.837457    4.837457    5.694595   -0.000000   -0.000000   -0.000000
    7.700000    4.653104    4.653104    5.192189   -0.000000   -0.000000   -0.000000
    7.800000    4.269836    4.269836    4.562014   -0.000000    0.000000   -0.000000
    7.900000    3.959426    3.959426    3.737489   -0.000000    0.000000   -0.000000
    8.000000    3.639661    3.639661    3.007620   -0.000000   -0.000000   -0.000000
    8.100000    3.458138    3.458138    2.720894   -0.000000   -0.000000   -0.000000
    8.200000    3.528376    3.528376    2.644754   -0.000000    0.000000   -0.000000
    8.300000    3.262051    3.262051    2.561812   -0.000000   -0.000000   -0.000000
    8.400000    2.782797    2.782797    2.370555   -0.000000    0.000000   -0.000000
    8.500000    2.576043    2.576043    2.217022   -0.000000   -0.000000   -0.000000
    8.600000    2.548576    2.548576    2.774757   -0.000000    0.000000   -0.000000
    8.700000    2.320636    2.320636    2.620263   -0.000000   -0.000000   -0.000000
    8.800000    2.082331    2.082331    2.321237   -0.000000   -0.000000   -0.000000
    8.900000    2.010293    2.010293    2.189049   -0.000000    0.000000   -0.000000
    9.000000    2.022730    2.022730    2.154022   -0.000000    0.000000    0.000000
    9.100000    1.931062    1.931062    1.832312   -0.000000    0.000000    0.000000
    9.200000    1.962697    1.962697    1.723052   -0.000000    0.000000    0.000000
    9.300000    1.856042    1.856042    1.629932   -0.000000   -0.000000   -0.000000
    9.400000    1.857241    1.857241    1.625071   -0.000000    0.000000    0.000000
    9.500000    1.758302    1.758302    1.543400   -0.000000    0.000000   -0.000000
    9.600000    1.626484    1.626484    1.428904   -0.000000   -0.000000   -0.000000
    9.700000    1.631097    1.631097    1.442547   -0.000000   -0.000000   -0.000000
    9.800000    1.611458    1.611458    1.412900   -0.000000   -0.000000   -0.000000
    9.900000    1.545698    1.545698    1.382275   -0.000000    0.000000   -0.000000
   10.000000    1.485523    1.485523    1.363379   -0.000000    0.000000   -0.000000
   10.100000    1.554860    1.554860    1.366830   -0.000000   -0.000000   -0.000000
   10.200000    1.447546    1.447546    1.402074   -0.000000   -0.000000   -0.000000
   10.300000    1.483437    1.483437    1.634744   -0.000000    0.000000    0.000000
   10.400000    1.472317    1.472317    1.737418   -0.000000   -0.000000   -0.000000
   10.500000    1.572145    1.572145    1.815700   -0.000000    0.000000    0.000000
   10.600000    1.480326    1.480326    1.867390   -0.000000   -0.000000   -0.000000
   10.700000    1.384157    1.384157    1.615031   -0.000000    0.000000   -0.000000
   10.800000    1.350176    1.350176    1.697692   -0.000000    0.000000   -0.000000
   11.000000    1.149769    1.149769    1.510803   -0.000000   -0.000000    0.000000
   11.500000    0.921789    0.921789    1.261869   -0.000000    0.000000    0.000000
   12.000000    0.805711    0.805711    0.919888   -0.000000    0.000000    0.000000
   12.500000    0.693645    0.693645    0.795830   -0.000000    0.000000    0.000000
   13.000000    0.702634    0.702634    0.811627   -0.000000    0.000000    0.000000
   13.500000    0.564847    0.564847    0.639614   -0.000000    0.000000    0.000000
   14.000000    0.472922    0.472922    0.622015   -0.000000    0.000000    0.000000
   14.500000    0.424762    0.424762    0.512812   -0.000000   -0.000000    0.000000
   15.000000    0.455704    0.455704    0.438508   -0.000000    0.000000    0.000000
   15.500000    0.373102    0.373102    0.411624   -0.000000   -0.000000    0.000000
   16.000000    0.422943    0.422943    0.389217   -0.000000    0.000000    0.000000
   16.500000    0.394189    0.394189    0.424324   -0.000000    0.000000    0.000000
   17.000000    0.356852    0.356852    0.418201   -0.000000    0.000000    0.000000
   17.500000    0.324571    0.324571    0.353051   -0.000000    0.000000    0.000000
   18.000000    0.317520    0.317520    0.330912   -0.000000    0.000000    0.000000
   18.500000    0.312528    0.312528    0.337866   -0.000000   -0.000000    0.000000
   19.000000    0.284277    0.284277    0.312398   -0.000000   -0.000000    0.000000
   19.500000    0.220913    0.220913    0.269220   -0.000000   -0.000000    0.000000
   20.000000    0.223736    0.223736    0.252303   -0.000000    0.000000    0.000000
   20.500000    0.242431    0.242431    0.291765   -0.000000    0.000000    0.000000
   21.000000    0.255255    0.255255    0.319796   -0.000000    0.000000    0.000000
   21.500000    0.216989    0.216989    0.254991   -0.000000    0.000000    0.000000
   22.000000    0.194466    0.194466    0.205752   -0.000000    0.000000    0.000000
   22.500000    0.173942    0.173942    0.174230   -0.000000    0.000000   -0.000000
   23.000000    0.153684    0.153684    0.169482   -0.000000    0.000000   -0.000000
   23.500000    0.154037    0.154037    0.151646   -0.000000   -0.000000   -0.000000
   24.000000    0.147280    0.147280    0.147604   -0.000000    0.000000   -0.000000
   24.500000    0.151043    0.151043    0.150547   -0.000000   -0.000000   -0.000000
```

Every transition under 30 eV was moved up by the 0.400 eV that brings the gap to HSE06's, with its dipole kept, and ε₁ was found again. That takes the mean static permittivity from 7.77 to 7.23, with principal values from 6.49 to 7.60.

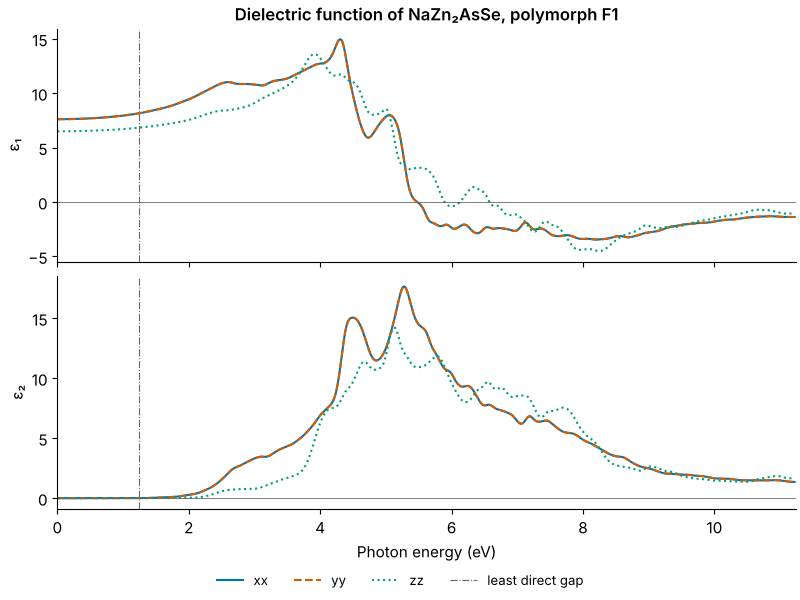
Ordering S2 (P3m1). The real (top) and imaginary (bottom) diagonal parts of the dielectric tensor from independent transitions in r²SCAN+rVV10, moved up by 0.40 eV to HSE06's gap, smoothed by 0.05 eV.

The table gives the tensor that results, in the axes above, each value as a mean over 0.02 eV. The complex index is n + ik = √ε, the absorption coefficient is α = 4πk/λ, and the reflectance face on is |(√ε − 1)/(√ε + 1)|². In the table n, k and α are those of the mean of the tensor's diagonal, and R is the mean over its three principal polarisations.

| Energy (eV) | ε₁ xx | ε₁ yy | ε₁ zz | ε₂ xx | ε₂ yy | ε₂ zz | n | k | α (1/µm) | R (%) |
| --- | --- | --- | --- | --- | --- | --- | --- | --- | --- | --- |
| 0.0 | 7.60 | 7.60 | 6.49 | 0.00 | 0.00 | 0.00 | 2.689 | 0.000 | 0.00 | 20.9 |
| 0.3 | 7.63 | 7.63 | 6.51 | 0.00 | 0.00 | 0.00 | 2.694 | 0.000 | 0.00 | 21.0 |
| 0.4 | 7.65 | 7.65 | 6.52 | 0.00 | 0.00 | 0.00 | 2.697 | 0.000 | 0.00 | 21.0 |
| 0.5 | 7.68 | 7.68 | 6.54 | 0.00 | 0.00 | 0.00 | 2.702 | 0.000 | 0.00 | 21.1 |
| 0.6 | 7.72 | 7.72 | 6.56 | 0.00 | 0.00 | 0.00 | 2.708 | 0.000 | 0.00 | 21.2 |
| 0.7 | 7.76 | 7.76 | 6.59 | 0.00 | 0.00 | 0.00 | 2.715 | 0.000 | 0.00 | 21.3 |
| 0.8 | 7.81 | 7.81 | 6.62 | 0.00 | 0.00 | 0.00 | 2.723 | 0.000 | 0.00 | 21.4 |
| 0.9 | 7.87 | 7.87 | 6.66 | 0.00 | 0.00 | 0.00 | 2.732 | 0.000 | 0.00 | 21.5 |
| 1.0 | 7.93 | 7.93 | 6.70 | 0.00 | 0.00 | 0.00 | 2.743 | 0.000 | 0.00 | 21.6 |
| 1.1 | 8.01 | 8.01 | 6.75 | 0.00 | 0.00 | 0.00 | 2.755 | 0.000 | 0.00 | 21.8 |
| 1.2 | 8.10 | 8.10 | 6.80 | 0.00 | 0.00 | 0.00 | 2.769 | 0.000 | 0.00 | 22.0 |
| 1.3 | 8.21 | 8.21 | 6.86 | 0.00 | 0.00 | 0.00 | 2.786 | 0.000 | 0.00 | 22.2 |
| 1.4 | 8.33 | 8.33 | 6.93 | 0.01 | 0.01 | 0.00 | 2.805 | 0.002 | 0.02 | 22.4 |
| 1.5 | 8.47 | 8.47 | 7.00 | 0.03 | 0.03 | 0.00 | 2.825 | 0.004 | 0.06 | 22.7 |
| 1.6 | 8.61 | 8.61 | 7.09 | 0.06 | 0.06 | 0.01 | 2.847 | 0.007 | 0.12 | 23.0 |
| 1.7 | 8.77 | 8.77 | 7.18 | 0.08 | 0.08 | 0.01 | 2.871 | 0.010 | 0.18 | 23.3 |
| 1.8 | 8.97 | 8.97 | 7.29 | 0.11 | 0.11 | 0.02 | 2.900 | 0.014 | 0.25 | 23.7 |
| 1.9 | 9.20 | 9.20 | 7.40 | 0.18 | 0.18 | 0.02 | 2.933 | 0.022 | 0.43 | 24.1 |
| 2.0 | 9.42 | 9.42 | 7.54 | 0.27 | 0.27 | 0.03 | 2.965 | 0.032 | 0.65 | 24.5 |
| 2.1 | 9.70 | 9.70 | 7.70 | 0.35 | 0.35 | 0.04 | 3.006 | 0.041 | 0.87 | 25.0 |
| 2.2 | 10.03 | 10.03 | 7.93 | 0.54 | 0.54 | 0.09 | 3.055 | 0.064 | 1.42 | 25.6 |
| 2.3 | 10.30 | 10.30 | 8.13 | 0.80 | 0.80 | 0.21 | 3.096 | 0.098 | 2.28 | 26.1 |
| 2.4 | 10.66 | 10.66 | 8.31 | 1.10 | 1.10 | 0.38 | 3.146 | 0.136 | 3.31 | 26.8 |
| 2.5 | 10.91 | 10.91 | 8.41 | 1.54 | 1.54 | 0.61 | 3.180 | 0.193 | 4.89 | 27.2 |
| 2.6 | 11.07 | 11.07 | 8.42 | 2.07 | 2.07 | 0.68 | 3.201 | 0.251 | 6.62 | 27.6 |
| 2.7 | 10.84 | 10.84 | 8.52 | 2.58 | 2.58 | 0.73 | 3.188 | 0.307 | 8.41 | 27.6 |
| 2.8 | 10.86 | 10.86 | 8.65 | 2.75 | 2.75 | 0.76 | 3.198 | 0.326 | 9.25 | 27.8 |
| 2.9 | 10.84 | 10.84 | 8.81 | 3.06 | 3.06 | 0.77 | 3.209 | 0.358 | 10.52 | 28.0 |
| 3.0 | 10.80 | 10.80 | 9.09 | 3.32 | 3.32 | 0.76 | 3.221 | 0.383 | 11.64 | 28.3 |
| 3.1 | 10.71 | 10.71 | 9.45 | 3.51 | 3.51 | 0.88 | 3.234 | 0.408 | 12.81 | 28.6 |
| 3.2 | 10.90 | 10.90 | 9.76 | 3.40 | 3.40 | 1.11 | 3.268 | 0.403 | 13.07 | 28.9 |
| 3.3 | 11.15 | 11.15 | 10.05 | 3.79 | 3.79 | 1.31 | 3.314 | 0.447 | 14.95 | 29.6 |
| 3.4 | 11.20 | 11.20 | 10.33 | 4.11 | 4.11 | 1.52 | 3.339 | 0.486 | 16.75 | 30.0 |
| 3.5 | 11.34 | 11.34 | 10.67 | 4.32 | 4.32 | 1.70 | 3.373 | 0.511 | 18.13 | 30.5 |
| 3.6 | 11.64 | 11.64 | 11.14 | 4.57 | 4.57 | 1.85 | 3.429 | 0.534 | 19.48 | 31.2 |
| 3.7 | 11.94 | 11.94 | 11.91 | 5.00 | 5.00 | 2.11 | 3.502 | 0.576 | 21.61 | 32.1 |
| 3.8 | 12.26 | 12.26 | 12.99 | 5.49 | 5.49 | 2.80 | 3.594 | 0.639 | 24.61 | 33.3 |
| 3.9 | 12.55 | 12.55 | 13.69 | 6.09 | 6.09 | 4.56 | 3.675 | 0.760 | 30.03 | 34.5 |
| 4.0 | 12.72 | 12.72 | 13.31 | 6.99 | 6.99 | 6.43 | 3.709 | 0.917 | 37.17 | 35.5 |
| 4.1 | 12.84 | 12.84 | 12.27 | 7.45 | 7.45 | 7.35 | 3.696 | 1.004 | 41.72 | 35.9 |
| 4.2 | 13.52 | 13.52 | 11.41 | 7.95 | 7.95 | 7.53 | 3.730 | 1.047 | 44.56 | 36.4 |
| 4.3 | 15.36 | 15.36 | 11.80 | 10.50 | 10.50 | 7.89 | 3.956 | 1.217 | 53.03 | 39.1 |
| 4.4 | 12.38 | 12.38 | 10.99 | 15.52 | 15.52 | 9.27 | 3.865 | 1.738 | 77.52 | 41.8 |
| 4.5 | 9.76 | 9.76 | 11.14 | 15.20 | 15.20 | 9.61 | 3.676 | 1.814 | 82.73 | 41.6 |
| 4.6 | 7.25 | 7.25 | 10.38 | 14.70 | 14.70 | 11.00 | 3.472 | 1.939 | 90.40 | 41.8 |
| 4.7 | 5.69 | 5.69 | 8.22 | 13.14 | 13.14 | 11.62 | 3.221 | 1.960 | 93.39 | 40.7 |
| 4.8 | 6.19 | 6.19 | 7.97 | 11.51 | 11.51 | 10.74 | 3.156 | 1.783 | 86.72 | 38.4 |
| 4.9 | 7.21 | 7.21 | 8.15 | 11.53 | 11.53 | 10.84 | 3.248 | 1.739 | 86.37 | 38.4 |
| 5.0 | 7.92 | 7.92 | 8.98 | 12.36 | 12.36 | 10.75 | 3.369 | 1.755 | 88.93 | 39.2 |
| 5.1 | 7.97 | 7.97 | 6.10 | 14.26 | 14.26 | 11.73 | 3.365 | 1.994 | 103.05 | 41.5 |
| 5.2 | 7.02 | 7.02 | 2.89 | 16.70 | 16.70 | 12.70 | 3.318 | 2.316 | 122.06 | 44.8 |
| 5.3 | 2.53 | 2.53 | 3.50 | 18.07 | 18.07 | 12.22 | 3.100 | 2.599 | 139.63 | 47.0 |
| 5.4 | 0.24 | 0.24 | 3.02 | 15.60 | 15.60 | 10.89 | 2.761 | 2.541 | 139.08 | 46.0 |
| 5.5 | 0.05 | 0.05 | 3.23 | 14.75 | 14.75 | 11.01 | 2.707 | 2.494 | 139.00 | 45.6 |
| 5.6 | -0.72 | -0.72 | 3.23 | 14.87 | 14.87 | 11.01 | 2.664 | 2.550 | 144.71 | 46.3 |
| 5.7 | -1.83 | -1.83 | 2.64 | 12.22 | 12.22 | 11.40 | 2.410 | 2.479 | 143.23 | 46.1 |
| 5.8 | -2.27 | -2.27 | 1.26 | 11.66 | 11.66 | 12.03 | 2.317 | 2.542 | 149.45 | 47.3 |
| 5.9 | -2.08 | -2.08 | -0.31 | 10.54 | 10.54 | 10.97 | 2.157 | 2.477 | 148.15 | 46.5 |
| 6.0 | -2.69 | -2.69 | -0.47 | 10.65 | 10.65 | 9.57 | 2.064 | 2.493 | 151.58 | 47.0 |
| 6.1 | -2.30 | -2.30 | -0.19 | 9.41 | 9.41 | 8.54 | 1.957 | 2.330 | 144.07 | 44.7 |
| 6.2 | -1.84 | -1.84 | 0.57 | 9.16 | 9.16 | 7.83 | 1.967 | 2.216 | 139.23 | 42.6 |
| 6.3 | -2.69 | -2.69 | 1.30 | 9.32 | 9.32 | 8.16 | 1.959 | 2.280 | 145.59 | 44.1 |
| 6.4 | -3.01 | -3.01 | 1.05 | 8.42 | 8.42 | 9.49 | 1.907 | 2.301 | 149.27 | 45.4 |
| 6.5 | -2.31 | -2.31 | 1.22 | 7.52 | 7.52 | 9.42 | 1.884 | 2.164 | 142.59 | 43.2 |
| 6.6 | -2.63 | -2.63 | -0.74 | 8.02 | 8.02 | 9.74 | 1.846 | 2.326 | 155.58 | 45.8 |
| 6.7 | -2.35 | -2.35 | -0.04 | 7.38 | 7.38 | 8.98 | 1.801 | 2.197 | 149.19 | 43.8 |
| 6.8 | -2.47 | -2.47 | -1.11 | 7.26 | 7.26 | 9.14 | 1.750 | 2.253 | 155.29 | 45.0 |
| 6.9 | -2.51 | -2.51 | -1.18 | 7.09 | 7.09 | 8.27 | 1.688 | 2.217 | 155.07 | 44.7 |
| 7.0 | -2.74 | -2.74 | -1.10 | 6.38 | 6.38 | 8.60 | 1.622 | 2.196 | 155.80 | 45.2 |
| 7.1 | -1.81 | -1.81 | -1.66 | 6.07 | 6.07 | 8.45 | 1.632 | 2.103 | 151.33 | 42.6 |
| 7.2 | -2.72 | -2.72 | -2.69 | 7.25 | 7.25 | 8.42 | 1.643 | 2.326 | 169.71 | 47.0 |
| 7.3 | -2.48 | -2.48 | -2.79 | 6.25 | 6.25 | 6.83 | 1.477 | 2.182 | 161.45 | 45.8 |
| 7.4 | -2.38 | -2.38 | -1.71 | 6.43 | 6.43 | 6.57 | 1.527 | 2.119 | 158.93 | 43.9 |
| 7.5 | -3.04 | -3.04 | -2.36 | 6.40 | 6.40 | 7.36 | 1.495 | 2.248 | 170.85 | 47.1 |
| 7.6 | -3.15 | -3.15 | -2.14 | 5.89 | 5.89 | 7.40 | 1.443 | 2.213 | 170.50 | 47.3 |
| 7.7 | -3.11 | -3.11 | -2.86 | 5.45 | 5.45 | 7.61 | 1.386 | 2.225 | 173.61 | 48.3 |
| 7.8 | -3.04 | -3.04 | -3.75 | 5.45 | 5.45 | 7.33 | 1.347 | 2.257 | 178.40 | 49.1 |
| 7.9 | -3.33 | -3.33 | -4.45 | 5.30 | 5.30 | 6.32 | 1.233 | 2.286 | 183.08 | 51.6 |
| 8.0 | -3.42 | -3.42 | -4.53 | 4.84 | 4.84 | 5.63 | 1.133 | 2.252 | 182.62 | 52.8 |
| 8.1 | -3.35 | -3.35 | -4.27 | 4.65 | 4.65 | 5.14 | 1.093 | 2.202 | 180.79 | 52.5 |
| 8.2 | -3.46 | -3.46 | -4.50 | 4.27 | 4.27 | 4.56 | 0.997 | 2.191 | 182.08 | 54.5 |
| 8.3 | -3.44 | -3.44 | -4.54 | 3.97 | 3.97 | 3.74 | 0.905 | 2.150 | 180.86 | 56.0 |
| 8.4 | -3.33 | -3.33 | -4.03 | 3.64 | 3.64 | 3.01 | 0.831 | 2.062 | 175.58 | 56.4 |
| 8.5 | -3.16 | -3.16 | -3.49 | 3.46 | 3.46 | 2.72 | 0.811 | 1.981 | 170.69 | 55.2 |
| 8.6 | -3.13 | -3.13 | -3.11 | 3.52 | 3.52 | 2.64 | 0.828 | 1.951 | 170.09 | 54.0 |
| 8.7 | -3.29 | -3.29 | -2.89 | 3.17 | 3.17 | 2.54 | 0.765 | 1.935 | 170.60 | 55.5 |
| 8.8 | -3.14 | -3.14 | -2.74 | 2.78 | 2.78 | 2.37 | 0.707 | 1.872 | 166.95 | 55.9 |
| 8.9 | -2.92 | -2.92 | -2.29 | 2.58 | 2.58 | 2.22 | 0.689 | 1.784 | 160.90 | 54.2 |
| 9.0 | -2.80 | -2.80 | -2.30 | 2.53 | 2.53 | 2.77 | 0.733 | 1.781 | 162.48 | 52.5 |
| 9.1 | -2.72 | -2.72 | -2.38 | 2.32 | 2.32 | 2.62 | 0.689 | 1.754 | 161.79 | 53.6 |
| 9.2 | -2.56 | -2.56 | -2.41 | 2.09 | 2.09 | 2.33 | 0.635 | 1.707 | 159.14 | 54.6 |
| 9.3 | -2.31 | -2.31 | -2.25 | 2.01 | 2.01 | 2.19 | 0.632 | 1.640 | 154.60 | 52.8 |
| 9.4 | -2.23 | -2.23 | -2.32 | 2.02 | 2.02 | 2.15 | 0.633 | 1.631 | 155.41 | 52.5 |
| 9.5 | -2.09 | -2.09 | -2.19 | 1.93 | 1.93 | 1.83 | 0.602 | 1.577 | 151.86 | 52.3 |
| 9.6 | -2.04 | -2.04 | -2.02 | 1.97 | 1.97 | 1.73 | 0.608 | 1.550 | 150.85 | 51.3 |
| 9.7 | -1.97 | -1.97 | -1.86 | 1.86 | 1.86 | 1.63 | 0.590 | 1.509 | 148.39 | 51.0 |
| 9.8 | -1.92 | -1.92 | -1.71 | 1.86 | 1.86 | 1.62 | 0.598 | 1.487 | 147.71 | 49.8 |
| 9.9 | -1.90 | -1.90 | -1.63 | 1.77 | 1.77 | 1.54 | 0.578 | 1.465 | 147.04 | 50.1 |
| 10.0 | -1.81 | -1.81 | -1.49 | 1.63 | 1.63 | 1.43 | 0.553 | 1.417 | 143.66 | 49.9 |
| 10.1 | -1.70 | -1.70 | -1.40 | 1.62 | 1.62 | 1.44 | 0.564 | 1.385 | 141.83 | 48.2 |
| 10.2 | -1.60 | -1.60 | -1.27 | 1.61 | 1.61 | 1.41 | 0.573 | 1.348 | 139.32 | 46.5 |
| 10.3 | -1.64 | -1.64 | -1.19 | 1.54 | 1.54 | 1.39 | 0.557 | 1.340 | 139.87 | 47.0 |
| 10.4 | -1.51 | -1.51 | -1.07 | 1.49 | 1.49 | 1.36 | 0.558 | 1.295 | 136.51 | 45.4 |
| 10.5 | -1.42 | -1.42 | -0.92 | 1.52 | 1.52 | 1.36 | 0.581 | 1.262 | 134.35 | 43.0 |
| 10.6 | -1.38 | -1.38 | -0.71 | 1.45 | 1.45 | 1.40 | 0.587 | 1.226 | 131.68 | 41.3 |
| 10.7 | -1.36 | -1.36 | -0.78 | 1.48 | 1.48 | 1.64 | 0.617 | 1.243 | 134.80 | 40.7 |
| 10.8 | -1.31 | -1.31 | -0.72 | 1.48 | 1.48 | 1.73 | 0.635 | 1.232 | 134.81 | 39.7 |
| 10.9 | -1.31 | -1.31 | -0.83 | 1.54 | 1.54 | 1.81 | 0.650 | 1.254 | 138.52 | 39.8 |
| 11.0 | -1.36 | -1.36 | -1.01 | 1.48 | 1.48 | 1.87 | 0.629 | 1.280 | 142.69 | 41.8 |
| 11.1 | -1.39 | -1.39 | -1.07 | 1.39 | 1.39 | 1.62 | 0.576 | 1.270 | 142.86 | 43.9 |
| 11.2 | -1.38 | -1.38 | -1.12 | 1.35 | 1.35 | 1.69 | 0.575 | 1.274 | 144.58 | 44.3 |
| 11.5 | -1.28 | -1.28 | -1.05 | 1.03 | 1.03 | 1.41 | 0.483 | 1.199 | 139.78 | 47.4 |
| 12.0 | -0.97 | -0.97 | -0.98 | 0.86 | 0.86 | 1.21 | 0.450 | 1.085 | 132.02 | 45.6 |
| 12.5 | -0.80 | -0.80 | -0.71 | 0.80 | 0.80 | 0.90 | 0.428 | 0.976 | 123.64 | 42.8 |
| 13.0 | -0.59 | -0.59 | -0.49 | 0.71 | 0.71 | 0.92 | 0.446 | 0.871 | 114.76 | 37.8 |
| 13.5 | -0.55 | -0.55 | -0.47 | 0.65 | 0.65 | 0.82 | 0.424 | 0.837 | 114.53 | 38.2 |
| 14.0 | -0.41 | -0.41 | -0.37 | 0.54 | 0.54 | 0.64 | 0.386 | 0.740 | 105.00 | 37.6 |
| 14.5 | -0.25 | -0.25 | -0.30 | 0.50 | 0.50 | 0.60 | 0.406 | 0.656 | 96.36 | 32.6 |
| 15.0 | -0.12 | -0.12 | -0.20 | 0.45 | 0.45 | 0.53 | 0.420 | 0.569 | 86.44 | 28.1 |
| 15.5 | -0.11 | -0.11 | -0.09 | 0.46 | 0.46 | 0.45 | 0.427 | 0.535 | 84.00 | 26.5 |
| 16.0 | -0.01 | -0.01 | -0.02 | 0.37 | 0.37 | 0.43 | 0.433 | 0.450 | 72.92 | 23.3 |
| 16.5 | 0.07 | 0.07 | 0.09 | 0.43 | 0.43 | 0.40 | 0.504 | 0.420 | 70.19 | 17.3 |
| 17.0 | 0.07 | 0.07 | 0.14 | 0.37 | 0.37 | 0.42 | 0.496 | 0.390 | 67.20 | 17.2 |
| 17.5 | 0.13 | 0.13 | 0.13 | 0.36 | 0.36 | 0.41 | 0.515 | 0.369 | 65.51 | 15.3 |
| 18.0 | 0.19 | 0.19 | 0.19 | 0.33 | 0.33 | 0.36 | 0.536 | 0.317 | 57.92 | 12.9 |
| 18.5 | 0.24 | 0.24 | 0.25 | 0.34 | 0.34 | 0.34 | 0.577 | 0.297 | 55.61 | 10.4 |
| 19.0 | 0.26 | 0.26 | 0.26 | 0.32 | 0.32 | 0.32 | 0.580 | 0.275 | 52.90 | 9.8 |
| 19.5 | 0.23 | 0.23 | 0.27 | 0.26 | 0.26 | 0.29 | 0.551 | 0.244 | 48.23 | 10.7 |
| 20.0 | 0.32 | 0.32 | 0.34 | 0.22 | 0.22 | 0.27 | 0.607 | 0.194 | 39.39 | 7.4 |
| 20.5 | 0.35 | 0.35 | 0.37 | 0.22 | 0.22 | 0.25 | 0.626 | 0.182 | 37.79 | 6.5 |
| 21.0 | 0.41 | 0.41 | 0.44 | 0.25 | 0.25 | 0.31 | 0.678 | 0.199 | 42.44 | 5.0 |
| 21.5 | 0.38 | 0.38 | 0.37 | 0.25 | 0.25 | 0.31 | 0.648 | 0.205 | 44.74 | 6.0 |
| 22.0 | 0.41 | 0.41 | 0.37 | 0.21 | 0.21 | 0.25 | 0.650 | 0.174 | 38.81 | 5.6 |
| 22.5 | 0.43 | 0.43 | 0.40 | 0.19 | 0.19 | 0.20 | 0.664 | 0.145 | 33.00 | 4.8 |
| 23.0 | 0.44 | 0.44 | 0.43 | 0.17 | 0.17 | 0.17 | 0.673 | 0.125 | 29.26 | 4.4 |
| 23.5 | 0.48 | 0.48 | 0.46 | 0.16 | 0.16 | 0.16 | 0.699 | 0.115 | 27.42 | 3.6 |
| 24.0 | 0.50 | 0.50 | 0.50 | 0.15 | 0.15 | 0.15 | 0.715 | 0.105 | 25.63 | 3.1 |
| 24.5 | 0.53 | 0.53 | 0.52 | 0.14 | 0.14 | 0.15 | 0.732 | 0.099 | 24.47 | 2.7 |
| 25.0 | 0.55 | 0.55 | 0.55 | 0.16 | 0.16 | 0.14 | 0.748 | 0.105 | 26.52 | 2.4 |

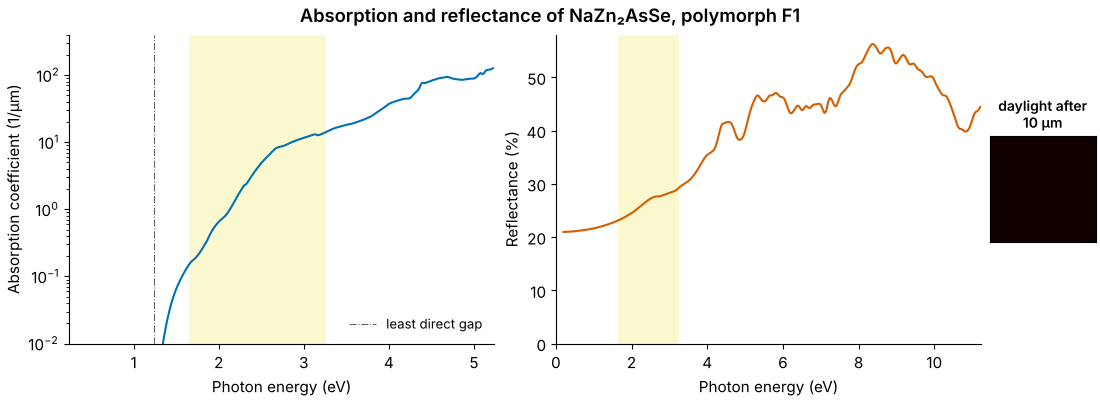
Ordering S2 (P3m1). The absorption coefficient of the mean permittivity (left), and the reflectance face on as a mean over polarisations, smoothed by 0.05 eV (middle), moved up by 0.40 eV to HSE06's gap. Yellow marks the visible range. The square is the colour of daylight after 10 µm of the crystal, with no loss to reflection.

Daylight that has passed 10 µm of the crystal has the CIELAB coordinates L* 1, a* 5, b* 1, which is black. With no shift it has L* 0, a* 0, b* 0, which is black. Daylight and the eye are the CIE's standards, D65 and the observer of 1931.

These are the most prominent peaks of the mean ε₂ between bands below 11 eV, after smoothing by 0.1 eV. The shares are those of the transitions within 0.25 eV of each, by the shells on which they start and end.

| Energy (eV) | ε₂ | Largest shares |
| --- | --- | --- |
| 4.56 | 13.10 | As p → Zn s 14%, As p → Zn p 9% and Se p → Zn s 9% |
| 5.26 | 15.27 | Se p → Zn s 13% and As p → Zn s 10% |

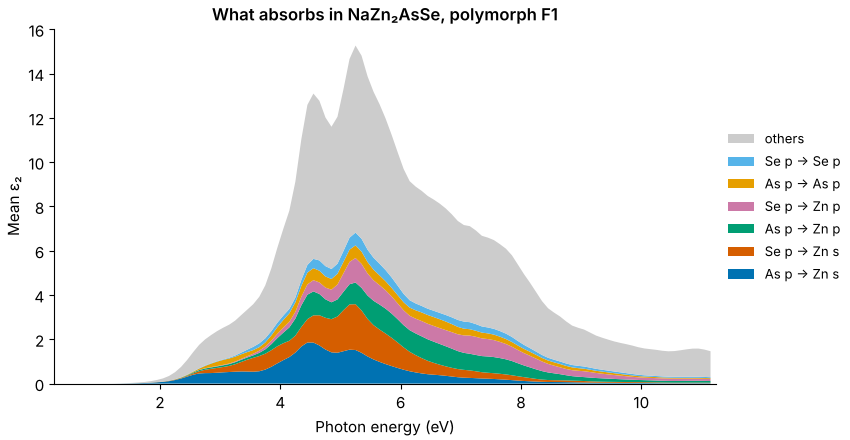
Ordering S2 (P3m1). The mean ε₂, moved up by 0.40 eV to HSE06's gap, smoothed by 0.1 eV and split by the shells on which its transitions start and end. The shares are those at the coarser mesh's points, by the states' weights in the atoms' spheres.

#### Energy loss and films

A fast electron loses energy in proportion to −Im(1/ε), which peaks at a plasmon, where ε₁ passes through zero. A peak at which ε₁ stays far from zero comes from transitions between bands, and the main plasmon can lie above the range shown. Local fields, which are left out, move such peaks, and transitions above 30 eV count here only by their static part.

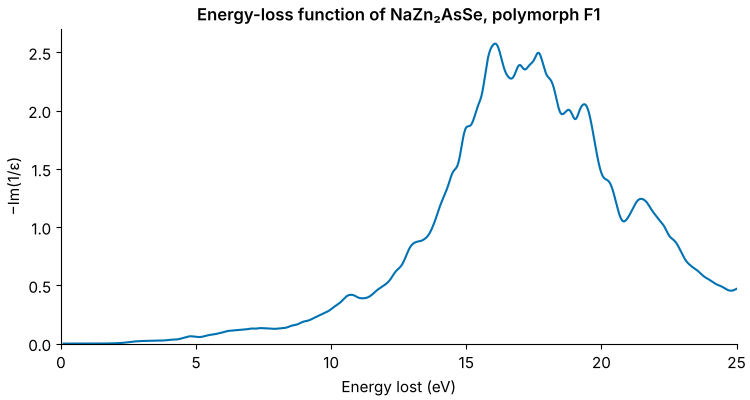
Ordering S2 (P3m1). The loss function of the mean permittivity, as fast electrons would see it at small angles, moved up by 0.40 eV to HSE06's gap, smoothed by 0.1 eV.

| Peak (eV) | −Im(1/ε) | ε₁ there | ε₂ there |
| --- | --- | --- | --- |
| 16.06 | 2.57 | 0.00 | 0.38 |

A free-standing film of thickness d passes the share |(1 − r²) e^(iδ) / (1 − r² e^(2iδ))|² of the light, with r = (√ε − 1)/(√ε + 1) and δ = 2π √ε d/λ. The table gives it in %, for the mean permittivity.

| Wavelength (nm) | 50 nm | 200 nm | 1000 nm |
| --- | --- | --- | --- |
| 193 | 0.0 | 0.0 | 0.0 |
| 248 | 0.5 | 0.0 | 0.0 |
| 355 | 26.1 | 1.4 | 0.0 |
| 405 | 31.7 | 4.5 | 0.0 |
| 486 | 32.0 | 15.0 | 0.2 |
| 589 | 34.9 | 73.3 | 23.8 |
| 656 | 37.5 | 56.3 | 52.6 |
| 1064 | 56.6 | 97.9 | 67.6 |
| 1550 | 72.4 | 52.7 | 41.9 |
| 2500 | 86.9 | 43.5 | 75.7 |

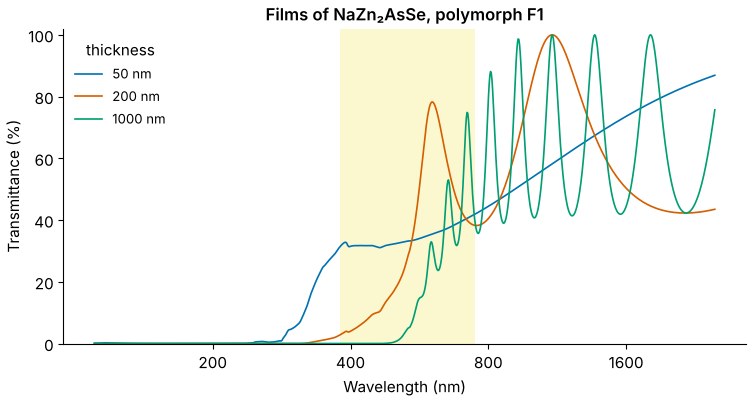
Ordering S2 (P3m1). The transmittance of free-standing films of fine grains, with their interference fringes, moved up by 0.40 eV to HSE06's gap. Yellow marks the visible range.

#### Refractive index

Under the gap the principal indices are the roots of the tensor's eigenvalues, and the birefringence is the greatest less the least. The lattice's part, which lowers the index in the infrared, is left out.

| Wavelength (nm) | Least | Middle | Greatest | Mean | Birefringence |
| --- | --- | --- | --- | --- | --- |
| 1550 | 2.573 | 2.794 | 2.794 | 2.721 | 0.221 |
| 2500 | 2.557 | 2.771 | 2.771 | 2.700 | 0.214 |
| 5000 | 2.550 | 2.761 | 2.761 | 2.691 | 0.211 |

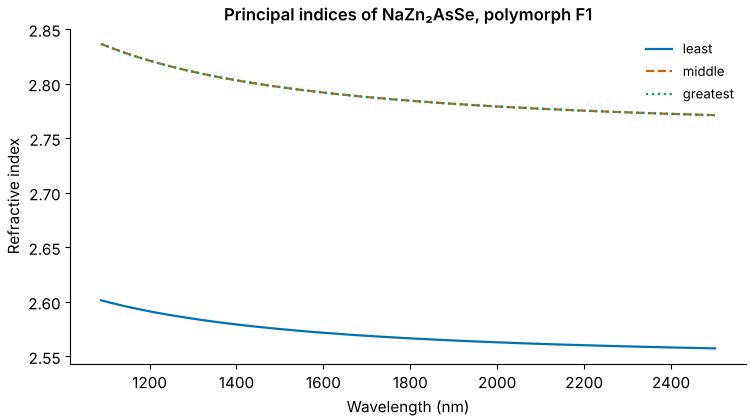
Ordering S2 (P3m1). The three principal refractive indices where the crystal doesn't absorb by direct transitions, moved up by 0.40 eV to HSE06's gap. The lattice's part is left out.

Up to 0.93 eV the mean permittivity fits Sellmeier's form n² = 3.7491 + 3.4838 λ²/(λ² − 0.11806), with λ in µm, and misses by 2.2e-05 as a root mean square. From it come the group index, n − λ dn/dλ, and the dispersion of the group velocity, λ³/(2πc²) d²n/dλ². The lattice's part, which turns the dispersion negative in the infrared, is left out.

| Wavelength (nm) | Index | Group index | Dispersion (fs²/mm) |
| --- | --- | --- | --- |
| 1550 | 2.723 | 2.792 | 607 |
| 2500 | 2.702 | 2.727 | 344 |

#### Excitons

The band structure's run gave the edges' curvatures along x, y and z, as inverse masses in units of the free electron's: 6.756, 6.756, 0.226 for holes and 6.341, 6.341, 4.189 for electrons. Their means are 4.579 and 5.624, so the reduced mass is μ = 1/(4.579 + 5.624) = 0.098. With the electronic permittivity ε = 7.23, the hydrogen model binds an exciton by 13.606 eV × μ/ε² = 25 meV, at a radius of 0.529 Å × ε/μ = 39.1 Å. The model leaves out the masses' anisotropy, and the lattice's own screening, which would lower the binding. kT at 300 K is 25.9 meV.

#### As a solar absorber

A film of thickness d with a mirror behind it absorbs the share 1 − exp(−2αd) of each energy in the standard spectrum AM1.5G (ASTM G173, 1000 W/m²), which gives its short-circuit current J. Its dark current is taken as the emission of a perfect absorber with its gap of 1.2391 eV, without spin–orbit coupling, at 300 K: J₀ = 2πq (kT)³ (x² + 2x + 2) exp(−x)/(h³c²) = 1.00e-15 mA/cm², with q the electron's charge and x the gap over kT. So a weak edge lowers the current, and isn't allowed to raise the open-circuit voltage, V = kT ln(J/J₀ + 1)/q. The efficiency is the greatest power on the diode's curve, J × V × the fill factor, over the sunlight's. All the sunlight above the gap would give 38.1 mA/cm² and 33.1%, which is Shockley and Queisser's limit. Defects, reflection and transport are left out.

| Thickness (nm) | J (mA/cm²) | Share of the light above the gap (%) | V (V) | Fill factor | Efficiency (%) |
| --- | --- | --- | --- | --- | --- |
| 50 | 5.59 | 15 | 0.937 | 0.876 | 4.6 |
| 100 | 8.40 | 22 | 0.948 | 0.877 | 7.0 |
| 200 | 11.43 | 30 | 0.956 | 0.878 | 9.6 |
| 500 | 15.74 | 41 | 0.964 | 0.879 | 13.3 |
| 1000 | 19.39 | 51 | 0.970 | 0.879 | 16.5 |
| 2000 | 23.25 | 61 | 0.974 | 0.880 | 19.9 |
| 5000 | 28.09 | 74 | 0.979 | 0.880 | 24.2 |

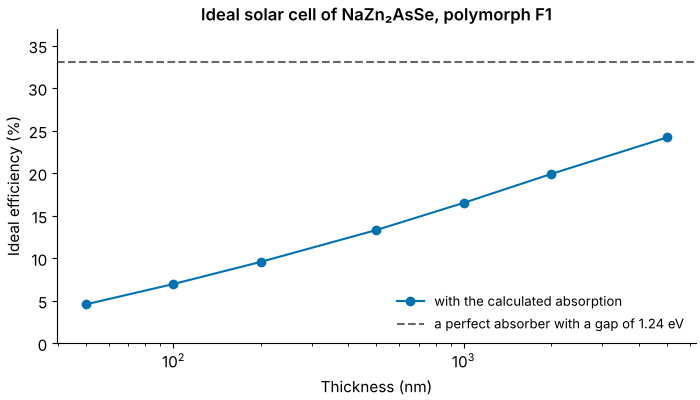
Ordering S2 (P3m1). An ideal solar cell's efficiency against the film's thickness, with two passes of the light and a perfect absorber's dark current.

#### Error bars

Each value was found again from the coarser mesh's spectrum, and with the gap raised by its own error bar. Its error bar is the root of the sum of the two changes' squares. That covers the sampling of the Brillouin zone alone. The last column has each value with r²SCAN+rVV10's own gap, and so shows how much it hangs on the functional. Neither covers excitons, local fields or the lattice's motion.

|  | Finer mesh | Coarser mesh | Gap raised by its error bar | ± | With no shift |
| --- | --- | --- | --- | --- | --- |
| Mean electronic permittivity after the shift | 7.233 | 7.241 | 7.205 | 0.029 | 7.765 |
| Least principal permittivity | 6.492 | 6.483 | 6.469 | 0.024 | 6.920 |
| Greatest principal permittivity | 7.604 | 7.619 | 7.573 | 0.034 | 8.188 |
| Mean index at 1550 nm | 2.7207 | 2.7215 | 2.7150 | 0.0057 | – |
| Birefringence at 1550 nm without local fields | 0.2210 | 0.2255 | 0.2196 | 0.0047 | – |
| Energy at which absorption first reaches 1 per µm (eV) | 2.132 | 2.161 | 2.152 | 0.036 | 1.775 |
| Absorption 0.5 eV above the least direct gap (1/µm) | 0.20 | 0.23 | 0.20 | 0.04 | 0.15 |
| Absorption 1 eV above the least direct gap (1/µm) | 1.73 | 1.39 | 1.75 | 0.35 | 1.40 |
| Ideal solar efficiency of a 500 nm film (%) | 13.33 | 13.14 | 13.26 | 0.20 | 12.31 |
| Ideal solar efficiency of a 2 µm film (%) | 19.92 | 19.97 | 19.87 | 0.07 | 17.43 |
| Solar limit of a perfect absorber with the same gap (%) | 33.11 | 33.11 | 32.95 | 0.16 | 26.80 |
| Reflectance at 589 nm (%) | 25.03 | 24.83 | 24.86 | 0.25 | 27.68 |

The error bar of HSE06's gaps is the 0.0230 eV between its two meshes, and covers the mesh alone.

### Ordering F1-1 (C2/m)

#### Set-up

The cell has 20 atoms, and these vectors in Å, which fix the axes x, y and z and all fractional coordinates: a₁ = (0.0000, -4.1120, 0.0000); a₂ = (-8.0504, 2.0560, -0.0054); a₃ = (-1.8916, 2.0560, -12.6574). The ground state is that of r²SCAN+rVV10 in VASP, at 600 eV on a 6×3×2 mesh, with 208 valence electrons.

```
       N       E                     dE             d eps       ncg     rms          rms(c)
DAV:   1    -0.208733730832E+03   -0.20873E+03   -0.58322E+00  7086   0.229E+01    0.253E+00
DAV:   2    -0.208569063269E+03    0.16467E+00   -0.10832E+00  6861   0.192E+01    0.813E-01
DAV:   3    -0.208566895704E+03    0.21676E-02   -0.10597E-01  7698   0.819E+00    0.380E-01
DAV:   4    -0.208565558229E+03    0.13375E-02   -0.30006E-02  7968   0.418E+00    0.149E-01
DAV:   5    -0.208565675218E+03   -0.11699E-03   -0.53534E-03  7500   0.113E+00    0.917E-02
DAV:   6    -0.208565154562E+03    0.52066E-03   -0.94582E-04  7284   0.494E-01    0.269E-02
DAV:   7    -0.208564987559E+03    0.16700E-03   -0.31410E-04  6321   0.372E-01    0.144E-02
DAV:   8    -0.208564944356E+03    0.43203E-04   -0.40178E-05  4836   0.136E-01    0.837E-03
DAV:   9    -0.208564912494E+03    0.31863E-04   -0.24396E-05  4710   0.888E-02    0.265E-03
DAV:  10    -0.208564908382E+03    0.41114E-05   -0.71380E-06  3423   0.645E-02
   1 F= -.20856491E+03 E0= -.20856491E+03  d E =-.538267E-22
```

Its density was then held while many empty bands were found on other meshes. ε₂ is the sum of the squared dipoles of all the vertical transitions at each energy, integrated by tetrahedra, and ε₁ follows from it by the Kramers–Kronig relation. This treats electrons and holes as independent, so it has no excitons, no local fields and no transitions that need a phonon. These are the optical run's main settings.

```
ENCUT = 600
NBANDS = 233
ISMEAR = -5
SIGMA = 0.03
METAGGA = R2SCAN
LUSE_VDW = True
BPARAM = 11.95
CPARAM = 0.0093
ICHARG = 11
LOPTICS = True
OMEGAMAX = 120
NEDOS = 12001
CSHIFT = 1e-06
```

#### Convergence

On the 6×3×2 mesh VASP's real part begins with the static tensor:

```
  frequency dependent      REAL DIELECTRIC FUNCTION (independent particle, no local field effects) density-density
     E(ev)        X           Y           Z          XY          YZ          ZX
    0.000000    7.342969    8.947069    8.094977   -0.000000    0.000000   -0.423601
```

On the 7×4×3 mesh VASP's real part begins with the static tensor:

```
  frequency dependent      REAL DIELECTRIC FUNCTION (independent particle, no local field effects) density-density
     E(ev)        X           Y           Z          XY          YZ          ZX
    0.000000    7.303105    8.656003    8.026360   -0.000000    0.000000   -0.408094
```

| Mesh | Distinct points | Bands | Complete to (eV) | Least direct gap (eV) | ε₁(0) along x | Along y | Along z | Mean |
| --- | --- | --- | --- | --- | --- | --- | --- | --- |
| 6×3×2 | 20 | 240 | 23.53 | 1.464 | 7.343 | 8.947 | 8.095 | 8.128 |
| 7×4×3 | 43 | 240 | 23.3 | 1.464 | 7.303 | 8.656 | 8.026 | 7.995 |

A run is complete up to its top band's lowest level, measured from the valence top. VASP rounds the number of bands up to suit its processors, so two meshes can have unlike numbers. The finer mesh is the one used from here on. As a check, the static limit was also summed directly from the dipoles at the mesh's points, as ε = 1 + (8π e²/V) Σ w r²/ΔE, where r² is the squared dipole as a mean over x, y and z, with e² = 14.400 eV Å, V = 418.95 Å³ and w each point's weight with its spins. That gives 8.220, against 7.995 from VASP. Up to 21 eV, where both runs are complete, this sum is 8.442 on the coarser mesh and 8.176 on the finer. The table shows how this sum and the oscillator strengths build up with the transitions' energy.

| Up to (eV) | ε₁(0) so far | Electrons' worth of strength |
| --- | --- | --- |
| 2 | 1.302 | 0.26 |
| 3 | 2.021 | 1.66 |
| 4 | 3.346 | 6.85 |
| 5 | 5.110 | 17.76 |
| 6 | 6.312 | 28.70 |
| 7 | 7.132 | 39.12 |
| 8 | 7.565 | 46.39 |
| 9 | 7.754 | 50.49 |
| 10 | 7.873 | 53.73 |
| 12 | 8.016 | 58.89 |
| 14 | 8.084 | 62.30 |
| 16 | 8.122 | 64.89 |
| 18 | 8.149 | 67.29 |
| 20 | 8.168 | 69.34 |
| 22 | 8.183 | 71.32 |
| 24 | 8.192 | 72.80 |
| 26 | 8.199 | 74.15 |
| 28 | 8.205 | 75.31 |
| 30 | 8.209 | 76.39 |
| all | 8.220 | 82.06 |

A complete set of bands would give about the cell's 208 electrons, so 126 are missing, all in transitions above 23.3 eV. One electron's strength at the energy ΔE adds (4π e² ħ²/mV)/ΔE² = 3.29 eV²/ΔE² to the static permittivity. So the permittivity here is too low, by at most 126 × 3.29/23.3² = 0.76, and by less as far as those transitions lie higher.

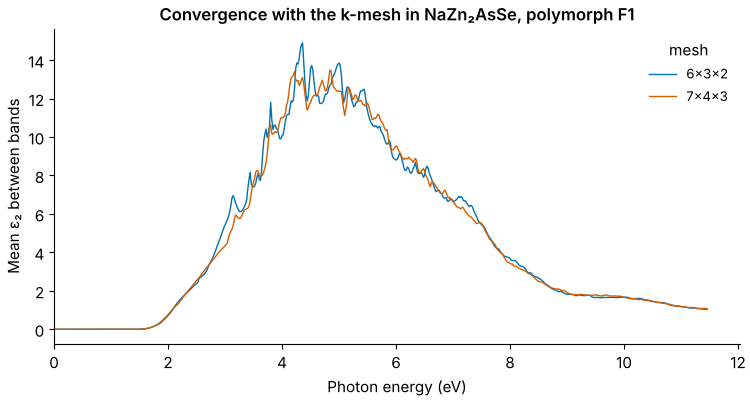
Ordering F1-1 (C2/m). The mean ε₂ of transitions between bands on each k-mesh, as calculated, with no shift and no further smoothing.

#### The gap

The band edges were sought on the finer mesh and in a further run at the held density, at Γ and at the band edges' own points. These are VASP's levels in eV round the gap, where the edges and the least direct gap lie.

```
 k-point     2 :       0.0000    0.0000   -0.5000
  band No.  band energies     occupation
    103       2.4960      2.00000
    104       2.8178      2.00000
    105       4.9409      0.00000
    106       4.9652      0.00000
 k-point     1 :       0.0000    0.0000    0.0000
  band No.  band energies     occupation
    103       2.6872      2.00000
    104       2.8043      2.00000
    105       4.2686      0.00000
    106       4.2722      0.00000
```

So r²SCAN+rVV10 has the valence top at (0, 0, -0.5) and the conduction bottom at Γ, and its gap is 4.2686 − 2.8178 = 1.451 eV. The least direct gap is 1.464 eV, at Γ.

A semilocal functional tends to make gaps too narrow, so the levels were calculated again in the hybrid HSE06. A gap needs fewer k-points than a spectrum does. It was run at 500 eV on a 4×2×2 mesh, with the band edges' own points added at no weight where the mesh lacks them. r²SCAN was run first with the same settings and no rVV10, to give the starting orbitals and a gap to compare with.

```
 k-point     7 :       0.0000    0.0000    0.5000
  band No.  band energies     occupation
    103       2.5206      2.00000
    104       2.8404      2.00000
    105       4.9972      0.00000
    106       5.0106      0.00000
 k-point     1 :       0.0000    0.0000    0.0000
  band No.  band energies     occupation
    103       2.7093      2.00000
    104       2.8263      2.00000
    105       4.3050      0.00000
    106       4.3325      0.00000
```

Its gap is 4.3050 − 2.8404 = 1.465 eV, and its least direct gap among these few points 1.479 eV. The hybrid then took these settings and cycles.

```
ENCUT = 500
NBANDS = 120
GGA = PE
LHFCALC = True
HFSCREEN = 0.20787
PRECFOCK = Fast
```

```
       N       E                     dE             d eps       ncg     rms          rms(c)
DAV:   1    -0.691506623378E+02   -0.69151E+02   -0.62602E+00  3732   0.335E+01    0.371E+00
DAV:   2    -0.692377221032E+02   -0.87060E-01   -0.10040E+00  3732   0.611E+00    0.303E+00
DAV:   3    -0.692228567373E+02    0.14865E-01   -0.44517E-02  3282   0.288E+00    0.224E+00
DAV:   4    -0.692166395827E+02    0.62172E-02   -0.12926E-02  3246   0.134E+00    0.158E+00
DAV:   5    -0.692138435924E+02    0.27960E-02   -0.27491E-03  2346   0.475E-01    0.113E+00
DAV:   6    -0.692122672331E+02    0.15764E-02   -0.75873E-04  1530   0.232E-01    0.820E-01
DAV:   7    -0.692113786190E+02    0.88861E-03   -0.53466E-04  1392   0.278E-01    0.601E-01
DAV:   8    -0.692108912709E+02    0.48735E-03   -0.46329E-04  1386   0.255E-01    0.440E-01
DAV:   9    -0.692106380620E+02    0.25321E-03   -0.44105E-04  1386   0.206E-01    0.319E-01
DAV:  10    -0.692105100400E+02    0.12802E-03   -0.37562E-04  1362   0.241E-01
   1 F= -.69210510E+02 E0= -.69210510E+02  d E =-.104954E-22
```

These are its levels at every point that was run.

```
 k-point     1 :       0.0000    0.0000    0.0000
  band No.  band energies     occupation
    103       2.4719      2.00000
    104       2.5757      2.00000
    105       4.4079      0.00000
    106       4.5506      0.00000
 k-point     2 :       0.2500    0.0000    0.0000
  band No.  band energies     occupation
    103       1.7996      2.00000
    104       1.9827      2.00000
    105       5.7789      0.00000
    106       6.0856      0.00000
 k-point     3 :       0.5000    0.0000    0.0000
  band No.  band energies     occupation
    103       1.3751      2.00000
    104       1.8000      2.00000
    105       5.2258      0.00000
    106       5.3610      0.00000
 k-point     4 :       0.0000    0.5000    0.0000
  band No.  band energies     occupation
    103       2.2835      2.00000
    104       2.4272      2.00000
    105       5.2568      0.00000
    106       5.4378      0.00000
 k-point     5 :       0.2500    0.5000    0.0000
  band No.  band energies     occupation
    103       1.6018      2.00000
    104       2.0784      2.00000
    105       5.6777      0.00000
    106       5.8470      0.00000
 k-point     6 :       0.5000    0.5000    0.0000
  band No.  band energies     occupation
    103       1.1397      2.00000
    104       1.7795      2.00000
    105       5.5471      0.00000
    106       5.6464      0.00000
 k-point     7 :       0.0000    0.0000    0.5000
  band No.  band energies     occupation
    103       2.2560      2.00000
    104       2.5896      2.00000
    105       5.0741      0.00000
    106       5.2037      0.00000
 k-point     8 :       0.2500    0.0000    0.5000
  band No.  band energies     occupation
    103       1.8491      2.00000
    104       2.1323      2.00000
    105       5.6810      0.00000
    106       5.7742      0.00000
 k-point     9 :       0.0000    0.5000    0.5000
  band No.  band energies     occupation
    103       2.4087      2.00000
    104       2.4202      2.00000
    105       4.7684      0.00000
    106       5.1485      0.00000
 k-point    10 :       0.2500    0.5000    0.5000
  band No.  band energies     occupation
    103       1.5918      2.00000
    104       1.8783      2.00000
    105       5.8102      0.00000
    106       6.1918      0.00000
```

The valence top lies at (0, 0, 0.5) and the conduction bottom at Γ, so the gap is 4.4079 − 2.5896 = 1.818 eV. Among these points the least direct gap is 1.832 eV, at Γ. At the same settings the hybrid thus changes the gap by +0.354 eV. Those settings, with no rVV10, a lower cutoff and fewer points, take the gap from r²SCAN+rVV10's 1.451 to 1.465 eV, which no error bar here covers. Against the gap of the spectrum's own bands, HSE06's lies 1.8183 − 1.4508 = 0.3675 eV higher. Moving all their empty levels up by that puts their least direct gap at 1.464 + 0.367 = 1.83 eV.

For an error bar both were run again on a 3×2×1 mesh. First r²SCAN, then HSE06:

```
 k-point     5 :       0.0000    0.0000   -0.5000
  band No.  band energies     occupation
    103       2.5286      2.00000
    104       2.8488      2.00000
    105       5.0019      0.00000
    106       5.0171      0.00000
 k-point     1 :       0.0000    0.0000    0.0000
  band No.  band energies     occupation
    103       2.7217      2.00000
    104       2.8352      2.00000
    105       4.3114      0.00000
    106       4.3399      0.00000
```

```
 k-point     5 :       0.0000    0.0000   -0.5000
  band No.  band energies     occupation
    103       2.2394      2.00000
    104       2.5741      2.00000
    105       5.0833      0.00000
    106       5.2170      0.00000
 k-point     1 :       0.0000    0.0000    0.0000
  band No.  band energies     occupation
    103       2.4848      2.00000
    104       2.5608      2.00000
    105       4.4291      0.00000
    106       4.5676      0.00000
```

Here the gaps are 4.3114 − 2.8488 = 1.463 eV and 4.4291 − 2.5741 = 1.855 eV, so the hybrid's change is +0.392 eV. HSE06's gaps on the two meshes differ by |1.8183 − 1.8550| = 0.0367 eV.

Heavy atoms' orbitals make up part of the band edges, so r²SCAN was also run with spinors and spin–orbit coupling, self-consistently on a 3×2×1 mesh with the band edges' own points added. Without the coupling it gave edges that are already printed above. These are the edges with it, where each level holds one electron.

```
 k-point     1 :       0.0000    0.0000    0.0000
  band No.  band energies     occupation
    205       2.7064      1.00000
    206       2.7064      1.00000
    207       2.8880      1.00000
    208       2.8880      1.00000
    209       4.3116      0.00000
    210       4.3116      0.00000
    211       4.3403      0.00000
    212       4.3403      0.00000
```

The gap goes from 4.3114 − 2.8488 = 1.463 eV to 4.3116 − 2.8880 = 1.424 eV, a change of -0.039 eV. Added to HSE06's gap, that gives 1.78 eV. The spectrum below leaves the coupling out.

#### Which transitions are allowed

A transition's oscillator strength along an axis is f = ΔE |r|² / (ħ²/2m), with r the dipole between its two states, read from VASP's file WAVEDER. It is added up over degenerate levels, for one spin. ħ²/2m is 3.810 eV Å². Here and below, physical constants are CODATA's. V1 is the highest filled band and C1 the lowest empty one. Here a transition counts as allowed if f reaches 0.05 along some axis, as forbidden if it stays under 0.001, and as weak in between. These are the lowest at the points of the further run, among those from at most the 11 highest filled bands to at most the 7 lowest empty ones, with r²SCAN+rVV10's own energies.

At Γ:

| ΔE (eV) | From | To | r² along x, y, z (Å²) | f along x | f along y | f along z | Kind |
| --- | --- | --- | --- | --- | --- | --- | --- |
| 1.464 | V1 (As p 59%, Se p 16%, Zn p 12% and Zn d 12%) | C1 (Zn s 68% and Se s 11%) | 0.0000, 0.0023, 0.0000 | 0.0000 | 0.0009 | 0.0000 | forbidden |
| 1.468 | V1 (As p 59%, Se p 16%, Zn p 12% and Zn d 12%) | C2 (Zn s 32%, As s 25% and Se s 25%) | 0.0000, 16.8168, 0.0000 | 0.0000 | 6.4791 | 0.0000 | allowed |
| 1.581 | V2 (As p 42%, Se p 34% and Zn d 13%) | C1 (Zn s 68% and Se s 11%) | 0.0006, 0.0000, 0.0021 | 0.0002 | 0.0000 | 0.0009 | forbidden |
| 1.585 | V2 (As p 42%, Se p 34% and Zn d 13%) | C2 (Zn s 32%, As s 25% and Se s 25%) | 4.1313, 0.0000, 14.8542 | 1.7187 | 0.0000 | 6.1795 | allowed |
| 1.712 | V3 (As p 70%, Zn p 17% and Zn d 11%) | C1 (Zn s 68% and Se s 11%) | 0.0000, 8.6065, 0.0000 | 0.0000 | 3.8673 | 0.0000 | allowed |
| 1.716 | V3 (As p 70%, Zn p 17% and Zn d 11%) | C2 (Zn s 32%, As s 25% and Se s 25%) | 0.0000, 0.0012, 0.0000 | 0.0000 | 0.0005 | 0.0000 | forbidden |
| 2.012 | V4 (As p 42%, Se p 40% and Zn d 11%) | C1 (Zn s 68% and Se s 11%) | 0.0009, 0.0000, 0.0003 | 0.0005 | 0.0000 | 0.0001 | forbidden |
| 2.016 | V4 (As p 42%, Se p 40% and Zn d 11%) | C2 (Zn s 32%, As s 25% and Se s 25%) | 6.4862, 0.0000, 1.9184 | 3.4314 | 0.0000 | 1.0149 | allowed |
| 2.171 | V5 (As p 52%, Se p 20%, Zn p 13% and Zn d 11%) | C1 (Zn s 68% and Se s 11%) | 0.9477, 0.0000, 8.4806 | 0.5400 | 0.0000 | 4.8322 | allowed |
| 2.174 | V5 (As p 52%, Se p 20%, Zn p 13% and Zn d 11%) | C2 (Zn s 32%, As s 25% and Se s 25%) | 0.0001, 0.0000, 0.0012 | 0.0001 | 0.0000 | 0.0007 | forbidden |
| 2.195 | V1 (As p 59%, Se p 16%, Zn p 12% and Zn d 12%) | C3 (Zn s 34%, Zn p 25% and Se s 12%) | 0.0000, 0.2435, 0.0000 | 0.0000 | 0.1403 | 0.0000 | allowed |
| 2.231 | V6 (As p 56%, Se p 17%, Zn p 15% and Zn d 10%) | C1 (Zn s 68% and Se s 11%) | 0.0000, 0.0000, 0.0000 | 0.0000 | 0.0000 | 0.0000 | forbidden |

At (0, 0, -0.5):

| ΔE (eV) | From | To | r² along x, y, z (Å²) | f along x | f along y | f along z | Kind |
| --- | --- | --- | --- | --- | --- | --- | --- |
| 2.123 | V1 (As p 65%, Zn p 14% and Zn d 12%) | C1 (Zn p 25%, Zn s 22%, Se s 15% and Na s 14%) | 0.0000, 0.0000, 0.0000 | 0.0000 | 0.0000 | 0.0000 | forbidden |
| 2.147 | V1 (As p 65%, Zn p 14% and Zn d 12%) | C2 (Zn s 54%) | 0.0000, 0.0031, 0.0000 | 0.0000 | 0.0018 | 0.0000 | weak |
| 2.349 | V1 (As p 65%, Zn p 14% and Zn d 12%) | C3 (Zn s 51% and As p 12%) | 0.0000, 1.0286, 0.0000 | 0.0000 | 0.6342 | 0.0000 | allowed |
| 2.360 | V1 (As p 65%, Zn p 14% and Zn d 12%) | C4 (Zn s 41%, As s 12% and Se p 12%) | 0.0000, 0.0000, 0.0000 | 0.0000 | 0.0000 | 0.0000 | forbidden |
| 2.390 | V1 (As p 65%, Zn p 14% and Zn d 12%) | C5 (Zn s 43%, As p 18%, Se s 13% and Zn p 10%) | 0.0000, 0.0000, 0.0000 | 0.0000 | 0.0000 | 0.0000 | forbidden |
| 2.445 | V2 (As p 60%, Zn p 15%, Se p 13% and Zn d 11%) | C1 (Zn p 25%, Zn s 22%, Se s 15% and Na s 14%) | 0.0000, 0.0197, 0.0000 | 0.0000 | 0.0126 | 0.0000 | weak |
| 2.469 | V2 (As p 60%, Zn p 15%, Se p 13% and Zn d 11%) | C2 (Zn s 54%) | 0.0000, 0.0000, 0.0000 | 0.0000 | 0.0000 | 0.0000 | forbidden |
| 2.609 | V1 (As p 65%, Zn p 14% and Zn d 12%) | C6 (Zn s 27%, As s 23%, As p 16% and Se p 12%) | 0.0000, 6.5983, 0.0000 | 0.0000 | 4.5177 | 0.0000 | allowed |
| 2.671 | V2 (As p 60%, Zn p 15%, Se p 13% and Zn d 11%) | C3 (Zn s 51% and As p 12%) | 0.0000, 0.0000, 0.0000 | 0.0000 | 0.0000 | 0.0000 | forbidden |
| 2.682 | V2 (As p 60%, Zn p 15%, Se p 13% and Zn d 11%) | C4 (Zn s 41%, As s 12% and Se p 12%) | 0.0000, 2.4386, 0.0000 | 0.0000 | 1.7165 | 0.0000 | allowed |
| 2.688 | V3 (As p 39%, Se p 39% and Zn d 12%) | C1 (Zn p 25%, Zn s 22%, Se s 15% and Na s 14%) | 0.1640, 0.0000, 0.0435 | 0.1157 | 0.0000 | 0.0307 | allowed |
| 2.712 | V2 (As p 60%, Zn p 15%, Se p 13% and Zn d 11%) | C5 (Zn s 43%, As p 18%, Se s 13% and Zn p 10%) | 0.0000, 0.0833, 0.0000 | 0.0000 | 0.0593 | 0.0000 | allowed |

The lowest transition, at Γ, goes from As p 59%, Se p 16%, Zn p 12% and Zn d 12% to Zn s 68% and Se s 11%. It is forbidden. The lowest allowed one at the points listed lies 0.004 eV higher, at Γ.

#### The spectrum

These are rows of VASP's imaginary part, every 0.1 eV and then every 0.5, on the 7×4×3 mesh, from just under the gap, before any shift.

```
  frequency dependent IMAGINARY DIELECTRIC FUNCTION (independent particle, no local field effects) density-density
     E(ev)      X         Y         Z        XY        YZ        ZX
    1.200000    0.000000    0.000000    0.000000    0.000000    0.000000    0.000000
    1.300000    0.000000    0.000000    0.000000    0.000000    0.000000    0.000000
    1.400000    0.000000    0.000000    0.000000    0.000000    0.000000    0.000000
    1.500000    0.000158    0.004134    0.001111   -0.000000    0.000000   -0.000416
    1.600000    0.002551    0.065854    0.016817   -0.000000    0.000000   -0.006276
    1.700000    0.016770    0.212971    0.066062   -0.000000    0.000000   -0.024344
    1.800000    0.047662    0.502093    0.148548   -0.000000    0.000000   -0.053994
    1.900000    0.095343    1.011047    0.268132   -0.000000    0.000000   -0.096983
    2.000000    0.158518    1.691806    0.436170   -0.000000    0.000000   -0.160227
    2.100000    0.238991    2.414715    0.650248   -0.000000    0.000000   -0.240415
    2.200000    0.347305    2.948237    0.919837   -0.000000    0.000000   -0.338261
    2.300000    0.509400    3.527440    1.349801   -0.000000    0.000000   -0.498303
    2.400000    0.728544    3.936775    1.860243   -0.000000    0.000000   -0.684990
    2.500000    0.959675    4.271856    2.347969   -0.000000    0.000000   -0.832715
    2.600000    1.299724    4.510203    2.922293   -0.000000    0.000000   -1.019730
    2.700000    1.682887    4.558524    3.598424   -0.000000    0.000000   -1.238267
    2.800000    2.053376    4.662046    4.261402   -0.000000    0.000000   -1.419963
    2.900000    2.354811    4.922381    4.812825   -0.000000    0.000000   -1.530479
    3.000000    2.594863    5.137332    5.294470   -0.000000    0.000000   -1.583224
    3.100000    3.079323    5.650597    6.502020   -0.000000    0.000000   -1.265035
    3.200000    3.852476    6.078117    7.820775   -0.000000    0.000000   -0.707744
    3.300000    4.170883    6.285272    7.325741   -0.000000    0.000000   -1.032225
    3.400000    4.416508    6.903809    7.576974   -0.000000    0.000000   -1.283881
    3.500000    5.433401    8.566604    8.948775   -0.000000    0.000000   -1.995326
    3.600000    6.485124    8.834482    8.610949   -0.000000    0.000000   -1.777554
    3.700000    6.899888    9.779701    8.507163   -0.000000    0.000000   -0.704999
    3.800000    9.169191   12.091232   10.994066   -0.000000    0.000000    0.265293
    3.900000    9.913014   12.116044    8.695949   -0.000000    0.000000   -0.131954
    4.000000   10.584876   12.740161    9.767115   -0.000000    0.000000    0.288899
    4.100000   11.212738   12.984989   11.362534   -0.000000    0.000000    0.344742
    4.200000   12.572798   13.712571   13.376605   -0.000000    0.000000   -0.573905
    4.300000   12.605997   12.419038   12.903175   -0.000000    0.000000   -0.737148
    4.400000   12.324728   11.199506   13.359208   -0.000000    0.000000   -0.752100
    4.500000   12.344699   10.855335   12.063494   -0.000000    0.000000   -1.354325
    4.600000   12.737687   11.525430   12.403243   -0.000000    0.000000   -1.005124
    4.700000   12.643908   12.905539   13.577039   -0.000000    0.000000   -0.712330
    4.800000   11.567969   13.418740   13.014492   -0.000000    0.000000   -0.854951
    4.900000   11.295664   14.355415   12.131081   -0.000000    0.000000   -0.120869
    5.000000   11.586334   14.784756   10.748322   -0.000000    0.000000   -0.417095
    5.100000    9.877478   13.304511    9.997917   -0.000000    0.000000   -0.045872
    5.200000   11.662963   13.981917   11.512987   -0.000000    0.000000   -0.058387
    5.300000   12.087173   13.192513   11.295629   -0.000000    0.000000   -0.062251
    5.400000   11.529620   12.740513   11.219858   -0.000000    0.000000   -0.216496
    5.500000   12.202337   11.791332   11.377568   -0.000000    0.000000   -0.114900
    5.600000   11.142461   10.557707   11.140623   -0.000000    0.000000   -0.397499
    5.700000   11.846213   10.356876   11.171951   -0.000000    0.000000   -0.190070
    5.800000   10.717810    9.918611   10.560845   -0.000000    0.000000   -0.049835
    5.900000    9.312730    9.085034    9.914170   -0.000000    0.000000    0.130611
    6.000000    9.366838    9.429244    9.867493   -0.000000    0.000000    0.406371
    6.100000    8.943001    8.897333    8.988648    0.000000    0.000000    0.548300
    6.200000    8.873585    8.457318    9.100899    0.000000    0.000000    0.562471
    6.300000    8.497844    8.282223    9.199268    0.000000    0.000000    0.639849
    6.400000    8.207238    8.267677    8.054845    0.000000    0.000000    0.505795
    6.500000    8.282144    8.752199    7.720760    0.000000    0.000000    0.631801
    6.600000    7.429644    7.945185    6.715956    0.000000    0.000000    0.613960
    6.700000    8.007829    7.714053    6.667200    0.000000    0.000000    0.826075
    6.800000    7.465448    7.217794    6.435412    0.000000    0.000000    0.835220
    6.900000    7.585641    6.889397    6.321862    0.000000    0.000000    0.921298
    7.000000    7.188115    6.629618    6.166155    0.000000    0.000000    0.654087
    7.100000    6.988285    6.129155    5.854248    0.000000    0.000000    0.534972
    7.200000    7.417613    5.670490    5.563805    0.000000    0.000000    0.449503
    7.300000    6.880745    5.287541    5.421249    0.000000    0.000000    0.503362
    7.400000    6.368599    4.969172    5.229477    0.000000    0.000000    0.325831
    7.500000    6.095403    5.058128    5.351348   -0.000000    0.000000    0.028215
    7.600000    5.154121    4.760634    4.871722   -0.000000    0.000000   -0.174472
    7.700000    4.476261    4.524650    4.677082   -0.000000    0.000000   -0.284393
    7.800000    3.996715    4.070765    4.151966   -0.000000    0.000000   -0.172970
    7.900000    3.600737    3.760968    3.794899   -0.000000    0.000000   -0.180379
    8.000000    3.298388    3.428839    3.524209   -0.000000    0.000000   -0.163320
    8.100000    3.072184    3.382263    3.417797   -0.000000    0.000000   -0.140404
    8.200000    2.861258    3.072849    3.353161   -0.000000    0.000000   -0.138230
    8.300000    2.746783    2.933669    3.168480   -0.000000    0.000000   -0.025451
    8.400000    2.542409    2.824882    2.973428   -0.000000    0.000000    0.051807
    8.500000    2.312965    2.411031    2.744896   -0.000000    0.000000    0.025506
    8.600000    2.198137    2.265013    2.662795   -0.000000    0.000000   -0.023680
    8.700000    2.061154    2.094960    2.382297   -0.000000    0.000000   -0.090907
    8.800000    1.938991    2.128544    2.235695   -0.000000    0.000000   -0.173043
    8.900000    1.831905    2.082290    2.176602   -0.000000    0.000000   -0.131063
    9.000000    1.750571    2.004658    1.973756   -0.000000    0.000000   -0.136690
    9.100000    1.662219    1.939657    1.805421   -0.000000    0.000000   -0.102206
    9.200000    1.654692    1.981110    1.756506   -0.000000    0.000000   -0.068361
    9.300000    1.672395    1.889273    1.815425   -0.000000    0.000000   -0.117689
    9.400000    1.657295    1.820722    1.814386   -0.000000    0.000000   -0.130505
    9.500000    1.714391    1.851146    1.794286   -0.000000    0.000000   -0.124897
    9.600000    1.658233    1.775595    1.772213   -0.000000    0.000000   -0.116141
    9.700000    1.649814    1.812029    1.853861   -0.000000    0.000000   -0.114839
    9.800000    1.616737    1.782273    1.787802   -0.000000    0.000000   -0.105155
    9.900000    1.585225    1.771230    1.777172   -0.000000    0.000000   -0.122429
   10.000000    1.552500    1.730257    1.695005   -0.000000    0.000000   -0.100037
   10.100000    1.537515    1.636799    1.617299   -0.000000    0.000000   -0.055386
   10.200000    1.620494    1.561488    1.648709   -0.000000    0.000000   -0.017209
   10.300000    1.598264    1.499156    1.558054   -0.000000    0.000000   -0.033214
   10.400000    1.547166    1.493016    1.482596   -0.000000    0.000000   -0.014845
   10.500000    1.472760    1.477579    1.387225   -0.000000    0.000000    0.040280
   10.600000    1.440068    1.422799    1.319887    0.000000    0.000000    0.086229
   10.700000    1.412109    1.364436    1.266298    0.000000    0.000000    0.086629
   10.800000    1.444021    1.242418    1.228959    0.000000    0.000000    0.104224
   10.900000    1.325562    1.154000    1.176077    0.000000    0.000000    0.073225
   11.000000    1.286223    1.101299    1.136348    0.000000    0.000000    0.069625
   11.100000    1.266675    1.059344    1.121448    0.000000    0.000000    0.076860
   11.200000    1.272894    1.037996    1.092055    0.000000    0.000000    0.085199
   11.300000    1.236556    0.962327    1.043037    0.000000    0.000000    0.097350
   11.400000    1.231866    0.971911    1.047504    0.000000    0.000000    0.099275
   11.500000    1.187187    0.960192    0.972353    0.000000    0.000000    0.080146
   12.000000    0.929461    0.863106    0.877589    0.000000    0.000000    0.048457
   12.500000    0.805503    0.756239    0.769830   -0.000000    0.000000    0.035588
   13.000000    0.707233    0.686189    0.683120   -0.000000    0.000000    0.024568
   13.500000    0.617823    0.549044    0.577024    0.000000    0.000000    0.038166
   14.000000    0.577883    0.500219    0.528887    0.000000    0.000000    0.027967
   14.500000    0.502071    0.456222    0.494589   -0.000000    0.000000   -0.002379
   15.000000    0.481680    0.454376    0.448322   -0.000000    0.000000    0.011750
   15.500000    0.403909    0.395701    0.397830   -0.000000    0.000000    0.005889
   16.000000    0.385789    0.406431    0.393253   -0.000000    0.000000    0.006096
   16.500000    0.407140    0.384379    0.394406    0.000000    0.000000    0.018274
   17.000000    0.375209    0.375684    0.370575   -0.000000    0.000000    0.003551
   17.500000    0.345543    0.320763    0.341792   -0.000000    0.000000   -0.000064
   18.000000    0.345895    0.331927    0.321317   -0.000000    0.000000    0.011059
   18.500000    0.314981    0.295120    0.294079    0.000000    0.000000    0.015542
   19.000000    0.306536    0.259532    0.283566    0.000000    0.000000    0.019263
   19.500000    0.267632    0.248505    0.244155    0.000000    0.000000    0.015364
   20.000000    0.248250    0.215828    0.224296    0.000000    0.000000    0.009480
   20.500000    0.276561    0.233660    0.242151   -0.000000    0.000000    0.005978
   21.000000    0.288218    0.245957    0.265595    0.000000    0.000000    0.022708
   21.500000    0.245985    0.231391    0.225918   -0.000000    0.000000    0.008804
   22.000000    0.209838    0.203989    0.203331   -0.000000    0.000000    0.002221
   22.500000    0.187409    0.187002    0.186377   -0.000000    0.000000   -0.003060
   23.000000    0.152949    0.164132    0.166402   -0.000000    0.000000    0.002851
```

Every transition under 30 eV was moved up by the 0.367 eV that brings the gap to HSE06's, with its dipole kept, and ε₁ was found again. That takes the mean static permittivity from 8.00 to 7.48, with principal values from 6.71 to 8.06.

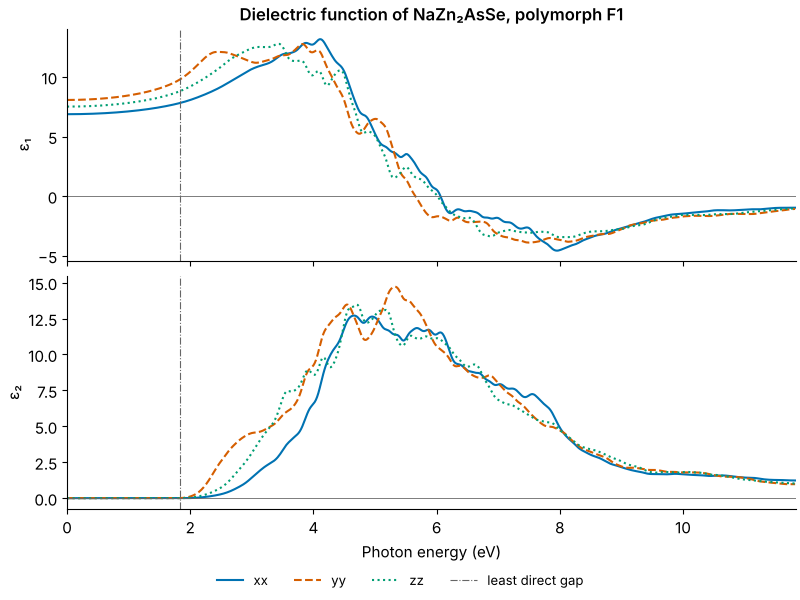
Ordering F1-1 (C2/m). The real (top) and imaginary (bottom) diagonal parts of the dielectric tensor from independent transitions in r²SCAN+rVV10, moved up by 0.37 eV to HSE06's gap, smoothed by 0.05 eV.

The table gives the tensor that results, in the axes above, each value as a mean over 0.02 eV. The complex index is n + ik = √ε, the absorption coefficient is α = 4πk/λ, and the reflectance face on is |(√ε − 1)/(√ε + 1)|². In the table n, k and α are those of the mean of the tensor's diagonal, and R is the mean over its three principal polarisations.

| Energy (eV) | ε₁ xx | ε₁ yy | ε₁ zz | ε₁ xz | ε₂ xx | ε₂ yy | ε₂ zz | ε₂ xz | n | k | α (1/µm) | R (%) |
| --- | --- | --- | --- | --- | --- | --- | --- | --- | --- | --- | --- | --- |
| 0.0 | 6.87 | 8.06 | 7.51 | -0.36 | 0.00 | 0.00 | 0.00 | 0.00 | 2.735 | 0.000 | 0.00 | 21.5 |
| 0.5 | 6.93 | 8.15 | 7.58 | -0.37 | 0.00 | 0.00 | 0.00 | 0.00 | 2.748 | 0.000 | 0.00 | 21.7 |
| 0.9 | 7.06 | 8.37 | 7.75 | -0.39 | 0.00 | 0.00 | 0.00 | 0.00 | 2.780 | 0.000 | 0.00 | 22.1 |
| 1.0 | 7.11 | 8.44 | 7.82 | -0.40 | 0.00 | 0.00 | 0.00 | 0.00 | 2.791 | 0.000 | 0.00 | 22.3 |
| 1.1 | 7.16 | 8.53 | 7.89 | -0.41 | 0.00 | 0.00 | 0.00 | 0.00 | 2.803 | 0.000 | 0.00 | 22.4 |
| 1.2 | 7.22 | 8.63 | 7.97 | -0.42 | 0.00 | 0.00 | 0.00 | 0.00 | 2.818 | 0.000 | 0.00 | 22.6 |
| 1.3 | 7.29 | 8.75 | 8.06 | -0.43 | 0.00 | 0.00 | 0.00 | 0.00 | 2.834 | 0.000 | 0.00 | 22.8 |
| 1.4 | 7.36 | 8.88 | 8.16 | -0.45 | 0.00 | 0.00 | 0.00 | 0.00 | 2.852 | 0.000 | 0.00 | 23.1 |
| 1.5 | 7.45 | 9.03 | 8.28 | -0.47 | 0.00 | 0.00 | 0.00 | 0.00 | 2.873 | 0.000 | 0.00 | 23.3 |
| 1.6 | 7.54 | 9.21 | 8.41 | -0.49 | 0.00 | 0.00 | 0.00 | 0.00 | 2.896 | 0.000 | 0.00 | 23.6 |
| 1.7 | 7.65 | 9.42 | 8.56 | -0.51 | 0.00 | 0.00 | 0.00 | 0.00 | 2.923 | 0.000 | 0.00 | 23.9 |
| 1.8 | 7.76 | 9.68 | 8.73 | -0.54 | 0.00 | 0.00 | 0.00 | 0.00 | 2.954 | 0.000 | 0.00 | 24.3 |
| 1.9 | 7.90 | 10.01 | 8.94 | -0.58 | 0.00 | 0.02 | 0.00 | 0.00 | 2.992 | 0.001 | 0.02 | 24.8 |
| 2.0 | 8.06 | 10.42 | 9.19 | -0.63 | 0.01 | 0.10 | 0.03 | -0.01 | 3.037 | 0.008 | 0.15 | 25.3 |
| 2.1 | 8.24 | 10.90 | 9.47 | -0.69 | 0.02 | 0.29 | 0.09 | -0.03 | 3.089 | 0.022 | 0.46 | 26.0 |
| 2.2 | 8.44 | 11.43 | 9.78 | -0.75 | 0.06 | 0.64 | 0.18 | -0.07 | 3.144 | 0.047 | 1.05 | 26.6 |
| 2.3 | 8.66 | 11.87 | 10.11 | -0.82 | 0.11 | 1.22 | 0.32 | -0.12 | 3.197 | 0.086 | 2.01 | 27.3 |
| 2.4 | 8.90 | 12.12 | 10.47 | -0.89 | 0.18 | 1.95 | 0.50 | -0.19 | 3.242 | 0.135 | 3.30 | 27.9 |
| 2.5 | 9.16 | 12.07 | 10.84 | -0.95 | 0.27 | 2.58 | 0.73 | -0.27 | 3.275 | 0.182 | 4.61 | 28.3 |
| 2.6 | 9.46 | 12.06 | 11.28 | -1.03 | 0.40 | 3.17 | 1.06 | -0.39 | 3.315 | 0.233 | 6.13 | 28.9 |
| 2.7 | 9.76 | 11.85 | 11.66 | -1.07 | 0.58 | 3.65 | 1.52 | -0.56 | 3.343 | 0.286 | 7.84 | 29.4 |
| 2.8 | 10.05 | 11.66 | 11.91 | -1.04 | 0.80 | 4.06 | 2.02 | -0.73 | 3.365 | 0.341 | 9.66 | 29.8 |
| 2.9 | 10.38 | 11.44 | 12.18 | -1.01 | 1.05 | 4.35 | 2.52 | -0.89 | 3.389 | 0.390 | 11.46 | 30.3 |
| 3.0 | 10.67 | 11.23 | 12.42 | -0.96 | 1.43 | 4.58 | 3.14 | -1.09 | 3.411 | 0.447 | 13.58 | 30.7 |
| 3.1 | 10.87 | 11.18 | 12.53 | -0.81 | 1.81 | 4.56 | 3.83 | -1.31 | 3.431 | 0.495 | 15.56 | 31.0 |
| 3.2 | 11.03 | 11.32 | 12.50 | -0.57 | 2.16 | 4.71 | 4.45 | -1.46 | 3.451 | 0.547 | 17.73 | 31.5 |
| 3.3 | 11.19 | 11.43 | 12.49 | -0.30 | 2.43 | 4.97 | 4.97 | -1.56 | 3.472 | 0.594 | 19.86 | 31.9 |
| 3.4 | 11.56 | 11.69 | 12.84 | 0.13 | 2.70 | 5.20 | 5.49 | -1.56 | 3.526 | 0.633 | 21.82 | 32.6 |
| 3.5 | 11.96 | 11.82 | 12.76 | 0.39 | 3.29 | 5.77 | 6.84 | -1.14 | 3.568 | 0.742 | 26.34 | 33.5 |
| 3.6 | 11.90 | 11.80 | 11.23 | -0.11 | 3.89 | 6.08 | 7.39 | -0.88 | 3.510 | 0.824 | 30.08 | 33.4 |
| 3.7 | 12.11 | 12.26 | 11.34 | -0.14 | 4.35 | 6.52 | 7.58 | -1.04 | 3.557 | 0.865 | 32.42 | 34.0 |
| 3.8 | 12.71 | 12.91 | 11.54 | -0.31 | 4.63 | 7.27 | 7.81 | -1.55 | 3.633 | 0.904 | 34.81 | 34.9 |
| 3.9 | 13.02 | 12.43 | 10.68 | 0.61 | 5.96 | 9.05 | 9.21 | -1.92 | 3.643 | 1.108 | 43.79 | 36.4 |
| 4.0 | 12.55 | 12.03 | 10.00 | 1.52 | 6.48 | 9.03 | 8.32 | -1.48 | 3.573 | 1.112 | 45.09 | 35.8 |
| 4.1 | 13.41 | 12.48 | 10.99 | 1.55 | 7.44 | 10.41 | 9.00 | -0.47 | 3.708 | 1.207 | 50.14 | 37.4 |
| 4.2 | 12.69 | 10.90 | 8.68 | 0.91 | 9.24 | 11.73 | 9.51 | -0.01 | 3.574 | 1.421 | 60.49 | 37.8 |
| 4.3 | 11.84 | 10.10 | 10.03 | 0.86 | 10.16 | 12.30 | 8.87 | -0.05 | 3.576 | 1.460 | 63.64 | 38.0 |
| 4.4 | 11.07 | 8.90 | 10.43 | 0.52 | 10.57 | 12.66 | 9.96 | 0.41 | 3.545 | 1.560 | 69.58 | 38.7 |
| 4.5 | 10.72 | 8.24 | 10.55 | -0.35 | 11.85 | 13.46 | 12.51 | 0.07 | 3.593 | 1.754 | 80.01 | 40.7 |
| 4.6 | 9.00 | 5.97 | 7.89 | -0.34 | 12.59 | 13.44 | 13.41 | -0.78 | 3.377 | 1.946 | 90.73 | 41.2 |
| 4.7 | 7.69 | 5.40 | 7.23 | -0.01 | 12.72 | 12.28 | 13.71 | -0.76 | 3.267 | 1.975 | 94.06 | 40.9 |
| 4.8 | 6.72 | 5.35 | 4.84 | -0.03 | 11.80 | 10.83 | 12.00 | -0.84 | 3.039 | 1.899 | 92.37 | 39.0 |
| 4.9 | 6.48 | 6.29 | 5.48 | 0.57 | 12.65 | 11.17 | 12.32 | -1.25 | 3.129 | 1.925 | 95.61 | 39.7 |
| 5.0 | 5.22 | 6.62 | 5.26 | 1.11 | 12.52 | 11.73 | 12.60 | -0.55 | 3.102 | 1.980 | 100.33 | 40.3 |
| 5.1 | 4.06 | 6.03 | 3.70 | 0.55 | 12.00 | 12.96 | 13.07 | -0.94 | 3.007 | 2.108 | 108.98 | 41.4 |
| 5.2 | 4.23 | 5.83 | 2.99 | 1.20 | 11.90 | 14.39 | 13.68 | -0.68 | 3.030 | 2.199 | 115.88 | 42.6 |
| 5.3 | 3.69 | 3.91 | 1.30 | 0.77 | 11.18 | 14.75 | 11.58 | -0.26 | 2.812 | 2.223 | 119.42 | 42.3 |
| 5.4 | 3.12 | 1.96 | 1.85 | 0.97 | 11.60 | 14.64 | 10.89 | -0.24 | 2.729 | 2.268 | 124.12 | 42.6 |
| 5.5 | 4.16 | 1.77 | 3.00 | 0.95 | 10.96 | 13.60 | 10.69 | 0.28 | 2.747 | 2.139 | 119.21 | 41.0 |
| 5.6 | 3.06 | 0.27 | 1.67 | 0.54 | 11.42 | 13.44 | 11.23 | -0.16 | 2.628 | 2.289 | 129.92 | 42.9 |
| 5.7 | 2.20 | -0.35 | 1.39 | 0.48 | 11.91 | 13.03 | 10.90 | -0.26 | 2.557 | 2.336 | 134.95 | 43.5 |
| 5.8 | 1.77 | -1.30 | 1.24 | 0.70 | 11.40 | 12.31 | 11.33 | -0.13 | 2.476 | 2.359 | 138.65 | 44.0 |
| 5.9 | 0.72 | -1.87 | 0.45 | 0.52 | 11.93 | 11.45 | 11.00 | -0.12 | 2.370 | 2.418 | 144.61 | 45.1 |
| 6.0 | 0.78 | -1.60 | 0.10 | 0.82 | 11.22 | 10.51 | 11.21 | -0.42 | 2.317 | 2.369 | 144.04 | 44.4 |
| 6.1 | -0.59 | -1.76 | -0.73 | 0.96 | 11.60 | 10.17 | 10.83 | -0.04 | 2.224 | 2.444 | 151.08 | 45.8 |
| 6.2 | -1.53 | -2.05 | -1.14 | 1.01 | 10.48 | 9.90 | 10.75 | 0.05 | 2.112 | 2.457 | 154.39 | 46.4 |
| 6.3 | -1.06 | -1.81 | -1.55 | 1.06 | 9.23 | 8.96 | 9.81 | 0.21 | 1.997 | 2.337 | 149.22 | 44.9 |
| 6.4 | -1.17 | -1.97 | -1.99 | 0.93 | 9.30 | 9.30 | 9.56 | 0.53 | 1.979 | 2.372 | 153.86 | 45.6 |
| 6.5 | -1.26 | -2.21 | -1.69 | 0.69 | 8.64 | 8.83 | 9.05 | 0.45 | 1.909 | 2.316 | 152.56 | 44.9 |
| 6.6 | -1.42 | -2.17 | -1.95 | 0.72 | 8.79 | 8.56 | 9.36 | 0.73 | 1.903 | 2.338 | 156.42 | 45.4 |
| 6.7 | -1.39 | -2.07 | -2.96 | 0.40 | 9.03 | 8.39 | 9.15 | 0.58 | 1.867 | 2.372 | 161.06 | 46.1 |
| 6.8 | -1.68 | -2.10 | -3.11 | 0.46 | 8.07 | 8.41 | 8.01 | 0.55 | 1.759 | 2.321 | 159.97 | 46.0 |
| 6.9 | -2.02 | -2.86 | -3.47 | 0.40 | 8.00 | 8.58 | 7.28 | 0.64 | 1.680 | 2.368 | 165.60 | 47.7 |
| 7.0 | -1.62 | -3.17 | -2.97 | 0.41 | 8.08 | 8.03 | 6.86 | 0.65 | 1.657 | 2.309 | 163.84 | 46.8 |
| 7.1 | -2.26 | -3.48 | -2.94 | 0.28 | 7.76 | 7.51 | 6.62 | 0.90 | 1.574 | 2.318 | 166.77 | 47.8 |
| 7.2 | -2.05 | -3.42 | -2.74 | 0.10 | 7.60 | 7.23 | 6.59 | 0.82 | 1.567 | 2.279 | 166.30 | 47.0 |
| 7.3 | -2.62 | -3.70 | -2.93 | -0.25 | 7.59 | 6.70 | 6.26 | 0.88 | 1.488 | 2.302 | 170.31 | 48.3 |
| 7.4 | -2.78 | -3.77 | -3.08 | -0.30 | 6.97 | 6.56 | 6.02 | 0.68 | 1.424 | 2.288 | 171.61 | 48.7 |
| 7.5 | -2.51 | -3.89 | -3.05 | -0.34 | 7.11 | 5.94 | 5.77 | 0.44 | 1.391 | 2.255 | 171.39 | 48.7 |
| 7.6 | -3.36 | -3.84 | -3.06 | -0.31 | 7.19 | 5.56 | 5.43 | 0.48 | 1.330 | 2.277 | 175.43 | 50.0 |
| 7.7 | -3.75 | -3.75 | -2.97 | -0.52 | 6.75 | 5.18 | 5.42 | 0.49 | 1.277 | 2.263 | 176.63 | 50.4 |
| 7.8 | -3.93 | -3.50 | -2.96 | -0.65 | 6.38 | 4.95 | 5.22 | 0.23 | 1.235 | 2.233 | 176.55 | 50.4 |
| 7.9 | -4.59 | -3.60 | -3.34 | -0.61 | 5.76 | 4.98 | 5.22 | -0.05 | 1.166 | 2.281 | 182.65 | 52.7 |
| 8.0 | -4.57 | -3.65 | -3.47 | -0.38 | 4.84 | 4.73 | 4.67 | -0.20 | 1.059 | 2.240 | 181.66 | 54.2 |
| 8.1 | -4.32 | -3.84 | -3.46 | -0.22 | 4.32 | 4.52 | 4.42 | -0.18 | 1.001 | 2.208 | 181.31 | 54.9 |
| 8.2 | -4.07 | -3.76 | -3.42 | -0.17 | 3.93 | 3.97 | 4.09 | -0.15 | 0.930 | 2.149 | 178.57 | 55.4 |
| 8.3 | -3.95 | -3.71 | -3.32 | -0.12 | 3.46 | 3.60 | 3.66 | -0.17 | 0.854 | 2.095 | 176.22 | 56.4 |
| 8.4 | -3.64 | -3.47 | -3.08 | -0.08 | 3.29 | 3.37 | 3.53 | -0.19 | 0.839 | 2.025 | 172.42 | 55.2 |
| 8.5 | -3.46 | -3.39 | -2.97 | 0.00 | 3.02 | 3.25 | 3.39 | -0.13 | 0.812 | 1.983 | 170.86 | 55.0 |
| 8.6 | -3.26 | -3.24 | -2.97 | 0.06 | 2.86 | 3.05 | 3.31 | -0.11 | 0.790 | 1.945 | 169.50 | 54.8 |
| 8.7 | -3.20 | -3.16 | -2.93 | 0.05 | 2.65 | 2.90 | 3.12 | 0.01 | 0.755 | 1.914 | 168.81 | 55.3 |
| 8.8 | -3.05 | -3.22 | -2.90 | -0.04 | 2.41 | 2.70 | 2.90 | 0.04 | 0.708 | 1.886 | 168.24 | 56.4 |
| 8.9 | -2.82 | -2.97 | -2.77 | -0.08 | 2.31 | 2.37 | 2.73 | 0.04 | 0.679 | 1.821 | 164.22 | 55.8 |
| 9.0 | -2.70 | -2.79 | -2.79 | -0.13 | 2.13 | 2.20 | 2.57 | -0.03 | 0.646 | 1.782 | 162.51 | 56.2 |
| 9.1 | -2.55 | -2.51 | -2.63 | -0.13 | 2.02 | 2.09 | 2.36 | -0.11 | 0.627 | 1.719 | 158.59 | 55.3 |
| 9.2 | -2.38 | -2.37 | -2.47 | -0.03 | 1.92 | 2.14 | 2.25 | -0.17 | 0.627 | 1.674 | 156.08 | 54.1 |
| 9.3 | -2.21 | -2.30 | -2.44 | -0.02 | 1.85 | 2.07 | 2.13 | -0.14 | 0.614 | 1.642 | 154.73 | 53.7 |
| 9.4 | -2.10 | -2.20 | -2.34 | 0.02 | 1.71 | 1.98 | 1.90 | -0.15 | 0.583 | 1.597 | 152.17 | 54.0 |
| 9.5 | -1.89 | -2.05 | -2.09 | 0.04 | 1.68 | 1.95 | 1.79 | -0.10 | 0.588 | 1.535 | 147.79 | 51.8 |
| 9.6 | -1.77 | -2.03 | -1.88 | 0.00 | 1.70 | 1.96 | 1.78 | -0.07 | 0.604 | 1.502 | 146.16 | 50.0 |
| 9.7 | -1.67 | -1.96 | -1.79 | 0.01 | 1.66 | 1.84 | 1.83 | -0.13 | 0.603 | 1.473 | 144.78 | 49.2 |
| 9.8 | -1.55 | -1.82 | -1.73 | 0.04 | 1.67 | 1.82 | 1.80 | -0.13 | 0.612 | 1.440 | 143.04 | 47.6 |
| 9.9 | -1.52 | -1.80 | -1.66 | 0.07 | 1.71 | 1.82 | 1.78 | -0.12 | 0.619 | 1.430 | 143.49 | 46.9 |
| 10.0 | -1.46 | -1.69 | -1.54 | 0.07 | 1.65 | 1.78 | 1.81 | -0.12 | 0.625 | 1.398 | 141.70 | 45.6 |
| 10.1 | -1.43 | -1.67 | -1.60 | 0.09 | 1.62 | 1.80 | 1.82 | -0.12 | 0.624 | 1.399 | 143.26 | 45.7 |
| 10.2 | -1.37 | -1.64 | -1.55 | 0.10 | 1.62 | 1.80 | 1.79 | -0.11 | 0.627 | 1.383 | 142.96 | 45.0 |
| 10.3 | -1.32 | -1.66 | -1.59 | 0.13 | 1.60 | 1.78 | 1.79 | -0.13 | 0.623 | 1.382 | 144.24 | 45.1 |
| 10.4 | -1.27 | -1.67 | -1.58 | 0.17 | 1.54 | 1.71 | 1.67 | -0.09 | 0.600 | 1.367 | 144.08 | 45.6 |
| 10.5 | -1.18 | -1.65 | -1.51 | 0.18 | 1.54 | 1.60 | 1.62 | -0.04 | 0.591 | 1.341 | 142.72 | 45.2 |
| 10.6 | -1.19 | -1.60 | -1.53 | 0.15 | 1.55 | 1.51 | 1.58 | -0.02 | 0.581 | 1.334 | 143.29 | 45.6 |
| 10.7 | -1.21 | -1.52 | -1.52 | 0.16 | 1.58 | 1.49 | 1.53 | -0.04 | 0.579 | 1.324 | 143.54 | 45.3 |
| 10.8 | -1.20 | -1.49 | -1.50 | 0.20 | 1.53 | 1.50 | 1.44 | -0.01 | 0.568 | 1.311 | 143.52 | 45.5 |
| 10.9 | -1.16 | -1.49 | -1.45 | 0.20 | 1.47 | 1.47 | 1.35 | 0.06 | 0.553 | 1.294 | 142.93 | 45.9 |
| 11.0 | -1.13 | -1.49 | -1.39 | 0.14 | 1.43 | 1.41 | 1.29 | 0.09 | 0.540 | 1.277 | 142.34 | 46.1 |
| 11.1 | -1.10 | -1.51 | -1.32 | 0.13 | 1.42 | 1.34 | 1.26 | 0.10 | 0.531 | 1.262 | 141.95 | 46.1 |
| 11.2 | -1.13 | -1.47 | -1.28 | 0.08 | 1.39 | 1.20 | 1.22 | 0.08 | 0.510 | 1.246 | 141.43 | 46.9 |
| 11.3 | -1.08 | -1.38 | -1.24 | 0.08 | 1.31 | 1.14 | 1.15 | 0.07 | 0.494 | 1.216 | 139.24 | 46.9 |
| 11.4 | -1.04 | -1.32 | -1.17 | 0.09 | 1.27 | 1.09 | 1.13 | 0.07 | 0.489 | 1.190 | 137.44 | 46.3 |
| 11.5 | -0.99 | -1.26 | -1.15 | 0.08 | 1.26 | 1.04 | 1.10 | 0.08 | 0.484 | 1.169 | 136.23 | 45.9 |
| 11.6 | -0.98 | -1.22 | -1.10 | 0.08 | 1.27 | 1.01 | 1.07 | 0.09 | 0.484 | 1.155 | 135.84 | 45.6 |
| 11.7 | -0.96 | -1.12 | -1.05 | 0.06 | 1.24 | 0.97 | 1.04 | 0.10 | 0.479 | 1.129 | 133.89 | 45.0 |
| 11.8 | -0.97 | -1.07 | -1.05 | 0.03 | 1.24 | 0.97 | 1.03 | 0.09 | 0.481 | 1.123 | 134.34 | 44.6 |
| 12.0 | -0.99 | -1.02 | -0.95 | 0.02 | 1.13 | 0.94 | 0.96 | 0.08 | 0.461 | 1.096 | 133.31 | 44.9 |
| 12.5 | -0.80 | -0.84 | -0.81 | 0.02 | 0.88 | 0.81 | 0.83 | 0.05 | 0.421 | 0.996 | 126.18 | 44.2 |
| 13.0 | -0.67 | -0.72 | -0.69 | 0.00 | 0.76 | 0.74 | 0.74 | 0.02 | 0.403 | 0.925 | 121.88 | 42.9 |
| 13.5 | -0.50 | -0.60 | -0.55 | 0.01 | 0.68 | 0.64 | 0.65 | 0.02 | 0.391 | 0.840 | 114.96 | 40.8 |
| 14.0 | -0.39 | -0.46 | -0.41 | 0.01 | 0.60 | 0.53 | 0.55 | 0.04 | 0.374 | 0.749 | 106.34 | 39.0 |
| 14.5 | -0.30 | -0.33 | -0.28 | -0.01 | 0.57 | 0.47 | 0.53 | 0.03 | 0.390 | 0.674 | 99.02 | 34.8 |
| 15.0 | -0.20 | -0.21 | -0.21 | 0.00 | 0.49 | 0.46 | 0.49 | -0.01 | 0.399 | 0.605 | 92.01 | 31.3 |
| 15.5 | -0.14 | -0.14 | -0.12 | 0.01 | 0.46 | 0.44 | 0.44 | 0.01 | 0.408 | 0.547 | 85.98 | 28.5 |
| 16.0 | -0.04 | -0.04 | -0.05 | 0.00 | 0.39 | 0.40 | 0.38 | 0.00 | 0.416 | 0.468 | 75.85 | 25.1 |
| 16.5 | 0.07 | 0.01 | 0.05 | 0.01 | 0.40 | 0.41 | 0.40 | 0.00 | 0.474 | 0.425 | 71.03 | 19.4 |
| 17.0 | 0.08 | 0.05 | 0.07 | 0.00 | 0.39 | 0.39 | 0.38 | 0.01 | 0.481 | 0.402 | 69.30 | 18.3 |
| 17.5 | 0.13 | 0.07 | 0.11 | 0.01 | 0.37 | 0.36 | 0.37 | 0.01 | 0.492 | 0.374 | 66.32 | 16.9 |
| 18.0 | 0.18 | 0.14 | 0.15 | 0.01 | 0.35 | 0.32 | 0.33 | 0.00 | 0.513 | 0.325 | 59.36 | 14.3 |
| 18.5 | 0.21 | 0.17 | 0.19 | 0.02 | 0.35 | 0.33 | 0.32 | 0.01 | 0.533 | 0.311 | 58.35 | 12.9 |
| 19.0 | 0.25 | 0.20 | 0.22 | 0.01 | 0.31 | 0.29 | 0.29 | 0.01 | 0.546 | 0.271 | 52.28 | 11.4 |
| 19.5 | 0.26 | 0.25 | 0.25 | 0.01 | 0.29 | 0.26 | 0.26 | 0.02 | 0.559 | 0.242 | 47.88 | 10.2 |
| 20.0 | 0.30 | 0.27 | 0.30 | 0.00 | 0.26 | 0.23 | 0.24 | 0.01 | 0.579 | 0.210 | 42.51 | 8.8 |
| 20.5 | 0.36 | 0.33 | 0.35 | 0.00 | 0.24 | 0.21 | 0.23 | 0.01 | 0.618 | 0.185 | 38.40 | 6.8 |
| 21.0 | 0.39 | 0.38 | 0.40 | 0.01 | 0.28 | 0.24 | 0.25 | 0.01 | 0.654 | 0.199 | 42.33 | 5.7 |
| 21.5 | 0.36 | 0.37 | 0.36 | -0.01 | 0.27 | 0.24 | 0.25 | 0.02 | 0.637 | 0.202 | 43.96 | 6.4 |
| 22.0 | 0.38 | 0.37 | 0.38 | -0.01 | 0.24 | 0.22 | 0.22 | 0.01 | 0.639 | 0.178 | 39.59 | 5.9 |
| 22.5 | 0.39 | 0.40 | 0.41 | -0.01 | 0.21 | 0.20 | 0.20 | 0.00 | 0.651 | 0.156 | 35.49 | 5.3 |
| 23.0 | 0.41 | 0.41 | 0.43 | 0.00 | 0.18 | 0.18 | 0.18 | 0.00 | 0.659 | 0.138 | 32.19 | 4.9 |
| 23.5 | 0.45 | 0.44 | 0.45 | -0.01 | 0.15 | 0.16 | 0.16 | 0.00 | 0.677 | 0.116 | 27.58 | 4.2 |

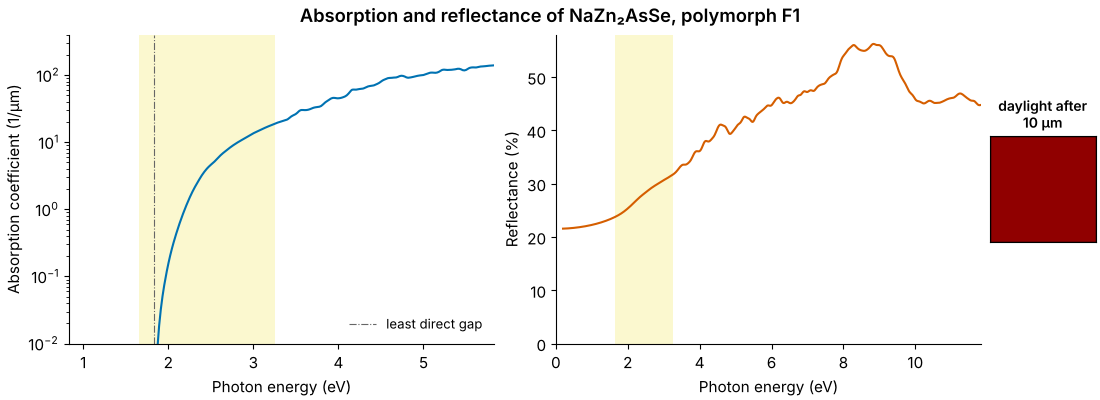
Ordering F1-1 (C2/m). The absorption coefficient of the mean permittivity (left), and the reflectance face on as a mean over polarisations, smoothed by 0.05 eV (middle), moved up by 0.37 eV to HSE06's gap. Yellow marks the visible range. The square is the colour of daylight after 10 µm of the crystal, with no loss to reflection.

Daylight that has passed 10 µm of the crystal has the CIELAB coordinates L* 25, a* 65, b* 43, which is dark red. With no shift it has L* 0, a* 0, b* 0, which is black. Daylight and the eye are the CIE's standards, D65 and the observer of 1931.

These are the most prominent peaks of the mean ε₂ between bands below 12 eV, after smoothing by 0.1 eV. The shares are those of the transitions within 0.25 eV of each, by the shells on which they start and end.

| Energy (eV) | ε₂ | Largest shares |
| --- | --- | --- |
| 4.62 | 12.76 | As p → Zn s 16% and Se p → Zn s 9% |

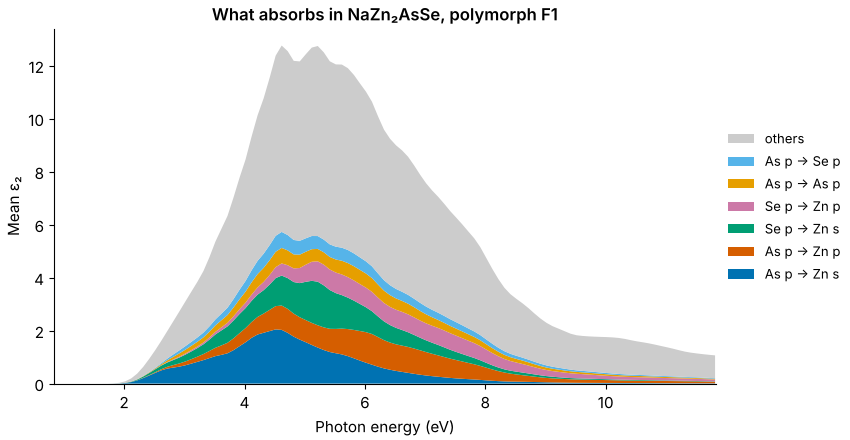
Ordering F1-1 (C2/m). The mean ε₂, moved up by 0.37 eV to HSE06's gap, smoothed by 0.1 eV and split by the shells on which its transitions start and end. The shares are those at the coarser mesh's points, by the states' weights in the atoms' spheres.

#### Energy loss and films

A fast electron loses energy in proportion to −Im(1/ε), which peaks at a plasmon, where ε₁ passes through zero. A peak at which ε₁ stays far from zero comes from transitions between bands, and the main plasmon can lie above the range shown. Local fields, which are left out, move such peaks, and transitions above 30 eV count here only by their static part.

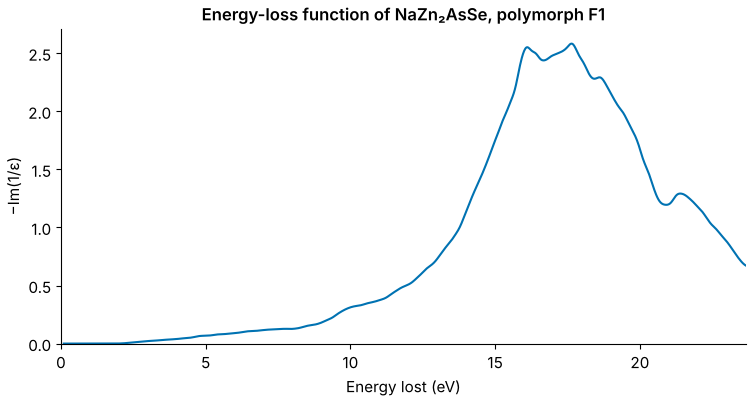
Ordering F1-1 (C2/m). The loss function of the mean permittivity, as fast electrons would see it at small angles, moved up by 0.37 eV to HSE06's gap, smoothed by 0.1 eV.

| Peak (eV) | −Im(1/ε) | ε₁ there | ε₂ there |
| --- | --- | --- | --- |
| 17.64 | 2.58 | 0.11 | 0.35 |

A free-standing film of thickness d passes the share |(1 − r²) e^(iδ) / (1 − r² e^(2iδ))|² of the light, with r = (√ε − 1)/(√ε + 1) and δ = 2π √ε d/λ. The table gives it in %, for the mean permittivity.

| Wavelength (nm) | 50 nm | 200 nm | 1000 nm |
| --- | --- | --- | --- |
| 193 | 0.0 | 0.0 | 0.0 |
| 248 | 0.3 | 0.0 | 0.0 |
| 355 | 15.1 | 0.3 | 0.0 |
| 405 | 28.5 | 2.5 | 0.0 |
| 486 | 32.4 | 17.1 | 0.3 |
| 589 | 34.0 | 73.5 | 25.0 |
| 656 | 36.7 | 66.6 | 81.5 |
| 1064 | 54.9 | 95.4 | 51.9 |
| 1550 | 70.9 | 53.1 | 42.1 |
| 2500 | 86.0 | 42.2 | 67.4 |

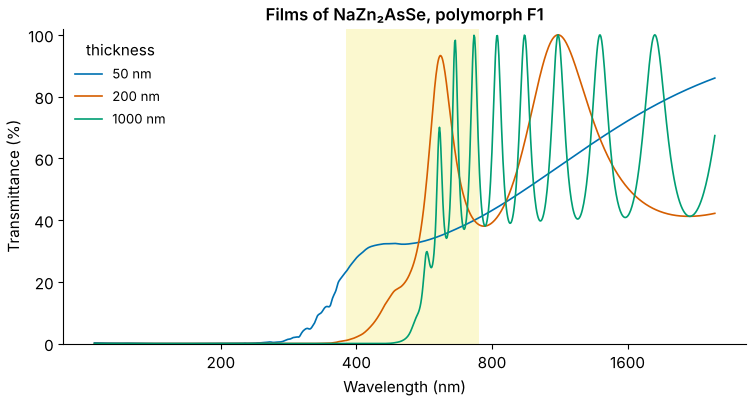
Ordering F1-1 (C2/m). The transmittance of free-standing films of fine grains, with their interference fringes, moved up by 0.37 eV to HSE06's gap. Yellow marks the visible range.

#### Refractive index

Under the gap the principal indices are the roots of the tensor's eigenvalues, and the birefringence is the greatest less the least. The lattice's part, which lowers the index in the infrared, is left out.

| Wavelength (nm) | Least | Middle | Greatest | Mean | Birefringence |
| --- | --- | --- | --- | --- | --- |
| 1064 | 2.648 | 2.851 | 2.932 | 2.810 | 0.284 |
| 1550 | 2.616 | 2.806 | 2.881 | 2.768 | 0.265 |
| 2500 | 2.600 | 2.783 | 2.855 | 2.746 | 0.255 |
| 5000 | 2.592 | 2.773 | 2.843 | 2.736 | 0.251 |

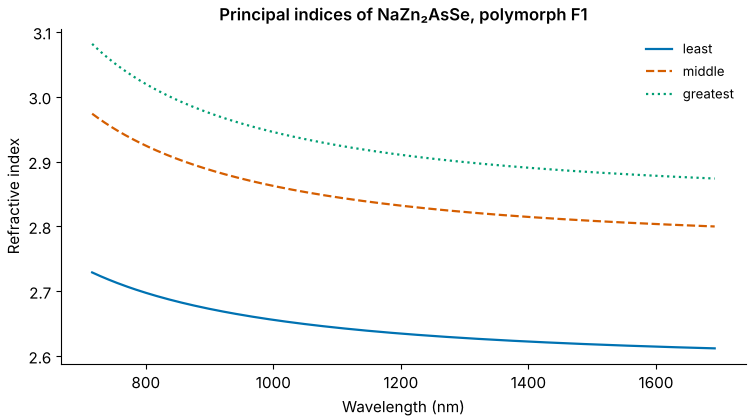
Ordering F1-1 (C2/m). The three principal refractive indices where the crystal doesn't absorb by direct transitions, moved up by 0.37 eV to HSE06's gap. The lattice's part is left out.

Up to 1.37 eV the mean permittivity fits Sellmeier's form n² = 3.6027 + 3.8779 λ²/(λ² − 0.11303), with λ in µm, and misses by 1.4e-04 as a root mean square. From it come the group index, n − λ dn/dλ, and the dispersion of the group velocity, λ³/(2πc²) d²n/dλ². The lattice's part, which turns the dispersion negative in the infrared, is left out.

| Wavelength (nm) | Index | Group index | Dispersion (fs²/mm) |
| --- | --- | --- | --- |
| 1064 | 2.813 | 2.982 | 1083 |
| 1550 | 2.770 | 2.842 | 631 |
| 2500 | 2.748 | 2.775 | 359 |

#### Excitons

The gap is indirect, so this is the exciton between the two band edges, and not the one that light makes directly. The band structure's run gave the edges' curvatures along x, y and z, as inverse masses in units of the free electron's: 0.430, 5.207, 0.073 for holes and 4.126, 8.026, 7.223 for electrons. Their means are 1.903 and 6.458, so the reduced mass is μ = 1/(1.903 + 6.458) = 0.120. With the electronic permittivity ε = 7.48, the hydrogen model binds an exciton by 13.606 eV × μ/ε² = 29 meV, at a radius of 0.529 Å × ε/μ = 33.1 Å. The model leaves out the masses' anisotropy, and the lattice's own screening, which would lower the binding. kT at 300 K is 25.9 meV.

#### As a solar absorber

A film of thickness d with a mirror behind it absorbs the share 1 − exp(−2αd) of each energy in the standard spectrum AM1.5G (ASTM G173, 1000 W/m²), which gives its short-circuit current J. Its dark current is taken as the emission of a perfect absorber with its gap of 1.8183 eV, without spin–orbit coupling, at 300 K: J₀ = 2πq (kT)³ (x² + 2x + 2) exp(−x)/(h³c²) = 3.96e-25 mA/cm², with q the electron's charge and x the gap over kT. So a weak edge lowers the current, and isn't allowed to raise the open-circuit voltage, V = kT ln(J/J₀ + 1)/q. The efficiency is the greatest power on the diode's curve, J × V × the fill factor, over the sunlight's. All the sunlight above the gap would give 19.2 mA/cm² and 26.8%, which is Shockley and Queisser's limit. Defects, reflection and transport are left out.

| Thickness (nm) | J (mA/cm²) | Share of the light above the gap (%) | V (V) | Fill factor | Efficiency (%) |
| --- | --- | --- | --- | --- | --- |
| 50 | 5.15 | 27 | 1.495 | 0.914 | 7.0 |
| 100 | 7.33 | 38 | 1.504 | 0.914 | 10.1 |
| 200 | 9.42 | 49 | 1.511 | 0.914 | 13.0 |
| 500 | 11.73 | 61 | 1.516 | 0.915 | 16.3 |
| 1000 | 13.16 | 69 | 1.519 | 0.915 | 18.3 |
| 2000 | 14.40 | 75 | 1.522 | 0.915 | 20.0 |
| 5000 | 15.73 | 82 | 1.524 | 0.915 | 21.9 |

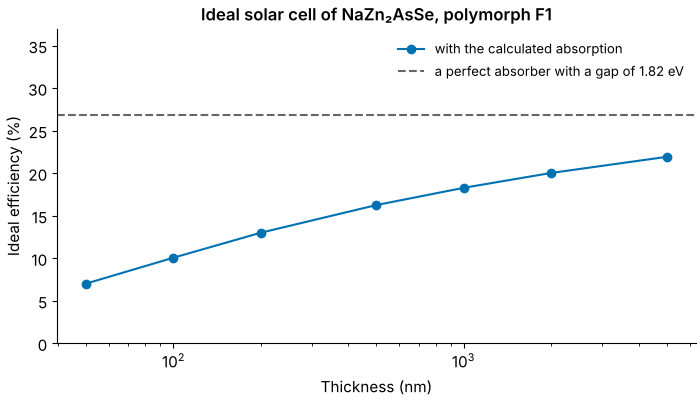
Ordering F1-1 (C2/m). An ideal solar cell's efficiency against the film's thickness, with two passes of the light and a perfect absorber's dark current.

#### Error bars

Each value was found again from the coarser mesh's spectrum, and with the gap raised by its own error bar. Its error bar is the root of the sum of the two changes' squares. That covers the sampling of the Brillouin zone alone. The last column has each value with r²SCAN+rVV10's own gap, and so shows how much it hangs on the functional. Neither covers excitons, local fields or the lattice's motion.

|  | Finer mesh | Coarser mesh | Gap raised by its error bar | ± | With no shift |
| --- | --- | --- | --- | --- | --- |
| Mean electronic permittivity after the shift | 7.480 | 7.601 | 7.434 | 0.129 | 7.995 |
| Least principal permittivity | 6.707 | 6.737 | 6.669 | 0.048 | 7.119 |
| Greatest principal permittivity | 8.064 | 8.327 | 8.010 | 0.269 | 8.656 |
| Mean index at 1550 nm | 2.7676 | 2.7897 | 2.7582 | 0.0240 | 2.8707 |
| Birefringence at 1550 nm without local fields | 0.2645 | 0.3059 | 0.2618 | 0.0415 | 0.2961 |
| Energy at which absorption first reaches 1 per µm (eV) | 2.193 | 2.210 | 2.228 | 0.038 | 1.853 |
| Absorption 0.5 eV above the least direct gap (1/µm) | 2.37 | 2.18 | 2.41 | 0.19 | 1.97 |
| Absorption 1 eV above the least direct gap (1/µm) | 10.23 | 9.63 | 10.37 | 0.61 | 8.82 |
| Ideal solar efficiency of a 500 nm film (%) | 16.26 | 15.96 | 15.74 | 0.60 | 20.65 |
| Ideal solar efficiency of a 2 µm film (%) | 20.04 | 19.79 | 19.43 | 0.66 | 25.04 |
| Solar limit of a perfect absorber with the same gap (%) | 26.80 | 26.80 | 25.97 | 0.83 | 32.74 |
| Reflectance at 589 nm (%) | 25.99 | 26.28 | 25.71 | 0.40 | 28.61 |

The error bar of HSE06's gaps is the 0.0367 eV between its two meshes, and covers the mesh alone.

### Means over the orderings

The weights are scaled to add to one: 0.704, 0.159 and 0.137. The spread is the weighted standard deviation, and the error bar is the weighted mean of the orderings' own.

|  | S4 (P-3m1) | S2 (P3m1) | F1-1 (C2/m) | Weighted mean | Spread |
| --- | --- | --- | --- | --- | --- |
| Gap in r²SCAN+rVV10 (eV) | 0.87 | 0.84 | 1.45 | 0.94 | 0.20 |
| Least direct gap in r²SCAN+rVV10 (eV) | 0.87 | 0.84 | 1.46 | 0.94 | 0.21 |
| Gap in HSE06 (eV) | 1.25 | 1.24 | 1.82 | 1.32 ± 0.03 | 0.20 |
| Least direct gap after the shift (eV) | 1.25 | 1.24 | 1.83 | 1.33 ± 0.03 | 0.20 |
| Change of the gap by spin–orbit coupling (eV) | -0.09 | -0.09 | -0.04 | -0.08 | 0.02 |
| Gap in HSE06 with r²SCAN's spin–orbit change (eV) | 1.16 | 1.15 | 1.78 | 1.24 ± 0.03 | 0.21 |
| Mean electronic permittivity after the shift | 7.29 | 7.23 | 7.48 | 7.31 ± 0.04 | 0.07 |
| Most that the missing bands could add to it, by the sum rule | 0.59 | 0.44 | 0.76 | 0.59 | 0.09 |
| Least principal permittivity | 6.57 | 6.49 | 6.71 | 6.58 ± 0.03 | 0.06 |
| Greatest principal permittivity | 7.65 | 7.60 | 8.06 | 7.70 ± 0.07 | 0.15 |
| Mean permittivity with no shift | 7.81 | 7.77 | 8.00 | 7.83 | 0.07 |
| Mean index at 1550 nm | 2.733 | 2.721 | 2.768 | 2.735 ± 0.009 | 0.014 |
| Birefringence at 1550 nm without local fields | 0.213 | 0.221 | 0.265 | 0.221 ± 0.009 | 0.018 |
| Energy at which absorption first reaches 1 per µm (eV) | 2.10 | 2.13 | 2.19 | 2.12 ± 0.04 | 0.03 |
| Absorption 0.5 eV above the least direct gap (1/µm) | 0.4 | 0.2 | 2.4 | 0.6 ± 0.1 | 0.7 |
| Absorption 1 eV above the least direct gap (1/µm) | 2.0 | 1.7 | 10.2 | 3.1 ± 0.4 | 2.8 |
| Exciton's binding in the hydrogen model (meV) | 25 | 25 | 29 | 26 | 1 |
| Exciton's radius in the hydrogen model (Å) | 39.6 | 39.1 | 33.1 | 38.6 | 2.2 |
| Ideal solar efficiency of a 500 nm film (%) | 15.7 | 13.3 | 16.3 | 15.4 ± 0.6 | 0.9 |
| Ideal solar efficiency of a 2 µm film (%) | 23.7 | 19.9 | 20.0 | 22.6 ± 0.9 | 1.7 |
| Solar limit of a perfect absorber with the same gap (%) | 33.1 | 33.1 | 26.8 | 32.2 ± 0.2 | 2.2 |
| Reflectance at 589 nm (%) | 25.2 | 25.0 | 26.0 | 25.2 ± 0.2 | 0.3 |

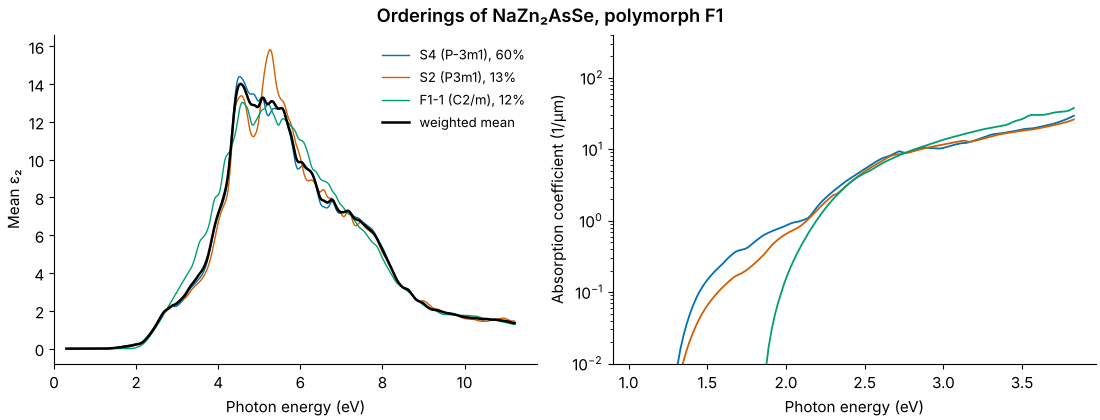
The mean ε₂ of each ordering, with the weight that it stands for at 300 K, and their weighted mean, smoothed by 0.05 eV (left), and each one's absorption near its edge (right). Any shift is each ordering's own.

### Limits

The shift rests on HSE06. Another hybrid can give another gap, which the error bars don't cover.

Tetrahedra give too little absorption just above a light band's edge, and that converges slowly with the mesh. So the onset may be too high, and any thin film's efficiency too low, by more than their error bars.

Local fields differ between the axes, so they can change the birefringence by far more than its error bar here. A self-consistent response to a field includes them, and this spectrum doesn't.



Further known sources of error: the limited number of empty bands; the mesh of k-points or wave vectors.

## The gap against temperature of NaZn2AsSe in polymorph F1

Structure: S4 (P-3m1), 10 atoms, which stands for 60% of the polymorph's weight at 300 K; these results are for that ordering alone

Atoms move even at 0 K, and that moves the band edges. The shift is found here by freezing the motion. In a supercell every phonon is given its root mean square amplitude at a temperature, with a random sign, and DFT gives the levels of that one arrangement. Each pattern of signs is calculated forward and reversed, which cancels every term that is odd in the displacements, and several patterns show how much is left of the cross terms between modes. The same signs serve at every temperature. Freezing the atoms is sound between levels that lie far more than a phonon's energy apart, and is rough for closer ones.

The levels are from VASP with r²SCAN+rVV10 at a cutoff of 500 eV. The density is summed at the one wave vector (¼, ¼, ¼) of the supercell, which can split degenerate levels a little, and the wave vectors of the band edges are added with no weight. The weighted point alone sets the Fermi level, so the occupations that VASP prints at the others mean nothing, and the edges are found by counting bands. Only differences from the same supercell at rest are used. A single edge's shift is measured from the cell's mean electrostatic potential, and only the gap's is free of that reference.

### The supercells and their phonons

A displaced supercell samples only the phonons whose waves fit it, so it should be wide in every direction. Among the multiples of the cell of its size, the roundest was taken, and a smaller one to show how much the size matters.

| Supercell | Atoms | Rows, in the cell's vectors | Lengths (Å) | Volume (Å³) |
| --- | --- | --- | --- | --- |
| Main | 90 | 0 −3 0; −3 −3 0; 0 0 −1 | 12.30, 12.30, 14.46 | 1895 |
| Small | 40 | 0 −2 0; −2 −2 0; 0 0 −1 | 8.20, 8.20, 14.46 | 842 |

The phonons come from PET-MAD, a potential learned from r²SCAN, which is the one meant here unless another is named, by displacements of 0.02 Å at DFT's lattice. Its atoms were first relaxed, and moved by at most 0.013 Å. The modes are then laid on DFT's own positions. All of that took 27 s of wall time on 16 virtual x86-64 CPUs, loading included. The main supercell has 267 modes besides the translations, all real. Their frequencies in THz are:

```
1.16 1.17 1.20 1.20 1.20 1.20 1.20 1.20 1.30 1.30 1.32 1.32 1.32 1.32 1.32 1.32
1.36 1.36 1.39 1.40 1.54 1.66 1.66 1.67 1.67 1.67 1.67 1.73 1.74 1.74 1.74 1.74
1.74 1.74 1.81 1.81 1.81 1.81 1.81 1.81 1.89 1.90 1.90 1.90 1.90 1.90 1.90 1.90
2.00 2.30 2.30 2.31 2.31 2.32 2.32 2.32 2.32 2.32 2.32 2.35 2.35 2.35 2.35 2.35
2.35 2.58 2.58 2.61 2.61 2.69 2.69 2.70 2.70 2.87 2.87 2.87 2.87 2.87 2.87 2.94
2.94 2.95 2.95 2.95 2.95 3.02 3.02 3.03 3.03 3.64 3.64 3.65 3.65 3.65 3.65 3.69
3.70 3.97 3.97 3.98 3.98 3.98 3.98 4.10 4.10 4.15 4.15 4.15 4.15 4.15 4.15 4.18
4.18 4.18 4.18 4.20 4.21 4.21 4.22 4.22 4.22 4.22 4.23 4.23 4.24 4.24 4.24 4.24
4.25 4.26 4.37 4.37 4.38 4.38 4.38 4.40 4.41 4.41 4.41 4.41 4.42 4.42 4.45 4.45
4.45 4.45 4.46 4.46 4.47 4.50 4.63 4.63 4.63 4.63 4.63 4.63 4.67 4.67 4.67 4.67
4.67 4.67 4.73 4.73 4.76 4.76 4.76 4.76 4.76 4.76 4.86 4.88 4.88 4.89 4.89 5.02
5.05 5.05 5.06 5.06 5.08 5.08 5.09 5.09 5.09 5.09 5.10 5.10 5.22 5.22 5.30 5.30
5.30 5.30 5.30 5.30 5.31 5.31 5.31 5.31 5.52 5.52 5.52 5.52 5.52 5.52 5.78 5.78
5.78 5.78 5.79 5.79 6.01 6.16 6.16 6.16 6.16 6.16 6.16 6.21 6.21 6.24 6.24 6.39
6.39 6.39 6.39 6.40 6.40 6.66 6.66 6.67 6.67 6.79 6.83 7.65 7.65 7.65 7.65 7.65
7.65 7.66 7.66 7.67 7.67 7.67 7.67 7.73 7.73 7.73 7.73 7.73 7.73 7.77 7.77 7.77
7.77 7.78 7.78 7.81 7.83 7.84 7.85 8.06 8.06 8.13 8.13
```

A mode of angular frequency ω has the mean square amplitude σ² = (ħ/2ω) coth(ħω/2kT), in coordinates weighted by the square root of the mass. Summed over the modes, that gives each element's root mean square displacement along one axis, in pm:

| T (K) | Na | Zn | As | Se |
| --- | --- | --- | --- | --- |
| 0 | 7.3 | 5.2 | 4.2 | 4.4 |
| 75 | 8.1 | 7.1 | 5.2 | 5.5 |
| 150 | 10.1 | 9.5 | 6.7 | 7.2 |
| 300 | 13.6 | 13.2 | 9.2 | 9.9 |
| 600 | 19.1 | 18.6 | 12.9 | 13.9 |

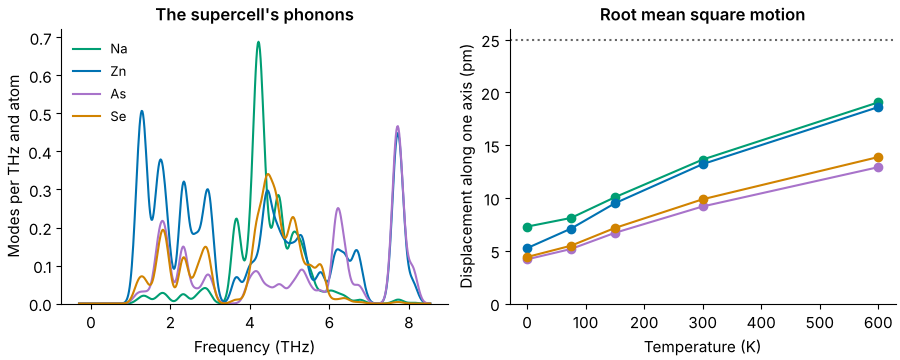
The phonons from which the supercell of 90 atoms is displaced, divided among the elements by their shares of each mode's kinetic energy (left), and each element's harmonic motion (right). Temperatures at which any element passes the dotted line aren't used.

Harmonic motion is taken as a guide only up to 25 pm, and the supercells are displaced as at 0, 300 and 600 K.

### The main supercell, of 90 atoms

At rest its 936 electrons fill 468 bands. VASP's settings, its cycles and its levels round the gap were:

```
ENCUT = 500
EDIFF = 2.7e-05
NBANDS = 549
ISMEAR = 0
SIGMA = 0.02
METAGGA = R2SCAN
LUSE_VDW = True
BPARAM = 11.95
CPARAM = 0.0093
ISYM = -1
```

```
       N       E                     dE             d eps       ncg     rms          rms(c)
DAV:   1    -0.937231616255E+03   -0.93723E+03   -0.24189E+01  3165   0.208E+01    0.515E+00
DAV:   2    -0.936530032579E+03    0.70158E+00   -0.42584E+00  2985   0.211E+01    0.199E+00
DAV:   3    -0.936563961548E+03   -0.33929E-01   -0.13921E+00  3105   0.123E+01    0.877E-01
DAV:   4    -0.936555863334E+03    0.80982E-02   -0.24038E-01  3150   0.631E+00    0.393E-01
DAV:   5    -0.936553367842E+03    0.24955E-02   -0.74392E-02  3375   0.231E+00    0.213E-01
DAV:   6    -0.936554248502E+03   -0.88066E-03   -0.36676E-02  3015   0.176E+00    0.146E-01
DAV:   7    -0.936553251678E+03    0.99682E-03   -0.67564E-03  2925   0.875E-01    0.983E-02
DAV:   8    -0.936552289286E+03    0.96239E-03   -0.32754E-03  2730   0.672E-01    0.279E-02
DAV:   9    -0.936552253715E+03    0.35572E-04   -0.12655E-03  2565   0.265E-01    0.238E-02
DAV:  10    -0.936552126123E+03    0.12759E-03   -0.24388E-04  2205   0.141E-01    0.106E-02
DAV:  11    -0.936552025801E+03    0.10032E-03   -0.57521E-05  1590   0.811E-02    0.816E-03
DAV:  12    -0.936552047411E+03   -0.21609E-04   -0.21519E-05  1290   0.572E-02
   1 F= -.93655205E+03 E0= -.93655205E+03  d E =-.108028E-22
```

```
 k-point     2 :       0.0000    0.0000    0.0000
  band No.  band energies     occupation
    463       1.8668      2.00000
    464       2.0870      2.00000
    465       2.8737      2.00000
    466       2.8812      2.00000
    467       3.0365      0.87156
    468       3.0436      0.50958
    469       3.9056      0.00000
    470       4.2490      0.00000
    471       4.7987      0.00000
    472       5.1115      0.00000
    473       5.1115      0.00000
    474       5.1115      0.00000
```

In the supercell's zone the valence edge lies at Γ, and the conduction edge at Γ. The gap at rest is 3.9056 − 3.0436 = 0.8620 eV, the energy is −936.5520 eV, and the root mean square force 0.012 eV/Å.

Vibrations mix levels that are closer than a phonon's energy, which here reaches 34 meV. So each edge is followed as the mean of a group of levels, cut off at the widest spacing that starts within 35 meV of the edge and ends beyond 35 meV. That is the mean of 2 levels within 0.007 eV for the valence edge, at 3.0400 eV, and one level for the conduction edge, at 3.9056 eV. Their separation at rest is 0.8656 eV, and its change is taken as the gap's shift.

#### Main supercell at 0 K

Pattern 1, forward: 12 cycles, energy −935.4029 eV, root mean square force 0.265 eV/Å.

```
 k-point     2 :       0.0000    0.0000    0.0000
  band No.  band energies     occupation
    463       1.9603      2.00000
    464       2.1077      2.00000
    465       2.8465      2.00000
    466       2.9211      2.00000
    467       3.0270      1.72779
    468       3.1075      0.00000
    469       3.8726      0.00000
    470       4.2369      0.00000
    471       4.7988      0.00000
    472       4.9761      0.00000
    473       5.0074      0.00000
    474       5.0613      0.00000
```

Pattern 1, reversed: 12 cycles, energy −935.3594 eV, root mean square force 0.288 eV/Å.

```
 k-point     2 :       0.0000    0.0000    0.0000
  band No.  band energies     occupation
    463       1.9886      2.00000
    464       2.0939      2.00000
    465       2.8327      2.00000
    466       2.9101      2.00000
    467       3.0192      0.71170
    468       3.0925      0.00000
    469       3.9020      0.00000
    470       4.2608      0.00000
    471       4.7803      0.00000
    472       4.9993      0.00000
    473       5.0195      0.00000
    474       5.0823      0.00000
```

Pattern 2, forward: 12 cycles, energy −935.3995 eV, root mean square force 0.269 eV/Å.

```
 k-point     2 :       0.0000    0.0000    0.0000
  band No.  band energies     occupation
    463       1.9493      2.00000
    464       2.0955      2.00000
    465       2.8279      2.00000
    466       2.8755      2.00000
    467       3.0239      0.63623
    468       3.0631      0.00115
    469       3.9098      0.00000
    470       4.2558      0.00000
    471       4.7669      0.00000
    472       5.0109      0.00000
    473       5.0721      0.00000
    474       5.0831      0.00000
```

Pattern 2, reversed: 12 cycles, energy −935.3570 eV, root mean square force 0.278 eV/Å.

```
 k-point     2 :       0.0000    0.0000    0.0000
  band No.  band energies     occupation
    463       1.9920      2.00000
    464       2.1117      2.00000
    465       2.8858      2.00000
    466       2.9196      2.00000
    467       3.0653      0.00377
    468       3.1072      0.00000
    469       3.8679      0.00000
    470       4.2228      0.00000
    471       4.8018      0.00000
    472       5.0018      0.00000
    473       5.0228      0.00000
    474       5.0679      0.00000
```

Pattern 3, forward: 12 cycles, energy −935.3970 eV, root mean square force 0.271 eV/Å.

```
 k-point     2 :       0.0000    0.0000    0.0000
  band No.  band energies     occupation
    463       1.9774      2.00000
    464       2.1030      2.00000
    465       2.8598      2.00000
    466       2.8826      2.00000
    467       3.0511      2.00000
    468       3.1026      1.99917
    469       3.8833      0.00000
    470       4.2356      0.00000
    471       4.7922      0.00000
    472       4.9990      0.00000
    473       5.0530      0.00000
    474       5.0715      0.00000
```

Pattern 3, reversed: 12 cycles, energy −935.3644 eV, root mean square force 0.283 eV/Å.

```
 k-point     2 :       0.0000    0.0000    0.0000
  band No.  band energies     occupation
    463       1.9411      2.00000
    464       2.1017      2.00000
    465       2.8441      2.00000
    466       2.8968      2.00000
    467       3.0340      0.01400
    468       3.0711      0.00000
    469       3.9038      0.00000
    470       4.2485      0.00000
    471       4.7802      0.00000
    472       5.0282      0.00000
    473       5.0411      0.00000
    474       5.0575      0.00000
```

| Pattern | Separation, forward (eV) | Reversed (eV) | Their mean (eV) | Less that at rest (meV) | Valence edge's shift (meV) | Conduction edge's shift (meV) |
| --- | --- | --- | --- | --- | --- | --- |
| 1 | 0.8053 | 0.8462 | 0.8257 | −39.8 | +21.5 | −18.3 |
| 2 | 0.8663 | 0.7816 | 0.8240 | −41.6 | +24.8 | −16.8 |
| 3 | 0.8065 | 0.8512 | 0.8289 | −36.7 | +24.7 | −12.0 |

The mean shift of the gap is −39.4 meV, with a standard error of 1.4 meV over the 3 patterns.

#### Main supercell at 300 K

Pattern 1, forward: 12 cycles, energy −932.8499 eV, root mean square force 0.420 eV/Å.

```
 k-point     2 :       0.0000    0.0000    0.0000
  band No.  band energies     occupation
    463       2.0989      2.00000
    464       2.1361      2.00000
    465       2.8581      2.00000
    466       2.9602      2.00000
    467       3.0520      2.00000
    468       3.1747      0.19526
    469       3.7974      0.00000
    470       4.2364      0.00000
    471       4.7389      0.00000
    472       4.8180      0.00000
    473       4.8801      0.00000
    474       4.9528      0.00000
```

Pattern 1, reversed: 12 cycles, energy −932.8031 eV, root mean square force 0.447 eV/Å.

```
 k-point     2 :       0.0000    0.0000    0.0000
  band No.  band energies     occupation
    463       2.1212      2.00000
    464       2.2026      2.00000
    465       2.8675      2.00000
    466       2.9879      2.00000
    467       3.0819      1.45093
    468       3.1820      0.00000
    469       3.8328      0.00000
    470       4.2596      0.00000
    471       4.7356      0.00000
    472       4.8349      0.00000
    473       4.8895      0.00000
    474       5.0135      0.00000
```

Pattern 2, forward: 12 cycles, energy −932.8520 eV, root mean square force 0.411 eV/Å.

```
 k-point     2 :       0.0000    0.0000    0.0000
  band No.  band energies     occupation
    463       2.0730      2.00000
    464       2.1572      2.00000
    465       2.8347      2.00000
    466       2.9262      2.00000
    467       3.0617      1.99998
    468       3.1410      0.19953
    469       3.8429      0.00000
    470       4.2411      0.00000
    471       4.7180      0.00000
    472       4.8812      0.00000
    473       4.9911      0.00000
    474       5.0081      0.00000
```

Pattern 2, reversed: 12 cycles, energy −932.6299 eV, root mean square force 0.450 eV/Å.

```
 k-point     2 :       0.0000    0.0000    0.0000
  band No.  band energies     occupation
    463       2.1270      2.00000
    464       2.1957      2.00000
    465       2.9430      2.00000
    466       2.9952      2.00000
    467       3.1424      1.58080
    468       3.1851      0.02730
    469       3.7854      0.00000
    470       4.1964      0.00000
    471       4.7692      0.00000
    472       4.8642      0.00000
    473       4.9087      0.00000
    474       4.9808      0.00000
```

Pattern 3, forward: 12 cycles, energy −932.8919 eV, root mean square force 0.423 eV/Å.

```
 k-point     2 :       0.0000    0.0000    0.0000
  band No.  band energies     occupation
    463       2.1342      2.00000
    464       2.1668      2.00000
    465       2.8387      2.00000
    466       2.9089      2.00000
    467       3.1065      1.25078
    468       3.2137      0.00000
    469       3.8253      0.00000
    470       4.2193      0.00000
    471       4.7507      0.00000
    472       4.8731      0.00000
    473       4.9272      0.00000
    474       4.9732      0.00000
```

Pattern 3, reversed: 12 cycles, energy −932.7839 eV, root mean square force 0.441 eV/Å.

```
 k-point     2 :       0.0000    0.0000    0.0000
  band No.  band energies     occupation
    463       2.0528      2.00000
    464       2.1375      2.00000
    465       2.8896      2.00000
    466       2.9534      2.00000
    467       3.0694      1.99979
    468       3.1129      1.46607
    469       3.8461      0.00000
    470       4.2379      0.00000
    471       4.7468      0.00000
    472       4.9059      0.00000
    473       4.9394      0.00000
    474       4.9455      0.00000
```

| Pattern | Separation, forward (eV) | Reversed (eV) | Their mean (eV) | Less that at rest (meV) | Valence edge's shift (meV) | Conduction edge's shift (meV) |
| --- | --- | --- | --- | --- | --- | --- |
| 1 | 0.6841 | 0.7009 | 0.6925 | −173.1 | +82.6 | −90.5 |
| 2 | 0.7416 | 0.6217 | 0.6816 | −184.0 | +92.5 | −91.5 |
| 3 | 0.6652 | 0.7550 | 0.7101 | −155.5 | +85.6 | −69.9 |

The mean shift of the gap is −170.8 meV, with a standard error of 8.3 meV over the 3 patterns.

#### Main supercell at 600 K

Pattern 1, forward: 12 cycles, energy −929.0447 eV, root mean square force 0.618 eV/Å.

```
 k-point     2 :       0.0000    0.0000    0.0000
  band No.  band energies     occupation
    463       2.1848      2.00000
    464       2.2422      2.00000
    465       2.8719      2.00000
    466       3.0058      2.00000
    467       3.1010      2.00000
    468       3.2647      1.99988
    469       3.7069      0.00000
    470       4.2195      0.00000
    471       4.5665      0.00000
    472       4.6953      0.00000
    473       4.7695      0.00000
    474       4.8323      0.00000
```

Pattern 1, reversed: 12 cycles, energy −928.9905 eV, root mean square force 0.661 eV/Å.

```
 k-point     2 :       0.0000    0.0000    0.0000
  band No.  band energies     occupation
    463       2.2361      2.00000
    464       2.3669      2.00000
    465       2.8792      2.00000
    466       3.0555      2.00000
    467       3.1452      2.00000
    468       3.2664      0.65452
    469       3.7618      0.00000
    470       4.2475      0.00000
    471       4.5812      0.00000
    472       4.7647      0.00000
    473       4.7913      0.00000
    474       4.9144      0.00000
```

Pattern 2, forward: 12 cycles, energy −928.9508 eV, root mean square force 0.623 eV/Å.

```
 k-point     2 :       0.0000    0.0000    0.0000
  band No.  band energies     occupation
    463       2.1747      2.00000
    464       2.2938      2.00000
    465       2.8420      2.00000
    466       2.9776      2.00000
    467       3.0982      2.00000
    468       3.2191      1.99131
    469       3.7677      0.00000
    470       4.2162      0.00000
    471       4.6399      0.00000
    472       4.7468      0.00000
    473       4.8968      0.00000
    474       4.9140      0.00000
```

Pattern 2, reversed: 12 cycles, energy −928.3373 eV, root mean square force 0.705 eV/Å.

```
 k-point     2 :       0.0000    0.0000    0.0000
  band No.  band energies     occupation
    463       2.2050      2.00000
    464       2.3565      2.00000
    465       2.9933      2.00000
    466       3.0807      2.00000
    467       3.2252      2.00000
    468       3.2720      1.86637
    469       3.6968      0.00000
    470       4.1555      0.00000
    471       4.6825      0.00000
    472       4.7291      0.00000
    473       4.8186      0.00000
    474       4.8748      0.00000
```

Pattern 3, forward: 12 cycles, energy −929.2379 eV, root mean square force 0.618 eV/Å.

```
 k-point     2 :       0.0000    0.0000    0.0000
  band No.  band energies     occupation
    463       2.2298      2.00000
    464       2.3353      2.00000
    465       2.8021      2.00000
    466       2.9332      2.00000
    467       3.1776      2.00000
    468       3.3480      0.01916
    469       3.7576      0.00000
    470       4.1894      0.00000
    471       4.6757      0.00000
    472       4.7443      0.00000
    473       4.7876      0.00000
    474       4.8468      0.00000
```

Pattern 3, reversed: 12 cycles, energy −928.8007 eV, root mean square force 0.682 eV/Å.

```
 k-point     2 :       0.0000    0.0000    0.0000
  band No.  band energies     occupation
    463       2.1612      2.00000
    464       2.2135      2.00000
    465       2.9137      2.00000
    466       3.0003      2.00000
    467       3.1067      1.99998
    468       3.1647      1.14574
    469       3.7859      0.00000
    470       4.2185      0.00000
    471       4.6759      0.00000
    472       4.7791      0.00000
    473       4.8329      0.00000
    474       4.8551      0.00000
```

| Pattern | Separation, forward (eV) | Reversed (eV) | Their mean (eV) | Less that at rest (meV) | Valence edge's shift (meV) | Conduction edge's shift (meV) |
| --- | --- | --- | --- | --- | --- | --- |
| 1 | 0.5240 | 0.5560 | 0.5400 | −325.5 | +154.3 | −171.3 |
| 2 | 0.6091 | 0.4482 | 0.5286 | −336.9 | +163.6 | −173.4 |
| 3 | 0.4948 | 0.6502 | 0.5725 | −293.1 | +159.2 | −133.9 |

The mean shift of the gap is −318.5 meV, with a standard error of 13.1 meV over the 3 patterns.

### The small supercell, of 40 atoms

At rest its 416 electrons fill 208 bands. VASP's settings, its cycles and its levels round the gap were:

```
ENCUT = 500
EDIFF = 1.2e-05
NBANDS = 244
ISMEAR = 0
SIGMA = 0.02
METAGGA = R2SCAN
LUSE_VDW = True
BPARAM = 11.95
CPARAM = 0.0093
ISYM = -1
```

```
       N       E                     dE             d eps       ncg     rms          rms(c)
DAV:   1    -0.413615657032E+03   -0.41362E+03   -0.11136E+01  1440   0.211E+01    0.365E+00
DAV:   2    -0.413257740431E+03    0.35792E+00   -0.20427E+00  1440   0.171E+01    0.123E+00
DAV:   3    -0.413260323236E+03   -0.25828E-02   -0.34349E-01  1425   0.972E+00    0.564E-01
DAV:   4    -0.413255915680E+03    0.44076E-02   -0.63065E-02  1575   0.496E+00    0.211E-01
DAV:   5    -0.413257246036E+03   -0.13304E-02   -0.20478E-02  1470   0.894E-01    0.122E-01
DAV:   6    -0.413256572693E+03    0.67334E-03   -0.35267E-03  1365   0.147E+00    0.649E-02
DAV:   7    -0.413256198548E+03    0.37414E-03   -0.12317E-03  1440   0.451E-01    0.354E-02
DAV:   8    -0.413256049896E+03    0.14865E-03   -0.18043E-04  1365   0.381E-01    0.148E-02
DAV:   9    -0.413255960075E+03    0.89821E-04   -0.19720E-04  1230   0.174E-01    0.995E-03
DAV:  10    -0.413255950226E+03    0.98491E-05   -0.68174E-05   900   0.148E-01    0.345E-03
DAV:  11    -0.413255944852E+03    0.53743E-05   -0.12318E-05   660   0.377E-02    0.220E-03
DAV:  12    -0.413255938293E+03    0.65583E-05   -0.51463E-06   600   0.311E-02
   1 F= -.41325594E+03 E0= -.41325594E+03  d E =-.217527E-22
```

```
 k-point     2 :       0.0000    0.0000    0.0000
  band No.  band energies     occupation
    203       1.5964      2.00000
    204       2.1082      2.00000
    205       2.8782      1.44320
    206       2.8995      0.35804
    207       3.0423      0.00000
    208       3.0623      0.00000
    209       3.9182      0.00000
    210       4.2596      0.00000
    211       4.8061      0.00000
    212       4.8696      0.00000
    213       4.8696      0.00000
    214       4.9005      0.00000
```

In the supercell's zone the valence edge lies at Γ, and the conduction edge at Γ. The gap at rest is 3.9182 − 3.0623 = 0.8559 eV, the energy is −413.2559 eV, and the root mean square force 0.043 eV/Å.

Vibrations mix levels that are closer than a phonon's energy, which here reaches 32 meV. So each edge is followed as the mean of a group of levels, cut off at the widest spacing that starts within 35 meV of the edge and ends beyond 35 meV. That is the mean of 2 levels within 0.020 eV for the valence edge, at 3.0523 eV, and one level for the conduction edge, at 3.9182 eV. Their separation at rest is 0.8659 eV, and its change is taken as the gap's shift.

#### Small supercell at 300 K

Pattern 1, forward: 12 cycles, energy −411.7520 eV, root mean square force 0.376 eV/Å.

```
 k-point     2 :       0.0000    0.0000    0.0000
  band No.  band energies     occupation
    203       1.7628      2.00000
    204       2.0952      2.00000
    205       2.7438      2.00000
    206       2.8587      2.00000
    207       2.9457      2.00000
    208       3.2175      0.00000
    209       3.8266      0.00000
    210       4.2731      0.00000
    211       4.7416      0.00000
    212       4.7700      0.00000
    213       4.8074      0.00000
    214       4.8500      0.00000
```

Pattern 1, reversed: 12 cycles, energy −411.6809 eV, root mean square force 0.421 eV/Å.

```
 k-point     2 :       0.0000    0.0000    0.0000
  band No.  band energies     occupation
    203       1.8702      2.00000
    204       2.1177      2.00000
    205       2.8192      2.00000
    206       2.9922      1.99911
    207       3.0771      0.00727
    208       3.3170      0.00000
    209       3.8714      0.00000
    210       4.2625      0.00000
    211       4.7550      0.00000
    212       4.7833      0.00000
    213       4.8578      0.00000
    214       4.8889      0.00000
```

Pattern 2, forward: 12 cycles, energy −411.6917 eV, root mean square force 0.404 eV/Å.

```
 k-point     2 :       0.0000    0.0000    0.0000
  band No.  band energies     occupation
    203       2.1053      2.00000
    204       2.1376      2.00000
    205       2.7490      2.00000
    206       2.9447      2.00000
    207       3.1393      0.00040
    208       3.3600      0.00000
    209       3.8526      0.00000
    210       4.2309      0.00000
    211       4.6743      0.00000
    212       4.7784      0.00000
    213       4.8333      0.00000
    214       4.8705      0.00000
```

Pattern 2, reversed: 12 cycles, energy −411.6530 eV, root mean square force 0.405 eV/Å.

```
 k-point     2 :       0.0000    0.0000    0.0000
  band No.  band energies     occupation
    203       1.6789      2.00000
    204       2.1179      2.00000
    205       2.7555      2.00000
    206       2.9146      0.10785
    207       2.9537      0.00001
    208       3.0919      0.00000
    209       3.8465      0.00000
    210       4.2579      0.00000
    211       4.6108      0.00000
    212       4.7754      0.00000
    213       4.8434      0.00000
    214       4.8596      0.00000
```

| Pattern | Separation, forward (eV) | Reversed (eV) | Their mean (eV) | Less that at rest (meV) | Valence edge's shift (meV) | Conduction edge's shift (meV) |
| --- | --- | --- | --- | --- | --- | --- |
| 1 | 0.7450 | 0.6744 | 0.7097 | −156.2 | +87.0 | −69.2 |
| 2 | 0.6029 | 0.8237 | 0.7133 | −152.6 | +83.9 | −68.7 |

The mean shift of the gap is −154.4 meV, with a standard error of 1.8 meV over the 2 patterns.

### Wider groups of levels

Displacements also make the edge's levels repel those a little further out. That narrows the gap in the real crystal too, but a supercell holds only a few of those levels, and one that happens to lie close can push far too hard. In a flat band the outermost level is also just that of the site which the displacements favour most. The mean of a wider group, cut off at the widest spacing between 0.15 and 0.35 eV from the edge, has none of these effects among its own levels, real or not, though it keeps those with deeper ones, and may take in other bands that move differently. Its difference from the edge's own shift is counted as an error. In the main supercell the wide groups have 4 and 2 of the valence and conduction levels, whose means lie 1.1186 eV apart at rest. In the small supercell the wide groups have 4 and 2 of the valence and conduction levels, whose means lie 1.1183 eV apart at rest.

| Supercell | T (K) | Pattern | Separation, forward (eV) | Reversed (eV) | Their mean less that at rest (meV) |
| --- | --- | --- | --- | --- | --- |
| Main | 0 | 1 | 1.0792 | 1.1178 | −20.0 |
| Main | 0 | 2 | 1.1352 | 1.0509 | −25.5 |
| Main | 0 | 3 | 1.0854 | 1.1147 | −18.5 |
| Main | 300 | 1 | 1.0056 | 1.0164 | −107.5 |
| Main | 300 | 2 | 1.0511 | 0.9245 | −130.8 |
| Main | 300 | 3 | 1.0053 | 1.0357 | −98.0 |
| Main | 600 | 1 | 0.9023 | 0.9181 | −208.3 |
| Main | 600 | 2 | 0.9577 | 0.7833 | −248.0 |
| Main | 600 | 3 | 0.9083 | 0.9559 | −186.5 |
| Small | 300 | 1 | 1.1084 | 1.0156 | −56.3 |
| Small | 300 | 2 | 0.9935 | 1.1233 | −59.9 |

### The amplitudes against DFT's forces

The displaced supercells also test the amplitudes. DFT's forces F do the work W = −F·u against the displacements u, which for harmonic motion is twice the energy E above rest. So 2E − W/2 is the quadratic part of DFT's energy, which should equal the potential's harmonic energy, and W/2 − E is the quartic part.

| T (K) | Pattern | Potential's harmonic energy (eV) | E, mean of the pair (eV) | W, mean of the pair (eV) | Quadratic part (eV) | Quartic part (eV) |
| --- | --- | --- | --- | --- | --- | --- |
| 0 | 1 | 1.187 | 1.171 | 2.393 | 1.145 | 0.026 |
| 0 | 2 | 1.187 | 1.174 | 2.396 | 1.150 | 0.024 |
| 0 | 3 | 1.187 | 1.171 | 2.390 | 1.148 | 0.023 |
| 300 | 1 | 3.613 | 3.726 | 7.793 | 3.555 | 0.171 |
| 300 | 2 | 3.613 | 3.811 | 8.136 | 3.554 | 0.257 |
| 300 | 3 | 3.613 | 3.714 | 7.803 | 3.527 | 0.187 |
| 600 | 1 | 6.984 | 7.534 | 16.472 | 6.833 | 0.702 |
| 600 | 2 | 6.984 | 7.908 | 18.132 | 6.750 | 1.158 |
| 600 | 3 | 6.984 | 7.533 | 16.614 | 6.759 | 0.774 |

The mean work over twice the potential's mean harmonic energy is r = 1.008 at 0 K, r = 1.095 at 300 K and r = 1.222 at 600 K. A ratio above 1, from either part, means that DFT's own amplitudes would be smaller. Their squares, and with them the shift, go as 1/√r at 0 K and nearer to 1/r when warm.

### Along molecular dynamics at 300 K

Harmonic displacements can strain bonds that real motion would keep, both because they run in straight lines and because the potential's modes are laid on DFT's positions, which aren't quite its own. As a check, the main supercell was also run by classical Langevin dynamics in PET-MAD at the static lattice, in steps of 3 fs. Its 11.4 ps took 801 s of wall time on 16 virtual x86-64 CPUs, loading included. Every atom was given a mass of 30 u, which leaves classical averages over positions unchanged. This has the potential's full anharmonicity, and no zero-point motion. The shifts are measured from the potential's own structure at rest, which cancels part of its error in the structure. In DFT that structure lies +0.005 eV from the one used above, with a root mean square force of 0.014 eV/Å, and its levels were:

```
 k-point     2 :       0.0000    0.0000    0.0000
  band No.  band energies     occupation
    463       1.8619      2.00000
    464       2.0867      2.00000
    465       2.8695      2.00000
    466       2.8779      2.00000
    467       3.0362      0.75164
    468       3.0437      0.39632
    469       3.8991      0.00000
    470       4.2468      0.00000
    471       4.8011      0.00000
    472       5.1080      0.00000
    473       5.1080      0.00000
    474       5.1081      0.00000
```

Its gap is 0.8554 eV, −6.6 meV from that of DFT's structure. As above, the valence edge is the mean of 2 and the conduction edge of 1 of its levels, and their separation is 3.8991 − 3.0400 = 0.8591 eV.

Snapshot 1, at 3 ps:

```
 k-point     2 :       0.0000    0.0000    0.0000
  band No.  band energies     occupation
    463       2.0814      2.00000
    464       2.1712      2.00000
    465       2.8683      2.00000
    466       2.9520      2.00000
    467       3.0728      0.86294
    468       3.1248      0.00012
    469       3.8738      0.00000
    470       4.2550      0.00000
    471       4.7393      0.00000
    472       4.8678      0.00000
    473       4.9278      0.00000
    474       4.9853      0.00000
```

Snapshot 2, at 4.2 ps:

```
 k-point     2 :       0.0000    0.0000    0.0000
  band No.  band energies     occupation
    463       2.0548      2.00000
    464       2.1434      2.00000
    465       2.7858      2.00000
    466       2.8169      2.00000
    467       2.9900      2.00000
    468       3.1616      0.00003
    469       3.8976      0.00000
    470       4.2799      0.00000
    471       4.7106      0.00000
    472       4.8846      0.00000
    473       4.9442      0.00000
    474       4.9742      0.00000
```

Snapshot 3, at 5.4 ps:

```
 k-point     2 :       0.0000    0.0000    0.0000
  band No.  band energies     occupation
    463       2.0665      2.00000
    464       2.1346      2.00000
    465       2.8974      2.00000
    466       2.9138      2.00000
    467       3.0774      1.99870
    468       3.1260      0.82390
    469       3.8364      0.00000
    470       4.2074      0.00000
    471       4.7606      0.00000
    472       4.8754      0.00000
    473       4.9098      0.00000
    474       4.9976      0.00000
```

Snapshot 4, at 6.6 ps:

```
 k-point     2 :       0.0000    0.0000    0.0000
  band No.  band energies     occupation
    463       2.1102      2.00000
    464       2.1506      2.00000
    465       2.8683      2.00000
    466       2.9190      2.00000
    467       3.1102      1.97107
    468       3.1715      0.03179
    469       3.8359      0.00000
    470       4.2254      0.00000
    471       4.7087      0.00000
    472       4.8303      0.00000
    473       4.9075      0.00000
    474       4.9977      0.00000
```

Snapshot 5, at 7.8 ps:

```
 k-point     2 :       0.0000    0.0000    0.0000
  band No.  band energies     occupation
    463       2.1871      2.00000
    464       2.1927      2.00000
    465       2.9375      2.00000
    466       3.0349      2.00000
    467       3.1341      2.00000
    468       3.2096      1.99706
    469       3.7985      0.00000
    470       4.2000      0.00000
    471       4.7572      0.00000
    472       4.8333      0.00000
    473       4.8873      0.00000
    474       4.9274      0.00000
```

Snapshot 6, at 9 ps:

```
 k-point     2 :       0.0000    0.0000    0.0000
  band No.  band energies     occupation
    463       2.1191      2.00000
    464       2.1644      2.00000
    465       2.9197      2.00000
    466       2.9850      2.00000
    467       3.1360      1.23521
    468       3.1595      0.17303
    469       3.8385      0.00000
    470       4.2034      0.00000
    471       4.7836      0.00000
    472       4.9133      0.00000
    473       4.9495      0.00000
    474       5.0037      0.00000
```

Snapshot 7, at 10.2 ps:

```
 k-point     2 :       0.0000    0.0000    0.0000
  band No.  band energies     occupation
    463       2.1296      2.00000
    464       2.1318      2.00000
    465       2.8538      2.00000
    466       2.9340      2.00000
    467       3.0890      1.99502
    468       3.1414      0.36894
    469       3.8210      0.00000
    470       4.2634      0.00000
    471       4.7363      0.00000
    472       4.8207      0.00000
    473       4.9346      0.00000
    474       5.0222      0.00000
```

Snapshot 8, at 11.4 ps:

```
 k-point     2 :       0.0000    0.0000    0.0000
  band No.  band energies     occupation
    463       2.0103      2.00000
    464       2.1085      2.00000
    465       2.7923      2.00000
    466       2.9208      2.00000
    467       2.9801      1.99147
    468       3.0924      0.00000
    469       3.8080      0.00000
    470       4.3044      0.00000
    471       4.7661      0.00000
    472       4.8487      0.00000
    473       4.8922      0.00000
    474       4.9984      0.00000
```

| Snapshot | Potential's energy above rest (eV) | DFT's (eV) | Valence edge (eV) | Conduction edge (eV) | Shift of their separation (meV) | The same by the wide groups (meV) |
| --- | --- | --- | --- | --- | --- | --- |
| 1 | 3.251 | 3.214 | 3.0988 | 3.8738 | −84.1 | −56.2 |
| 2 | 3.888 | 3.779 | 3.0758 | 3.8976 | −37.3 | +34.0 |
| 3 | 3.381 | 3.306 | 3.1017 | 3.8364 | −124.4 | −97.9 |
| 4 | 4.011 | 3.921 | 3.1408 | 3.8359 | −164.1 | −102.7 |
| 5 | 4.311 | 4.236 | 3.1719 | 3.7985 | −232.5 | −195.9 |
| 6 | 2.987 | 2.914 | 3.1478 | 3.8385 | −168.4 | −145.2 |
| 7 | 3.513 | 3.447 | 3.1152 | 3.8210 | −153.3 | −78.5 |
| 8 | 3.536 | 3.461 | 3.0362 | 3.8080 | −87.4 | −6.3 |

The mean shift is −131.5 meV, with a standard error of 21.6 meV over the 8 snapshots. The wide groups, of 4 and 2 levels, give −81.1 meV, and that difference, the standard error and the difference between the two gaps at rest make an error bar of 55.2 meV in quadrature. DFT's mean energy above rest is 0.98 times the potential's. In the snapshots the root mean square displacements along one axis are 13.1 pm for Na, 12.6 pm for Zn, 8.8 pm for As and 9.8 pm for Se, and the farthest that any atom lies from its site is 0.58 Å.

### Polar waves longer than the supercell

A periodic supercell holds no wave longer than itself, and so misses the long-range field of those longitudinal optical phonons, which binds a free electron and a free hole. That part is added by Fröhlich's model, to lowest order, over a sphere of wave vectors with the volume of the supercell's zone. Its radius is q = (6π²/1895)^(1/3) = 0.3150 Å⁻¹. A phonon of energy ħω and strength s moves an edge of mass m into the gap by s (e²k/π) [(n + 1) arctan(q/k) + (n/2) ln|(q − k)/(q + k)|], where k = √(2mω/ħ), n is its Bose occupation and e² = 14.400 eV Å. The second term, for absorption, works against the first, so this part need not grow on warming. Its singularity at q = k is rounded off over a tenth of k.

The phonons and strengths are the poles of the inverse of the direction-averaged permittivity, from this structure's Born charges, modes at Γ and electronic permittivity, ε∞ = 7.343. Those three are taken from the calculation of the permittivity and Born charges, by perturbation theory and finite displacements. The strengths add up to 0.0634, which is 1/ε∞ less the inverse of the static permittivity. The bands' curvatures are second differences of VASP's r²SCAN levels in the relaxed structure, at each edge and 0.05 Å⁻¹ to either side of it:

| Inverse mass (1/mₑ) | Along x | Along y | Along z |
| --- | --- | --- | --- |
| Holes | 6.614 | 6.619 | 0.084 |
| Electrons | 6.499 | 6.499 | 4.514 |

The masses are the inverses of these, and are capped at 50 electron masses. An inverse mass under 0.1 means that the level moves by under 1 meV over that step, or the wrong way, so it shows little more than that the band is flat there. The formula is averaged over 400 directions d, along each of which the inverse mass is the sum of d²/m over x, y and z.

| Phonon (meV) | Strength s | Hole at 0 K (meV) | Electron at 0 K (meV) | Hole at 300 K (meV) | Electron at 300 K (meV) | Hole at 600 K (meV) | Electron at 600 K (meV) |
| --- | --- | --- | --- | --- | --- | --- | --- |
| 7.90 | 0.0071 | 1.2 | 0.9 | 4.4 | 3.4 | 8.2 | 6.4 |
| 17.19 | 0.0004 | 0.1 | 0.1 | 0.2 | 0.2 | 0.3 | 0.3 |
| 19.68 | 0.0043 | 1.1 | 0.9 | 2.0 | 1.6 | 3.3 | 2.7 |
| 23.48 | 0.0302 | 8.6 | 6.6 | 13.6 | 10.8 | 21.4 | 17.3 |
| 25.48 | 0.0003 | 0.1 | 0.1 | 0.2 | 0.1 | 0.2 | 0.2 |
| 28.43 | 0.0015 | 0.4 | 0.3 | 0.6 | 0.5 | 1.0 | 0.8 |
| 34.60 | 0.0195 | 6.6 | 5.1 | 8.5 | 6.8 | 12.2 | 10.0 |
| Sum | 0.0634 | 18.2 | 14.1 | 29.5 | 23.4 | 46.6 | 37.6 |

Both edges move into the gap, so its shift is minus their sum. A band isn't parabolic over the whole sphere, so the sum is repeated with every mass halved and doubled, and the larger change is its error bar.

| T (K) | Shift of the gap (meV) | With the masses halved | Doubled | Error bar |
| --- | --- | --- | --- | --- |
| 0 | −32.3 | −23.5 | −43.7 | 11.4 |
| 300 | −52.9 | −39.1 | −70.2 | 17.3 |
| 600 | −84.2 | −62.8 | −110.2 | 25.9 |

Fröhlich's coupling constant, the sum of s e²k/2ħω averaged over directions, is 0.90 for holes and 0.66 for electrons with these masses. The carriers' calculation uses its own bands' thermally averaged masses and one effective phonon, so its constants differ.

### Thermal expansion

The supercells keep the static lattice. In the calculation of compression and biaxial strain, VASP's relaxations under pressure changed this polymorph's gap by dE/d ln V = −1.17 eV. The calculation of thermal expansion and heat capacity works to first order in the phonons' Grüneisen tensors, in the structure search's learned potential, which isn't PET-MAD. It gave the volume's expansion coefficient, in 10⁻⁶/K, as 38.5 at 100 K, 50.2 at 200 K, 53.1 at 300 K, 54.1 at 400 K and 54.9 at 600 K. That is joined by straight lines from zero at 0 K and integrated. This leaves out the expansion by zero-point motion, and takes the cell to swell in the shape in which it shrinks under pressure.

| T (K) | ΔV/V | Shift of the gap (meV) |
| --- | --- | --- |
| 300 | 0.01152 | −1.17 eV × 0.01152 = −13.5 |
| 600 | 0.02778 | −1.17 eV × 0.02778 = −32.5 |

### Error bars and the sum

The sampling error is the standard error over the patterns. The error from the choice of levels is the difference from the wide groups' mean shifts, of −21.4 meV at 0 K, −112.1 meV at 300 K and −214.3 meV at 600 K. The error from the size is the difference between the two supercells' wide groups at 300 K, |−112.1 − (−58.1)| = 54.0 meV, or that difference's standard error of 9.9 meV if it is more. It includes the smaller supercell's sampling noise and its coarser sum over the electrons' wave vectors, and tests no direction in which the two are equally long. At another temperature it is multiplied by the ratio of the wide groups' shifts, capped at 2. The error from the amplitudes is the shift times |1/√r − 1| at 0 K, and times |1/r − 1| above.

| T (K) | Sampling (meV) | Choice of levels (meV) | Supercell's size, by the wider groups (meV) | Amplitudes (meV) | In quadrature (meV) | DFT's restoring work over the harmonic one |
| --- | --- | --- | --- | --- | --- | --- |
| 0 | 1.4 | 18.0 | 10.3 | 0.2 | 20.8 | 1.01 |
| 300 | 8.3 | 58.7 | 54.0 | 14.8 | 81.6 | 1.09 |
| 600 | 13.1 | 104.2 | 103.2 | 57.9 | 158.2 | 1.22 |

The parts add up as follows, and their bars in quadrature.

| T (K) | In the supercell (meV) | By longer polar waves (meV) | By expansion (meV) | In all (meV) |
| --- | --- | --- | --- | --- |
| 0 | −39 ± 21 | −32 ± 11 | 0 | −71 ± 24 |
| 300 | −171 ± 82 | −53 ± 17 | −13 | −237 ± 83 |
| 600 | −319 ± 158 | −84 ± 26 | −33 | −436 ± 160 |
| 300, by classical dynamics | −131 ± 55 | −53 ± 17 | −13 | −197 ± 58 |

Between 300 and 600 K the slope is (−436 − (−237))/300 = −0.663 meV/K. The patterns' own slopes in the supercell are −0.508, −0.510 and −0.459 meV/K, with a standard error of 0.017. The errors from the levels, the size and the amplitudes change between those temperatures by 0.152, 0.164 and 0.144 meV/K, and all four in quadrature give ±0.266 meV/K.

If one phonon of energy E did it all, the supercell's shift would be A coth(E/2kT). A least-squares fit to the three temperatures gives A = −40.3 meV and E = 13.0 meV, and misses by at most 7.3 meV. Fitted one at a time, the patterns give 12.8, 13.0 and 13.1 meV, a standard error of 0.1. Fitted in the same way, the wider groups of levels give 10.4. The supercell's mean phonon has 17.8 meV.

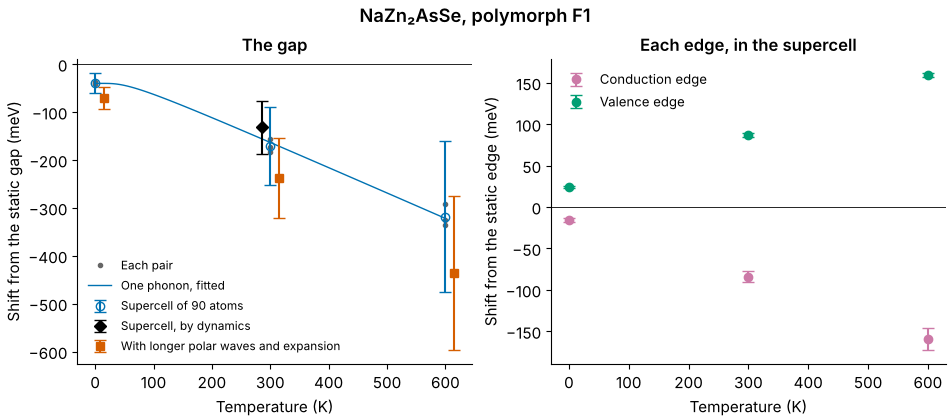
The gap's shift from its value with the atoms at rest, with its error bars (left), and each edge's shift in the main supercell, with its standard error (right). Points of one temperature are set a little apart. The diamond is measured from the potential's own structure at rest.

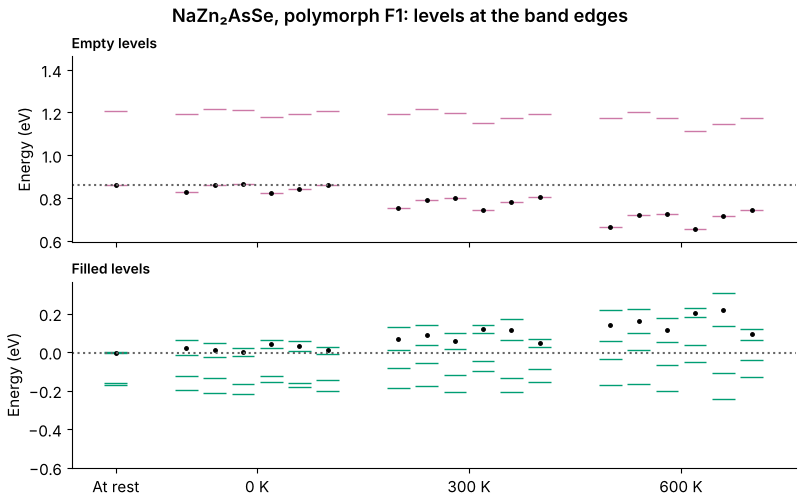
The levels at each band edge's wave vector in the main supercell, at rest and in each displaced arrangement that is used, measured from the highest filled level at rest. Black dots are the means that stand for the edges, and the dotted lines are those at rest.

### Limits

No bar covers the functional's error in the coupling, or the error of the expansion's part. Self-trapping and spin–orbit coupling are left out. Each edge is followed at one wave vector, and another may pass it.

The row by dynamics has 8 snapshots of the potential's anharmonic motion, in which DFT's energy above rest is 0.98 times the potential's and atoms lie up to 0.58 Å from their sites. It is measured from the potential's own structure, whose gap is 0.855 eV and on which DFT's root mean square force is 0.01 eV/Å. Its bar covers that gap's difference from DFT's structure's, sampling and the choice of levels. It lacks the supercell's zero-point motion, so it can't be set against the row at 0 K.

The longer polar waves' part is for a free electron and a free hole, and would be smaller for a bound pair. Its bar is from halving and doubling the masses.

The expansion by zero-point motion is left out.

Of the two rows at 300 K the harmonic one is the main result, as it has the zero-point motion, and the one by dynamics is a check on it.

### Wall time and hardware

Phonons by finite displacements in PET-MAD, supercells of 90 and 40 atoms: 27 s of wall time on 16 virtual x86-64 CPUs, loading included
VASP, r²SCAN+rVV10, self-consistent supercell of 90 atoms: a median of 11 min of wall time each (10 to 37 over 16 runs, to the nearest minute), on 60 virtual x86-64 CPUs of shared hosts
VASP, r²SCAN+rVV10, self-consistent supercell of 40 atoms: a median of 2 min of wall time each (1 to 2 over 5 runs, to the nearest minute), on 60 virtual x86-64 CPUs of shared hosts
VASP, r²SCAN+rVV10, snapshot of the dynamics in a supercell of 90 atoms: a median of 13 min of wall time each (9 to 20 over 9 runs, to the nearest minute), on 60 virtual x86-64 CPUs of shared hosts
Molecular dynamics in PET-MAD, 90 atoms, 3800 steps: 801 s of wall time on 16 virtual x86-64 CPUs, loading included

## Absorption with the atoms in motion, of NaZn2AsSe in polymorph F1

Structure: S4 (P-3m1), 10 atoms, which stands for 60% of the polymorph's weight at 300 K; these results are for that ordering alone

Displacing a supercell's atoms lets light drive transitions that the static crystal forbids, by momentum or by symmetry, and it shifts and smears the allowed ones. So the independent-particle spectrum of the main supercell of 90 atoms, from the calculation of the gap against temperature, is compared at rest and as displaced for 300 K. Each is VASP's, in r²SCAN+rVV10 at the held density, on a 3×3×2 mesh of 9 distinct wave vectors, with Gaussians of 0.1 eV. It is used up to 5.03 eV, within which the empty bands cover every transition. The density comes from one wave vector and the mesh need not have the crystal's symmetry, so directions that should be alike can differ a little.

### At rest

The least gap on the mesh is 1.0295 eV. VASP printed these diagonal components:

```
  frequency dependent IMAGINARY DIELECTRIC FUNCTION (independent particle, no local field effects) density-density
     E(ev)      X         Y         Z
     0.50000     0.00000     0.00000     0.00000
     0.60000     0.00000     0.00000     0.00000
     0.70000     0.00000     0.00000     0.00000
     0.80000     0.00048     0.00066     0.00000
     0.90000     0.02008     0.02365     0.00000
     1.00000     0.11496     0.11818     0.00000
     1.10000     0.14136     0.14327     0.00000
     1.20000     0.32470     0.36431     0.00000
     1.30000     1.34396     1.50856     0.00000
     1.40000     2.18032     2.15025     0.00000
     1.50000     0.52948     0.45298     0.00000
     1.60000     0.30118     0.37764     0.00000
     1.70000     3.17152     3.54350     0.00000
     1.80000     5.30076     5.25680     0.00000
     1.90000     3.35671     3.33085     0.00001
     2.00000     2.56735     2.56886     0.00110
     2.10000     2.48530     2.54836     0.06673
     2.20000     3.38915     3.48009     0.55106
     2.30000     2.26873     2.12551     0.62803
     2.40000     0.49178     0.44070     0.46870
     2.50000     0.24628     0.23585     2.02433
     2.60000     1.32374     1.30478     1.60657
     2.70000     2.56157     2.62665     0.21369
     2.80000     3.77127     4.13249     0.36589
     2.90000     7.14697     7.16765     2.00377
     3.00000     6.86389     6.97531     2.48322
     3.10000     5.54352     5.53872     0.65714
     3.20000     5.25685     5.42769     0.73472
     3.30000     5.34032     5.14996     3.85505
     3.40000     4.92816     4.87477     7.65901
     3.50000     5.82646     5.91596     7.44764
     3.60000     4.78849     4.96949     6.52385
     3.70000     7.58537     8.12226     8.10239
     3.80000    14.69796    15.25709     9.28366
     3.90000    15.29795    15.16231     6.09067
     4.00000    13.20706    13.09604    11.55113
     4.10000    13.85126    13.94080    16.93618
     4.20000    12.56112    12.30257    14.66817
     4.30000    10.88815    10.89685     7.54403
     4.40000    12.38537    12.40223     8.52513
     4.50000    14.79008    14.90471    12.34049
     4.60000    16.32546    16.41032    10.58850
     4.70000    14.96200    15.01454    11.00717
     4.80000    14.10979    14.42309     9.64175
     4.90000    14.45385    14.31678     9.93152
     5.00000    11.40367    11.19765    10.61154
```

### At 300 K, pattern 1, forward

The least gap on the mesh is 0.7848 eV. VASP printed these diagonal components:

```
  frequency dependent IMAGINARY DIELECTRIC FUNCTION (independent particle, no local field effects) density-density
     E(ev)      X         Y         Z
     0.50000     0.00013     0.00004     0.00000
     0.60000     0.01360     0.00405     0.00004
     0.70000     0.20242     0.06339     0.00056
     0.80000     0.44716     0.21251     0.00152
     0.90000     0.26928     0.36251     0.00175
     1.00000     0.16075     0.25974     0.00137
     1.10000     0.18361     0.18585     0.00193
     1.20000     0.58149     0.51557     0.00131
     1.30000     1.41275     1.25949     0.00067
     1.40000     1.23241     1.27325     0.00094
     1.50000     1.54751     0.96766     0.00305
     1.60000     2.49427     2.02755     0.00941
     1.70000     3.04960     3.34332     0.01016
     1.80000     4.27898     3.78614     0.01396
     1.90000     4.11955     3.81313     0.07399
     2.00000     2.62437     3.58090     0.33982
     2.10000     2.08737     2.71110     0.56797
     2.20000     1.66196     2.00095     0.83207
     2.30000     1.01472     1.17802     1.69264
     2.40000     1.05446     1.03136     1.24476
     2.50000     2.04741     1.73625     0.55248
     2.60000     3.38712     2.36832     1.08497
     2.70000     4.09989     3.24739     1.91742
     2.80000     4.87814     5.45541     1.84108
     2.90000     5.70609     6.63655     1.80128
     3.00000     6.25905     5.45420     2.70467
     3.10000     5.43536     5.97768     4.53342
     3.20000     5.11718     6.22242     5.93562
     3.30000     6.10116     6.16175     6.05033
     3.40000     6.76023     5.88989     6.79125
     3.50000     8.18077     8.20925     7.96809
     3.60000     9.56137    10.98935     8.72298
     3.70000    10.85675    11.08351     9.07398
     3.80000    12.12963    12.10659     9.62942
     3.90000    12.65861    13.80110     9.82819
     4.00000    12.09750    13.46809    10.50476
     4.10000    12.00867    12.23847    10.39991
     4.20000    12.82657    12.56491     9.56099
     4.30000    12.95422    12.87552     9.51585
     4.40000    13.14092    13.97963     9.42711
     4.50000    13.72646    15.15088     9.36868
     4.60000    14.11089    15.48604     9.66808
     4.70000    14.09408    14.83115    10.13128
     4.80000    13.42337    13.67067    10.19962
     4.90000    12.60440    12.23717     9.89745
     5.00000    11.74988    11.20377     9.37874
```

### At 300 K, pattern 1, reversed

The least gap on the mesh is 0.8171 eV. VASP printed these diagonal components:

```
  frequency dependent IMAGINARY DIELECTRIC FUNCTION (independent particle, no local field effects) density-density
     E(ev)      X         Y         Z
     0.50000     0.00001     0.00001     0.00000
     0.60000     0.00157     0.00208     0.00003
     0.70000     0.04687     0.05890     0.00073
     0.80000     0.25811     0.24066     0.00281
     0.90000     0.43622     0.25089     0.00166
     1.00000     0.21953     0.34513     0.00110
     1.10000     0.16237     0.42572     0.00251
     1.20000     0.30975     1.11266     0.00188
     1.30000     0.74578     1.72655     0.00104
     1.40000     1.54827     0.88105     0.00026
     1.50000     1.58784     1.66457     0.00054
     1.60000     2.90283     3.79159     0.00399
     1.70000     3.30593     4.38751     0.00912
     1.80000     2.44207     3.16892     0.01909
     1.90000     2.72200     2.44043     0.03752
     2.00000     2.76905     2.72939     0.16439
     2.10000     2.44106     2.82281     0.42088
     2.20000     2.59641     1.96901     0.76440
     2.30000     1.51816     1.14762     1.56867
     2.40000     0.96432     1.22123     1.22316
     2.50000     1.37960     1.90402     0.69651
     2.60000     2.90377     2.93275     1.04681
     2.70000     4.42779     4.97005     1.41833
     2.80000     4.89524     6.14261     1.99555
     2.90000     4.91719     4.76381     1.93608
     3.00000     5.56543     4.87880     2.26159
     3.10000     6.32649     6.27597     3.29649
     3.20000     5.81643     6.28423     4.24221
     3.30000     5.91450     5.33907     5.28507
     3.40000     6.43589     5.84012     6.78618
     3.50000     8.34987     9.58309     7.72833
     3.60000    10.65476    12.26173     8.44515
     3.70000    12.28441    11.59511     8.97967
     3.80000    13.62739    12.03026     9.51390
     3.90000    13.18004    12.82129    10.56293
     4.00000    11.86506    12.45103    11.25817
     4.10000    11.68640    11.39757    10.96783
     4.20000    11.82228    11.42037    10.67629
     4.30000    12.04751    11.78872    10.22390
     4.40000    12.78749    12.55303     9.88275
     4.50000    13.98339    13.86435     9.74782
     4.60000    14.98271    14.36253     9.98524
     4.70000    14.59595    14.24276    10.34607
     4.80000    13.74096    13.50839    10.85724
     4.90000    13.19575    12.59510    11.05429
     5.00000    12.22033    11.93348    10.64741
```

### At 300 K, pattern 2, forward

The least gap on the mesh is 0.8794 eV. VASP printed these diagonal components:

```
  frequency dependent IMAGINARY DIELECTRIC FUNCTION (independent particle, no local field effects) density-density
     E(ev)      X         Y         Z
     0.50000     0.00000     0.00000     0.00000
     0.60000     0.00010     0.00000     0.00000
     0.70000     0.00945     0.00073     0.00006
     0.80000     0.13038     0.02638     0.00080
     0.90000     0.28649     0.19797     0.00168
     1.00000     0.27951     0.28915     0.00133
     1.10000     0.56594     0.35688     0.00206
     1.20000     0.80415     0.44421     0.00139
     1.30000     1.89038     0.72963     0.00123
     1.40000     1.25357     1.74407     0.00067
     1.50000     2.05748     1.27838     0.00027
     1.60000     3.55473     2.57089     0.00211
     1.70000     3.12371     3.01600     0.00789
     1.80000     3.70408     3.04552     0.01542
     1.90000     3.31239     4.08381     0.03523
     2.00000     2.29696     2.80238     0.09154
     2.10000     2.29249     2.11431     0.33238
     2.20000     1.63590     2.30264     0.69426
     2.30000     1.05419     1.48446     1.21736
     2.40000     1.40948     1.16162     1.77608
     2.50000     2.63357     1.62695     0.93266
     2.60000     3.59791     3.33990     0.74408
     2.70000     3.80925     4.29880     1.42326
     2.80000     5.02417     4.13567     2.18486
     2.90000     5.73628     5.25911     2.04634
     3.00000     5.14439     6.00332     1.75476
     3.10000     4.88457     5.63573     2.92173
     3.20000     5.55399     5.34995     4.56364
     3.30000     7.02981     6.64929     6.00110
     3.40000     6.94238     7.16082     7.21719
     3.50000     7.23477     7.43583     7.98685
     3.60000     9.56607     9.59415     8.26755
     3.70000    11.59318    12.17595     8.73502
     3.80000    12.56341    13.78887     9.65628
     3.90000    12.45458    12.72724    10.99513
     4.00000    12.22672    12.65934    11.69179
     4.10000    11.98636    12.70114    11.43820
     4.20000    11.90214    12.59126    11.03953
     4.30000    12.61724    13.08565    10.50607
     4.40000    12.99494    14.17452    10.09693
     4.50000    13.47939    14.22579    10.01064
     4.60000    13.93095    14.15080    10.23915
     4.70000    13.89135    14.53944    10.37616
     4.80000    13.49814    14.09974    10.65126
     4.90000    12.81618    12.51738    10.35244
     5.00000    11.88908    11.73265    10.02021
```

### At 300 K, pattern 2, reversed

The least gap on the mesh is 0.7739 eV. VASP printed these diagonal components:

```
  frequency dependent IMAGINARY DIELECTRIC FUNCTION (independent particle, no local field effects) density-density
     E(ev)      X         Y         Z
    0.500000    0.000054    0.000130    0.000001
    0.600000    0.006228    0.011740    0.000128
    0.700000    0.115646    0.150481    0.001598
    0.800000    0.350129    0.291865    0.002952
    0.900000    0.256519    0.258233    0.002191
    1.000000    0.385910    0.634841    0.004214
    1.100000    0.667882    0.576730    0.002597
    1.200000    1.329567    1.148037    0.002015
    1.300000    0.663412    0.898025    0.000906
    1.400000    0.173825    0.310735    0.000276
    1.500000    1.401203    1.601825    0.002087
    1.600000    3.295468    2.789162    0.005882
    1.700000    3.991042    3.538763    0.015138
    1.800000    3.824340    4.242975    0.030092
    1.900000    3.151393    4.271434    0.082269
    2.000000    2.947020    3.008515    0.329134
    2.100000    2.991548    2.639038    0.669082
    2.200000    1.700742    1.659642    1.377086
    2.300000    0.749592    0.724776    1.711160
    2.400000    0.773526    0.977044    0.597932
    2.500000    1.405252    2.217293    0.580490
    2.600000    2.955916    3.453289    1.061092
    2.700000    3.933896    4.077258    1.846696
    2.800000    5.040301    5.383768    2.018198
    2.900000    5.887981    6.117731    1.623897
    3.000000    5.805323    6.030739    2.274741
    3.100000    6.234256    5.626329    3.910219
    3.200000    5.127227    4.981140    5.588716
    3.300000    5.583505    5.974445    6.232975
    3.400000    6.467186    6.608697    6.525535
    3.500000    7.519153    7.636319    7.501805
    3.600000    9.225949    9.736672    8.304722
    3.700000   10.812979   11.770374    8.864824
    3.800000   12.984119   13.631991    9.269478
    3.900000   13.151701   12.257858   10.091783
    4.000000   12.262066   11.930037   10.487023
    4.100000   12.140825   11.931249    9.809371
    4.200000   12.401338   11.783796    9.249095
    4.300000   12.386310   12.453635    9.127171
    4.400000   12.690644   12.784065    9.228622
    4.500000   13.974602   13.439184    9.550404
    4.600000   15.007823   14.181356    9.955482
    4.700000   15.093747   14.050927   10.164765
    4.800000   15.271666   13.666867   10.359293
    4.900000   13.982029   13.604939    9.966684
    5.000000   11.380338   12.258425    9.607700
```

### The onset and the weight

VASP's data file has the same curves more finely. Averaged over the three directions, over steps of 0.02 eV, and over each pair of arrangements, they are:

```
E (eV), at rest, pattern 1, pattern 2
0.52 0.0000 0.0001 0.0001
0.54 0.0000 0.0003 0.0003
0.56 0.0000 0.0007 0.0006
0.58 0.0000 0.0016 0.0015
0.60 0.0000 0.0037 0.0031
0.62 0.0000 0.0075 0.0062
0.64 0.0000 0.0143 0.0114
0.66 0.0000 0.0251 0.0195
0.68 0.0000 0.0411 0.0312
0.70 0.0000 0.0625 0.0465
0.72 0.0000 0.0886 0.0648
0.74 0.0000 0.1175 0.0846
0.76 0.0001 0.1464 0.1040
0.78 0.0002 0.1724 0.1207
0.80 0.0004 0.1934 0.1335
0.82 0.0010 0.2085 0.1419
0.84 0.0021 0.2180 0.1472
0.86 0.0044 0.2227 0.1516
0.88 0.0084 0.2234 0.1576
0.90 0.0148 0.2202 0.1675
0.92 0.0240 0.2132 0.1824
0.94 0.0361 0.2028 0.2017
0.96 0.0502 0.1901 0.2236
0.98 0.0647 0.1768 0.2457
1.00 0.0775 0.1648 0.2656
1.02 0.0866 0.1554 0.2826
1.04 0.0913 0.1496 0.2975
1.06 0.0925 0.1479 0.3133
1.08 0.0926 0.1512 0.3337
1.10 0.0953 0.1609 0.3627
1.12 0.1036 0.1800 0.4025
1.14 0.1200 0.2124 0.4526
1.16 0.1456 0.2623 0.5096
1.18 0.1815 0.3322 0.5678
1.20 0.2309 0.4213 0.6209
1.22 0.3008 0.5240 0.6635
1.24 0.4016 0.6302 0.6924
1.26 0.5433 0.7275 0.7067
1.28 0.7298 0.8049 0.7075
1.30 0.9515 0.8560 0.6967
1.32 1.1821 0.8804 0.6766
1.34 1.3817 0.8825 0.6503
1.36 1.5077 0.8691 0.6217
1.38 1.5290 0.8470 0.5961
1.40 1.4374 0.8230 0.5819
1.42 1.2510 0.8047 0.5899
1.44 1.0071 0.8007 0.6332
1.46 0.7499 0.8206 0.7234
1.48 0.5168 0.8733 0.8667
1.50 0.3311 0.9644 1.0590
1.52 0.2012 1.0957 1.2844
1.54 0.1262 1.2636 1.5179
1.56 0.1032 1.4591 1.7326
1.58 0.1344 1.6675 1.9074
1.60 0.2316 1.8700 2.0335
1.62 0.4152 2.0478 2.1152
1.64 0.7075 2.1866 2.1662
1.66 1.1216 2.2802 2.2035
1.68 1.6466 2.3314 2.2403
1.70 2.2378 2.3496 2.2824
1.72 2.8172 2.3463 2.3284
1.74 3.2916 2.3322 2.3733
1.76 3.5808 2.3150 2.4130
1.78 3.6473 2.2989 2.4467
1.80 3.5106 2.2849 2.4770
1.82 3.2387 2.2719 2.5059
1.84 2.9195 2.2580 2.5310
1.86 2.6270 2.2419 2.5441
1.88 2.3982 2.2229 2.5330
1.90 2.2316 2.2009 2.4869
1.92 2.1037 2.1757 2.4020
1.94 1.9907 2.1466 2.2845
1.96 1.8832 2.1130 2.1503
1.98 1.7872 2.0753 2.0204
2.00 1.7143 2.0346 1.9150
2.02 1.6700 1.9928 1.8469
2.04 1.6506 1.9517 1.8175
2.06 1.6486 1.9126 1.8175
2.08 1.6626 1.8761 1.8305
2.10 1.7029 1.8419 1.8386
2.12 1.7870 1.8088 1.8282
2.14 1.9262 1.7743 1.7927
2.16 2.1118 1.7354 1.7323
2.18 2.3096 1.6899 1.6527
2.20 2.4675 1.6371 1.5615
2.22 2.5338 1.5791 1.4665
2.24 2.4760 1.5192 1.3743
2.26 2.2924 1.4609 1.2897
2.28 2.0101 1.4058 1.2166
2.30 1.6737 1.3533 1.1580
2.32 1.3303 1.3014 1.1160
2.34 1.0183 1.2491 1.0916
2.36 0.7633 1.1982 1.0842
2.38 0.5793 1.1541 1.0928
2.40 0.4718 1.1246 1.1170
2.42 0.4401 1.1177 1.1581
2.44 0.4771 1.1391 1.2196
2.46 0.5689 1.1915 1.3063
2.48 0.6956 1.2749 1.4220
2.50 0.8350 1.3878 1.5677
2.52 0.9684 1.5277 1.7401
2.54 1.0866 1.6921 1.9320
2.56 1.1927 1.8772 2.1334
2.58 1.2978 2.0777 2.3340
2.60 1.4124 2.2875 2.5243
2.62 1.5366 2.5007 2.6978
2.64 1.6560 2.7135 2.8518
2.66 1.7479 2.9249 2.9876
2.68 1.7948 3.1359 3.1114
2.70 1.7998 3.3467 3.2319
2.72 1.7950 3.5549 3.3582
2.74 1.8364 3.7540 3.4963
2.76 1.9872 3.9340 3.6471
2.78 2.2938 4.0848 3.8059
2.80 2.7648 4.1988 3.9638
2.82 3.3623 4.2734 4.1103
2.84 4.0099 4.3114 4.2362
2.86 4.6157 4.3202 4.3349
2.88 5.1023 4.3103 4.4037
2.90 5.4295 4.2939 4.4437
2.92 5.6011 4.2839 4.4601
2.94 5.6525 4.2931 4.4622
2.96 5.6269 4.3322 4.4622
2.98 5.5534 4.4083 4.4728
3.00 5.4373 4.5227 4.5038
3.02 5.2642 4.6698 4.5587
3.04 5.0163 4.8375 4.6332
3.06 4.6895 5.0097 4.7172
3.08 4.3062 5.1699 4.7984
3.10 3.9171 5.3056 4.8679
3.12 3.5915 5.4103 4.9235
3.14 3.3970 5.4848 4.9712
3.16 3.3763 5.5357 5.0229
3.18 3.5293 5.5722 5.0934
3.20 3.8095 5.6031 5.1968
3.22 4.1383 5.6350 5.3428
3.24 4.4335 5.6710 5.5330
3.26 4.6388 5.7119 5.7596
3.28 4.7432 5.7577 6.0046
3.30 4.7816 5.8092 6.2432
3.32 4.8176 5.8704 6.4506
3.34 4.9174 5.9492 6.6091
3.36 5.1236 6.0577 6.7146
3.38 5.4384 6.2105 6.7776
3.40 5.8203 6.4215 6.8208
3.42 6.1948 6.6994 6.8726
3.44 6.4794 7.0441 6.9593
3.46 6.6121 7.4453 7.0993
3.48 6.5734 7.8838 7.2995
3.50 6.3915 8.3359 7.5551
3.52 6.1278 8.7776 7.8520
3.54 5.8523 9.1883 8.1715
3.56 5.6220 9.5523 8.4957
3.58 5.4745 9.8587 8.8119
3.60 5.4357 10.1019 9.1152
3.62 5.5335 10.2826 9.4093
3.64 5.8047 10.4087 9.7031
3.66 6.2881 10.4964 10.0065
3.68 7.0064 10.5680 10.3258
3.70 7.9474 10.6474 10.6590
3.72 9.0548 10.7545 10.9952
3.74 10.2343 10.9001 11.3158
3.76 11.3701 11.0832 11.5987
3.78 12.3451 11.2913 11.8237
3.80 13.0586 11.5052 11.9777
3.82 13.4418 11.7045 12.0587
3.84 13.4742 11.8728 12.0761
3.86 13.1974 12.0015 12.0485
3.88 12.7181 12.0894 11.9985
3.90 12.1912 12.1400 11.9472
3.92 11.7799 12.1581 11.9086
3.94 11.6079 12.1465 11.8876
3.96 11.7228 12.1056 11.8809
3.98 12.0907 12.0358 11.8800
4.00 12.6215 11.9396 11.8754
4.02 13.2108 11.8248 11.8597
4.04 13.7743 11.7042 11.8293
4.06 14.2612 11.5934 11.7846
4.08 14.6442 11.5065 11.7290
4.10 14.8994 11.4519 11.6679
4.12 14.9932 11.4298 11.6078
4.14 14.8839 11.4325 11.5551
4.16 14.5384 11.4483 11.5161
4.18 13.9533 11.4657 11.4956
4.20 13.1701 11.4782 11.4958
4.22 12.2756 11.4856 11.5159
4.24 11.3866 11.4925 11.5517
4.26 10.6229 11.5055 11.5973
4.28 10.0769 11.5300 11.6465
4.30 9.7924 11.5685 11.6960
4.32 9.7596 11.6214 11.7453
4.34 9.9287 11.6875 11.7971
4.36 10.2375 11.7663 11.8548
4.38 10.6378 11.8578 11.9209
4.40 11.1086 11.9627 11.9954
4.42 11.6478 12.0811 12.0765
4.44 12.2507 12.2120 12.1622
4.46 12.8868 12.3524 12.2519
4.48 13.4951 12.4972 12.3464
4.50 14.0015 12.6396 12.4470
4.52 14.3489 12.7722 12.5529
4.54 14.5237 12.8878 12.6597
4.56 14.5590 12.9816 12.7599
4.58 14.5141 13.0514 12.8451
4.60 14.4413 13.0979 12.9095
4.62 14.3622 13.1235 12.9525
4.64 14.2649 13.1302 12.9783
4.66 14.1225 13.1187 12.9942
4.68 13.9182 13.0885 13.0069
4.70 13.6597 13.0390 13.0193
4.72 13.3780 12.9707 13.0295
4.74 13.1144 12.8859 13.0317
4.76 12.9058 12.7881 13.0187
4.78 12.7754 12.6807 12.9838
4.80 12.7296 12.5664 12.9227
4.82 12.7579 12.4467 12.8333
4.84 12.8330 12.3227 12.7153
4.86 12.9132 12.1951 12.5697
4.88 12.9488 12.0644 12.3986
4.90 12.8929 11.9304 12.2056
4.92 12.7143 11.7922 11.9961
4.94 12.4087 11.6482 11.7774
4.96 12.0008 11.4982 11.5579
4.98 11.5376 11.3437 11.3461
5.00 11.0740 11.1894 11.1494
```

Each is summed from zero, a row standing for 0.01 eV on either side, and the table gives the photon energy by which the area reaches each value. Areas are used since the mesh leaves spikes in the curve itself.

| Area under ε₂ from zero (eV) | Reached at rest by (eV) | At 300 K, pattern 1 (eV) | At 300 K, pattern 2 (eV) | Shift (meV) |
| --- | --- | --- | --- | --- |
| 0.01 | 1.058 | 0.769 | 0.791 | −278 ± 11 |
| 0.03 | 1.208 | 0.868 | 0.922 | −313 ± 27 |
| 0.1 | 1.319 | 1.206 | 1.152 | −140 ± 27 |
| 0.3 | 1.489 | 1.461 | 1.465 | −26 ± 2 |
| 1 | 1.887 | 1.834 | 1.821 | −60 ± 7 |
| 3 | 2.921 | 2.808 | 2.799 | −117 ± 4 |

The area in each window, in eV, shows how the motion changes the absorption there.

| Window (eV) | At rest | At 300 K |
| --- | --- | --- |
| 0.5 to 1.0 | 0.0049 | 0.0521 ± 0.0045 |
| 1.0 to 1.5 | 0.2987 | 0.2809 ± 0.0033 |
| 1.5 to 2.0 | 0.9195 | 1.0580 ± 0.0313 |
| 2.0 to 2.5 | 0.7508 | 0.7457 ± 0.0143 |
| 2.5 to 3.0 | 1.4652 | 1.7163 ± 0.0085 |
| 3.0 to 3.5 | 2.4305 | 2.9249 ± 0.0190 |
| 3.5 to 4.0 | 4.7777 | 5.4147 ± 0.0615 |
| 4.0 to 4.5 | 6.2349 | 5.8811 ± 0.0161 |
| 4.5 to 5.0 | 6.6633 | 6.2820 ± 0.0152 |

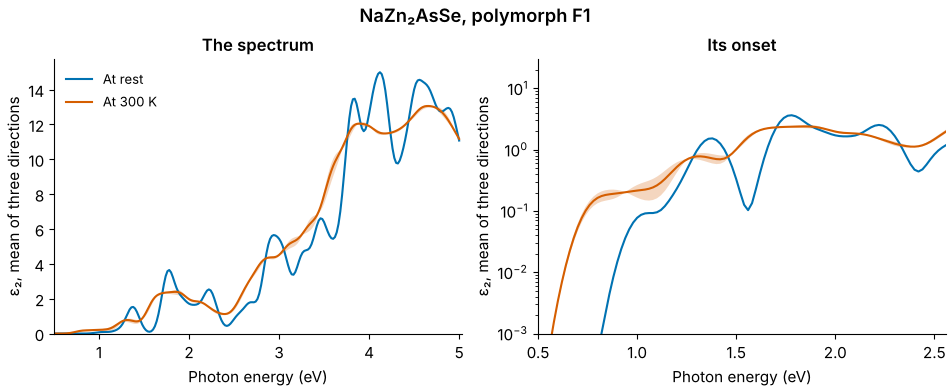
The imaginary part of the permittivity in a supercell of 90 atoms, at rest and displaced as at 300 K, on a linear and a logarithmic scale. The shading spans the two pairs of arrangements. Both curves have the same Gaussian smearing of 0.1 eV.

### Limits

The mesh's least gap at rest is 1.03 eV, against 0.86 eV at the wave vectors where the gap's shift is followed. A mesh this coarse can leave false peaks in either curve, and no finer one was tried.

The smallest areas can follow the smearing's tail and each arrangement's outermost levels, whose least gaps on the mesh are 0.78, 0.82, 0.88 and 0.77 eV. Those depend on the supercell's size, so these shifts aren't the gap's.

Electrons and holes don't interact, the gap is that of r²SCAN+rVV10, and spin–orbit coupling, thermal expansion and polar waves longer than the supercell are left out.

The bars are half the difference between two pairs of arrangements, and at least one in the last digit. They cover sampling alone, and two pairs can agree by chance.

The displacements are those of PET-MAD's harmonic phonons, and DFT's restoring work on them is 1.09 times the harmonic one.

### Wall time and hardware

VASP, r²SCAN+rVV10, self-consistent density and optical spectrum of a supercell of 90 atoms: a median of 26 min of wall time each (22 to 26 over 5 runs, to the nearest minute), on 60 virtual x86-64 CPUs of shared hosts, with one rank on each or on every other one

## Molecular dynamics of NaZn2AsSe, polymorph F1

Classical molecular dynamics in a learned interatomic potential, by velocity Verlet with stochastic rescaling of the velocities and of the cell, which sample the constant-temperature, constant-pressure ensemble. It asks whether the structure survives heat, where it melts, and how its atoms move. The nuclei are classical, which overstates the heat capacity and the expansion of light or stiffly bound atoms near room temperature, and understates their motion. The potential has no explicit electrons. The runs last tens of picoseconds in small boxes, so surviving them shows that nothing happens quickly, and says nothing of slow decomposition.

Polymorph F1 has several orderings. Only S4 was run, and it stands for orderings that have 60% of the weight at 300 K. No run is long enough for the orderings to come to equilibrium, so each keeps the one that it began with unless atoms are seen to move.

### The box

Relaxed again in the learned potential, the cell has 10 atoms, with a = 4.109, b = 4.109 and c = 14.558 Å, α = 90.0°, β = 90.0° and γ = 120.0°. Its volume is 21.285 Å³ per atom, 1.1% more than in r²SCAN+rVV10. This is the smallest cell with its shortest edges, and all directions below refer to it.

| Atom | Element | x | y | z |
| --- | --- | --- | --- | --- |
| 1 | Na | 0.0000 | 0.0000 | 0.0000 |
| 2 | Na | 0.0000 | 0.0000 | 0.5000 |
| 3 | Zn | 0.6667 | 0.3333 | 0.6962 |
| 4 | Zn | 0.3333 | 0.6667 | 0.8398 |
| 5 | Zn | 0.6667 | 0.3333 | 0.1602 |
| 6 | Zn | 0.3333 | 0.6667 | 0.3038 |
| 7 | As | 0.6667 | 0.3333 | 0.8663 |
| 8 | As | 0.3333 | 0.6667 | 0.1337 |
| 9 | Se | 0.3333 | 0.6667 | 0.6296 |
| 10 | Se | 0.6667 | 0.3333 | 0.3704 |

It was repeated 5×4×1 times, which gives 200 atoms and a box 14.2 Å wide at its narrowest. The time step was 3 fs, set by the lightest atom.

### Heating until it flows

Three independent runs began at 100 K and were heated at 20 K/ps at zero pressure, with the cell free to change size and shape. The first run's table has every element. Each row is a mean over 2 ps. An element's order is the projection of its 20 strongest Bragg amplitudes on those of the crystal at rest, Re Σ F(hkl) F₀(hkl)* / Σ |F₀(hkl)|². Vibration lowers it gently, and melting takes it to 0. Its move is the mean squared shift, in Å², of its atoms' mean positions since two rows before. The order counts as lost from where its mean over the atoms stays under 0.25, which sliding layers or turning groups can bring about too. The box flows from where every element's move stays over 1.5 Å².

| T (K) | Enthalpy (meV/atom) | V (Å³/atom) | Na order | Zn order | As order | Se order | Mean order | Na move | Zn move | As move | Se move |
| --- | --- | --- | --- | --- | --- | --- | --- | --- | --- | --- | --- |
| 120 | 0.0 | 21.455 | 0.98 | 0.98 | 0.99 | 0.99 | 0.99 | 0.00 | 0.00 | 0.00 | 0.00 |
| 160 | 11.1 | 21.404 | 0.98 | 0.98 | 0.99 | 0.99 | 0.98 | 0.00 | 0.00 | 0.00 | 0.00 |
| 199 | 19.6 | 21.575 | 0.97 | 0.97 | 0.98 | 0.98 | 0.97 | 0.00 | 0.00 | 0.00 | 0.00 |
| 239 | 29.6 | 21.492 | 0.97 | 0.96 | 0.98 | 0.98 | 0.97 | 0.00 | 0.00 | 0.00 | 0.00 |
| 279 | 40.8 | 21.574 | 0.96 | 0.95 | 0.98 | 0.98 | 0.96 | 0.00 | 0.00 | 0.00 | 0.00 |
| 319 | 52.3 | 21.673 | 0.95 | 0.94 | 0.98 | 0.97 | 0.96 | 0.00 | 0.00 | 0.00 | 0.00 |
| 358 | 64.6 | 21.693 | 0.94 | 0.94 | 0.97 | 0.97 | 0.95 | 0.00 | 0.00 | 0.00 | 0.00 |
| 398 | 77.5 | 21.794 | 0.94 | 0.93 | 0.97 | 0.97 | 0.95 | 0.00 | 0.00 | 0.00 | 0.00 |
| 438 | 85.5 | 21.787 | 0.93 | 0.93 | 0.96 | 0.96 | 0.94 | 0.00 | 0.00 | 0.00 | 0.00 |
| 478 | 92.4 | 21.844 | 0.93 | 0.92 | 0.97 | 0.96 | 0.94 | 0.00 | 0.00 | 0.00 | 0.00 |
| 518 | 104.7 | 21.937 | 0.91 | 0.91 | 0.96 | 0.96 | 0.93 | 0.00 | 0.00 | 0.00 | 0.00 |
| 557 | 114.5 | 21.783 | 0.91 | 0.90 | 0.96 | 0.95 | 0.92 | 0.00 | 0.00 | 0.00 | 0.00 |
| 597 | 126.6 | 21.872 | 0.91 | 0.89 | 0.95 | 0.95 | 0.92 | 0.00 | 0.00 | 0.00 | 0.00 |
| 637 | 137.8 | 22.156 | 0.89 | 0.90 | 0.95 | 0.95 | 0.92 | 0.00 | 0.00 | 0.00 | 0.00 |
| 677 | 156.2 | 22.181 | 0.88 | 0.88 | 0.95 | 0.94 | 0.91 | 0.00 | 0.01 | 0.00 | 0.00 |
| 716 | 154.5 | 22.321 | 0.88 | 0.88 | 0.95 | 0.95 | 0.91 | 0.00 | 0.00 | 0.00 | 0.00 |
| 756 | 175.0 | 22.236 | 0.88 | 0.85 | 0.94 | 0.93 | 0.89 | 0.00 | 0.01 | 0.00 | 0.00 |
| 796 | 180.2 | 22.434 | 0.86 | 0.85 | 0.94 | 0.93 | 0.89 | 0.00 | 0.01 | 0.00 | 0.00 |
| 836 | 187.9 | 22.128 | 0.87 | 0.85 | 0.94 | 0.93 | 0.89 | 0.00 | 0.01 | 0.00 | 0.01 |
| 876 | 207.9 | 22.416 | 0.86 | 0.83 | 0.93 | 0.91 | 0.87 | 0.00 | 0.01 | 0.00 | 0.01 |
| 915 | 221.5 | 22.550 | 0.85 | 0.83 | 0.93 | 0.92 | 0.87 | 0.01 | 0.01 | 0.00 | 0.01 |
| 955 | 220.5 | 22.401 | 0.85 | 0.83 | 0.93 | 0.92 | 0.87 | 0.01 | 0.01 | 0.00 | 0.00 |
| 995 | 234.8 | 22.266 | 0.84 | 0.82 | 0.94 | 0.91 | 0.86 | 0.01 | 0.01 | 0.00 | 0.01 |
| 1035 | 247.1 | 22.579 | 0.84 | 0.81 | 0.93 | 0.90 | 0.86 | 0.01 | 0.01 | 0.00 | 0.01 |
| 1074 | 253.9 | 22.541 | 0.82 | 0.79 | 0.91 | 0.90 | 0.84 | 0.01 | 0.01 | 0.00 | 0.01 |
| 1114 | 277.4 | 22.858 | 0.81 | 0.78 | 0.90 | 0.89 | 0.83 | 0.01 | 0.02 | 0.00 | 0.01 |
| 1154 | 284.0 | 22.824 | 0.80 | 0.78 | 0.90 | 0.89 | 0.83 | 0.01 | 0.01 | 0.00 | 0.01 |
| 1194 | 304.9 | 22.914 | 0.78 | 0.77 | 0.90 | 0.88 | 0.82 | 0.01 | 0.02 | 0.01 | 0.01 |
| 1234 | 305.1 | 23.177 | 0.77 | 0.77 | 0.90 | 0.88 | 0.82 | 0.01 | 0.02 | 0.01 | 0.02 |
| 1273 | 324.6 | 23.007 | 0.79 | 0.75 | 0.90 | 0.87 | 0.81 | 0.01 | 0.02 | 0.01 | 0.01 |
| 1313 | 323.7 | 23.169 | 0.78 | 0.75 | 0.88 | 0.86 | 0.80 | 0.01 | 0.02 | 0.01 | 0.01 |
| 1353 | 353.1 | 23.379 | 0.76 | 0.71 | 0.87 | 0.84 | 0.78 | 0.03 | 0.03 | 0.01 | 0.02 |
| 1393 | 343.8 | 23.222 | 0.77 | 0.72 | 0.89 | 0.86 | 0.79 | 0.02 | 0.03 | 0.01 | 0.01 |
| 1433 | 363.1 | 23.203 | 0.76 | 0.71 | 0.88 | 0.87 | 0.78 | 0.02 | 0.06 | 0.01 | 0.02 |
| 1472 | 387.3 | 23.544 | 0.73 | 0.71 | 0.87 | 0.84 | 0.77 | 0.02 | 0.04 | 0.01 | 0.02 |
| 1512 | 423.0 | 23.762 | 0.71 | 0.67 | 0.85 | 0.81 | 0.74 | 0.02 | 0.08 | 0.01 | 0.02 |
| 1552 | 422.7 | 23.603 | 0.73 | 0.66 | 0.84 | 0.84 | 0.74 | 0.02 | 0.06 | 0.01 | 0.03 |
| 1592 | 429.3 | 23.866 | 0.67 | 0.66 | 0.86 | 0.81 | 0.73 | 0.44 | 0.13 | 0.01 | 0.04 |
| 1631 | 439.8 | 23.916 | 0.69 | 0.63 | 0.84 | 0.80 | 0.72 | 0.32 | 0.30 | 0.01 | 0.04 |
| 1671 | 468.6 | 24.365 | 0.62 | 0.60 | 0.82 | 0.77 | 0.68 | 0.21 | 0.36 | 0.01 | 0.06 |
| 1711 | 449.4 | 23.667 | 0.66 | 0.63 | 0.83 | 0.78 | 0.71 | 1.00 | 0.18 | 0.02 | 0.05 |
| 1751 | 498.6 | 24.244 | 0.61 | 0.59 | 0.84 | 0.76 | 0.68 | 0.49 | 0.12 | 0.02 | 0.05 |
| 1791 | 493.0 | 24.206 | 0.61 | 0.57 | 0.84 | 0.74 | 0.67 | 1.86 | 0.19 | 0.02 | 0.06 |
| 1830 | 517.5 | 24.484 | 0.62 | 0.54 | 0.79 | 0.75 | 0.65 | 5.36 | 0.60 | 0.03 | 0.06 |
| 1870 | 600.9 | 24.998 | 0.41 | 0.40 | 0.71 | 0.66 | 0.52 | 4.17 | 1.45 | 0.09 | 0.21 |
| 1910 | 636.5 | 25.284 | 0.30 | 0.28 | 0.69 | 0.54 | 0.42 | 9.24 | 4.06 | 0.12 | 0.32 |
| 1950 | 670.5 | 25.396 | 0.24 | 0.18 | 0.52 | 0.46 | 0.31 | 15.92 | 8.29 | 0.68 | 0.74 |
| 1989 | 737.3 | 26.425 | 0.05 | 0.04 | 0.21 | 0.20 | 0.11 | 17.18 | 14.26 | 2.71 | 2.51 |
| 2029 | 768.9 | 27.646 | 0.00 | 0.01 | 0.06 | 0.09 | 0.03 | 20.07 | 17.90 | 7.67 | 6.77 |
| 2069 | 820.7 | 27.978 | 0.01 | 0.02 | 0.04 | 0.02 | 0.02 | 34.59 | 19.90 | 9.14 | 8.82 |
| 2109 | 853.8 | 28.642 | 0.01 | 0.00 | 0.06 | 0.00 | 0.01 | 37.97 | 26.28 | 12.51 | 11.51 |
| 2149 | 830.5 | 28.271 | 0.00 | 0.00 | 0.03 | 0.02 | 0.01 | 41.60 | 30.96 | 17.65 | 15.22 |

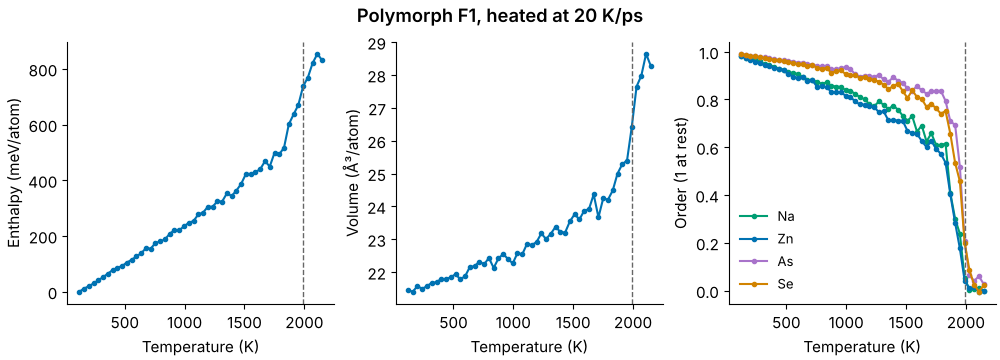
The enthalpy (from the first point), volume and each element's order as polymorph F1 is heated at 20 K/ps in the learned potential. The dashed line, at 1989 K, is where the order's mean over the atoms falls under 0.25 for good.

Heated at 20 K/ps, the crystal lost its order at about 1989 K and flowed from there. A perfect crystal with no surface superheats at this rate, so it would melt below where it flowed.

Another run, with the order's mean over the atoms, and the least move among the elements:

| T (K) | Enthalpy (meV/atom) | V (Å³/atom) | Mean order | Move |
| --- | --- | --- | --- | --- |
| 120 | 0.0 | 21.408 | 0.99 | 0.00 |
| 160 | 10.4 | 21.451 | 0.98 | 0.00 |
| 199 | 20.5 | 21.500 | 0.97 | 0.00 |
| 239 | 29.6 | 21.546 | 0.97 | 0.00 |
| 279 | 40.0 | 21.591 | 0.96 | 0.00 |
| 319 | 49.8 | 21.716 | 0.96 | 0.00 |
| 358 | 63.5 | 21.802 | 0.95 | 0.00 |
| 398 | 73.7 | 21.706 | 0.95 | 0.00 |
| 438 | 88.9 | 21.898 | 0.94 | 0.00 |
| 478 | 92.8 | 21.781 | 0.94 | 0.00 |
| 518 | 104.9 | 21.857 | 0.93 | 0.00 |
| 557 | 118.9 | 22.107 | 0.93 | 0.00 |
| 597 | 128.4 | 22.036 | 0.92 | 0.00 |
| 637 | 132.2 | 21.981 | 0.92 | 0.00 |
| 677 | 154.2 | 22.072 | 0.91 | 0.00 |
| 716 | 165.1 | 22.323 | 0.90 | 0.00 |
| 756 | 159.8 | 22.158 | 0.90 | 0.00 |
| 796 | 173.1 | 22.230 | 0.90 | 0.00 |
| 836 | 190.3 | 22.408 | 0.88 | 0.00 |
| 876 | 210.3 | 22.608 | 0.87 | 0.00 |
| 915 | 221.7 | 22.725 | 0.87 | 0.00 |
| 955 | 227.8 | 22.812 | 0.86 | 0.00 |
| 995 | 241.6 | 22.575 | 0.85 | 0.00 |
| 1035 | 241.5 | 22.609 | 0.86 | 0.00 |
| 1074 | 264.3 | 22.684 | 0.84 | 0.00 |
| 1114 | 271.2 | 22.822 | 0.84 | 0.01 |
| 1154 | 277.9 | 22.548 | 0.84 | 0.00 |
| 1194 | 279.4 | 22.353 | 0.83 | 0.01 |
| 1234 | 309.2 | 22.826 | 0.82 | 0.00 |
| 1273 | 322.4 | 22.961 | 0.82 | 0.01 |
| 1313 | 338.4 | 22.999 | 0.80 | 0.00 |
| 1353 | 347.8 | 23.115 | 0.80 | 0.01 |
| 1393 | 358.2 | 23.261 | 0.79 | 0.01 |
| 1433 | 351.1 | 23.192 | 0.80 | 0.00 |
| 1472 | 372.1 | 23.467 | 0.79 | 0.01 |
| 1512 | 406.1 | 23.594 | 0.76 | 0.01 |
| 1552 | 408.6 | 23.569 | 0.76 | 0.01 |
| 1592 | 428.1 | 23.922 | 0.75 | 0.01 |
| 1631 | 446.6 | 24.201 | 0.72 | 0.01 |
| 1671 | 459.3 | 23.940 | 0.71 | 0.02 |
| 1711 | 454.9 | 24.068 | 0.72 | 0.01 |
| 1751 | 478.3 | 24.507 | 0.69 | 0.02 |
| 1791 | 505.9 | 24.675 | 0.68 | 0.03 |
| 1830 | 533.9 | 24.652 | 0.57 | 0.06 |
| 1870 | 598.8 | 24.871 | 0.48 | 0.17 |
| 1910 | 646.9 | 25.314 | 0.34 | 0.29 |
| 1950 | 718.6 | 26.588 | 0.13 | 2.05 |
| 1989 | 802.7 | 27.221 | 0.03 | 5.73 |
| 2029 | 812.9 | 28.068 | 0.01 | 10.82 |
| 2069 | 845.5 | 28.035 | 0.01 | 14.80 |
| 2109 | 875.0 | 29.077 | 0.01 | 16.95 |
| 2149 | 843.9 | 28.265 | 0.01 | 15.71 |

Another run, with the order's mean over the atoms, and the least move among the elements:

| T (K) | Enthalpy (meV/atom) | V (Å³/atom) | Mean order | Move |
| --- | --- | --- | --- | --- |
| 120 | 0.0 | 21.470 | 0.98 | 0.00 |
| 160 | 10.3 | 21.525 | 0.98 | 0.00 |
| 199 | 19.9 | 21.501 | 0.97 | 0.00 |
| 239 | 30.4 | 21.620 | 0.97 | 0.00 |
| 279 | 41.1 | 21.560 | 0.97 | 0.00 |
| 319 | 50.2 | 21.600 | 0.96 | 0.00 |
| 358 | 64.4 | 21.666 | 0.95 | 0.00 |
| 398 | 70.5 | 21.871 | 0.95 | 0.00 |
| 438 | 82.1 | 21.719 | 0.95 | 0.00 |
| 478 | 97.3 | 21.848 | 0.94 | 0.00 |
| 518 | 108.0 | 21.923 | 0.93 | 0.00 |
| 557 | 114.4 | 21.875 | 0.92 | 0.00 |
| 597 | 124.9 | 21.939 | 0.92 | 0.00 |
| 637 | 135.0 | 21.971 | 0.91 | 0.00 |
| 677 | 152.9 | 22.153 | 0.90 | 0.00 |
| 716 | 160.5 | 22.236 | 0.90 | 0.00 |
| 756 | 168.2 | 22.154 | 0.90 | 0.00 |
| 796 | 184.3 | 22.155 | 0.89 | 0.00 |
| 836 | 177.4 | 22.061 | 0.90 | 0.00 |
| 876 | 201.3 | 22.320 | 0.88 | 0.00 |
| 915 | 212.7 | 22.450 | 0.87 | 0.00 |
| 955 | 212.0 | 22.529 | 0.87 | 0.00 |
| 995 | 232.1 | 22.487 | 0.85 | 0.00 |
| 1035 | 244.8 | 22.673 | 0.85 | 0.01 |
| 1074 | 257.5 | 22.781 | 0.84 | 0.00 |
| 1114 | 287.6 | 22.722 | 0.84 | 0.00 |
| 1154 | 278.1 | 22.693 | 0.83 | 0.01 |
| 1194 | 288.0 | 22.511 | 0.82 | 0.00 |
| 1234 | 291.5 | 22.614 | 0.82 | 0.00 |
| 1273 | 329.6 | 23.098 | 0.80 | 0.01 |
| 1313 | 325.4 | 22.773 | 0.81 | 0.01 |
| 1353 | 358.4 | 23.140 | 0.79 | 0.01 |
| 1393 | 346.9 | 23.161 | 0.79 | 0.01 |
| 1433 | 354.4 | 22.740 | 0.80 | 0.01 |
| 1472 | 380.1 | 23.412 | 0.78 | 0.01 |
| 1512 | 379.1 | 23.426 | 0.76 | 0.01 |
| 1552 | 387.3 | 23.316 | 0.75 | 0.01 |
| 1592 | 414.5 | 23.639 | 0.74 | 0.01 |
| 1631 | 443.1 | 23.467 | 0.72 | 0.01 |
| 1671 | 431.3 | 23.770 | 0.73 | 0.01 |
| 1711 | 446.0 | 23.750 | 0.73 | 0.01 |
| 1751 | 479.1 | 24.077 | 0.72 | 0.01 |
| 1791 | 471.7 | 24.055 | 0.72 | 0.01 |
| 1830 | 498.0 | 24.111 | 0.69 | 0.02 |
| 1870 | 539.0 | 24.334 | 0.65 | 0.02 |
| 1910 | 556.8 | 24.737 | 0.60 | 0.06 |
| 1950 | 621.4 | 25.698 | 0.44 | 0.12 |
| 1989 | 719.0 | 26.905 | 0.23 | 0.79 |
| 2029 | 790.4 | 27.863 | 0.06 | 5.33 |
| 2069 | 805.1 | 28.382 | 0.02 | 11.57 |
| 2109 | 833.8 | 28.555 | 0.01 | 15.75 |
| 2149 | 898.7 | 29.048 | 0.01 | 17.77 |
| 2188 | 898.4 | 29.366 | 0.00 | 17.31 |

Read in the same way, the runs give:

| Run | Order lost (K) | Flows (K) |
| --- | --- | --- |
| 1 | 1989 | 1989 |
| 2 | 1950 | 1950 |
| 3 | 1989 | 2029 |

Over 3 independent heating runs the order was lost at 1976 ± 20 K. That error is the runs' scatter, and leaves out the potential's own. It is the standard error of the mean, or half the step between rows if that is larger.

### The crystal beside its own melt

A second copy of the box was melted, and cooled to 1390 K. That melt and the crystal were each followed there for 16 ps at zero pressure. The enthalpy is from the crystal at rest. Errors are from five blocks, and are doubled, since blocks so short are correlated.

|  | Enthalpy (meV/atom) | V (Å³/atom) |
| --- | --- | --- |
| Crystal | 385.5 ± 7.3 | 23.191 ± 0.096 |
| Melt | 593.2 ± 8.5 | 26.036 ± 0.211 |

So the heat of melting at that temperature is 593.2 − 385.5 = 208 ± 11 meV per atom, and the volume changes by 26.036/23.191 − 1 = 12%. A melt that is thick at that temperature may not have had time to settle, which those errors leave out.

A surface takes away the barrier to melting, so such a melt was stacked on a slab of the crystal 36.2 Å thick, cut across the a axis where that leaves the least dipole. That gave 600 atoms, 57.8 Å long, with two interfaces of 256 Å². Copies settled for 4 ps at each temperature and then ran for 40 ps at zero pressure. Melting takes up heat and freezing gives it out, so the enthalpy shows which side grows. The table has it in meV per atom, from the mean of each run's first three values.

| Time (ps) | 1110 K | 1250 K | 1390 K | 1530 K | 1670 K | 1810 K |
| --- | --- | --- | --- | --- | --- | --- |
| 1 | 1.0 | 0.8 | -8.2 | 0.7 | -12.3 | -20.4 |
| 3 | -4.2 | 2.1 | 3.2 | 1.8 | 11.3 | -3.2 |
| 5 | 3.2 | -2.8 | 5.0 | -2.5 | 1.0 | 23.6 |
| 7 | -3.0 | -0.7 | -3.5 | -9.0 | 19.2 | 30.2 |
| 9 | -7.6 | 1.0 | -3.8 | -5.1 | 21.4 | 40.5 |
| 11 | -5.1 | -3.9 | -9.8 | 3.4 | 24.1 | 31.0 |
| 13 | -5.3 | -1.4 | 3.3 | 14.4 | 25.2 | 41.1 |
| 15 | 4.3 | 0.1 | -4.3 | 38.5 | 32.8 | 44.2 |
| 17 | -0.9 | -0.4 | -12.9 | 32.3 | 48.4 | 73.2 |
| 19 | -6.7 | 2.4 | -8.7 | 23.2 | 75.8 | 58.3 |
| 21 | -11.5 | 11.0 | -0.8 | 34.2 | 89.5 | 54.9 |
| 23 | -18.9 | -12.8 | 0.7 | 37.2 | 87.6 | 57.2 |
| 25 | -14.5 | -13.4 | -5.1 | 49.0 | 79.9 | 71.9 |
| 27 | -15.1 | 6.9 | 3.0 | 48.4 | 77.8 | 65.5 |
| 29 | -13.2 | 13.2 | 5.1 | 51.7 | 73.9 | 54.3 |
| 31 | -12.2 | 11.2 | -10.5 | 41.2 | 89.9 | 51.8 |
| 33 | -10.6 | 5.9 | 8.8 | 48.7 | 86.5 | 69.0 |
| 35 | -7.2 | 9.6 | 3.5 | 59.6 | 88.9 | 78.5 |
| 37 | -2.8 | -4.2 | 5.5 | 52.2 | 89.0 | 72.9 |
| 39 | -11.7 | -2.8 | 15.4 | 63.8 | 97.4 | 62.7 |

The mean of the last three values, over the heat of melting of 208 meV per atom, is the run's rise, which is about the share of the box that melted between those times. It misses what melted sooner, so it can be small in a hot run whose slab has gone. Its error is from the scatter between successive values, taken 1.6 times since they are correlated. The table also gives the share of each element's atoms in the slab that ended within 1.5 Å of where they began, and the share of the melt's atoms within 0.7 Å of the crystal's lattice, carried on beyond its faces, at the start and at the end. A run melts if its rise is over 6% and over twice its error. If instead no element kept 30% of its places, its slab counts as gone, by melting while it settled, provided that a colder run melted. Otherwise it has only left its places, as sliding would do too. It grows if half the melt ends on the lattice, or if the enthalpy fell by 6% and the share on the lattice rose by 10 points, since a cold melt also gives out heat by relaxing.

| T (K) | Rise (%) | Na kept (%) | Zn kept (%) | As kept (%) | Se kept (%) | Melt on the lattice (%) | Verdict |
| --- | --- | --- | --- | --- | --- | --- | --- |
| 1110 | -3 ± 2 | 89 | 92 | 100 | 99 | 3 to 11 | steady |
| 1250 | 0 ± 4 | 75 | 80 | 94 | 92 | 0 to 4 | steady |
| 1390 | 4 ± 4 | 48 | 53 | 76 | 74 | 2 to 4 | steady |
| 1530 | 28 ± 4 | 14 | 16 | 54 | 38 | 0 to 1 | melts |
| 1670 | 44 ± 5 | 1 | 1 | 4 | 2 | 3 to 2 | melts |
| 1810 | 34 ± 6 | 0 | 0 | 0 | 0 | 2 to 2 | melts |

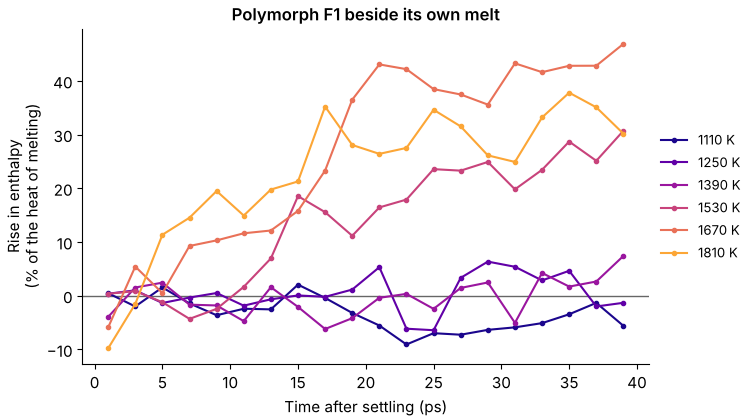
The enthalpy of a box of polymorph F1 and its melt against time, at 6 temperatures, from each run's start and as a share of the heat of melting. A rising line is melting, and a falling one is growth or a relaxing melt. A level line is a slab that neither melts nor grows, or one that has already gone.

Beside its own melt it melted from 1530 K, and at 1390 K did not clearly melt in 40 ps. It was never seen to grow, so the melting point may be well below 1530 K, and below runs in which the slab stood. A complex crystal grows far more slowly than it melts, and a slab this thin can melt a little below the bulk. This is melting to a liquid of the same composition, and a real sample may first split into other compounds, which takes longer than any of these runs.

### Runs at fixed temperatures

Independent runs began from the crystal at rest. Each settled for 10 ps and was measured for 20 ps at zero pressure, and then ran for 20 ps in its mean cell with a weak thermostat, so that the vibrations are undisturbed. The temperatures were chosen from the runs above. The enthalpy is measured from the crystal at rest, and errors are from five blocks.

| T set (K) | T found (K) | Enthalpy (meV/atom) | V (Å³/atom) | a (Å) | b (Å) | c (Å) | α (°) | β (°) | γ (°) |
| --- | --- | --- | --- | --- | --- | --- | --- | --- | --- |
| 300 | 299 | 78.1 ± 0.7 | 21.623 ± 0.016 | 4.124 ± 0.002 | 4.120 ± 0.003 | 14.693 ± 0.008 | 90.12 ± 0.14 | 89.94 ± 0.04 | 119.97 ± 0.07 |
| 575 | 564 | 149.1 ± 1.2 | 21.991 ± 0.031 | 4.142 ± 0.005 | 4.143 ± 0.002 | 14.812 ± 0.027 | 89.73 ± 0.19 | 89.96 ± 0.15 | 120.08 ± 0.08 |
| 850 | 869 | 234.3 ± 1.9 | 22.423 ± 0.033 | 4.166 ± 0.005 | 4.170 ± 0.007 | 14.921 ± 0.029 | 89.62 ± 0.15 | 89.76 ± 0.20 | 120.07 ± 0.13 |
| 1125 | 1141 | 314.6 ± 4.4 | 22.954 ± 0.091 | 4.176 ± 0.009 | 4.181 ± 0.010 | 15.126 ± 0.061 | 89.98 ± 0.22 | 89.64 ± 0.23 | 119.60 ± 0.13 |
| 1400 | 1429 | 398.6 ± 1.0 | 23.268 ± 0.065 | 4.218 ± 0.009 | 4.193 ± 0.009 | 15.223 ± 0.043 | 88.64 ± 0.38 | 90.74 ± 0.36 | 120.13 ± 0.13 |

A run that is still changing shows a drift. These are successive tenths of each measured stretch, as the enthalpy in meV per atom and V in Å³ per atom.

| Tenth | 300 K | 575 K | 850 K | 1125 K | 1400 K |
| --- | --- | --- | --- | --- | --- |
| 1 | 80.1, 21.679 | 159.4, 22.114 | 236.3, 22.619 | 312.3, 22.667 | 382.8, 23.263 |
| 2 | 77.1, 21.645 | 147.8, 21.930 | 229.7, 22.482 | 314.0, 22.691 | 419.2, 23.222 |
| 3 | 78.6, 21.619 | 146.0, 21.960 | 237.0, 22.334 | 330.4, 23.035 | 397.8, 23.351 |
| 4 | 80.3, 21.634 | 149.3, 22.039 | 243.8, 22.414 | 326.7, 23.013 | 403.1, 23.049 |
| 5 | 78.0, 21.604 | 148.4, 21.998 | 240.3, 22.383 | 303.1, 22.913 | 393.2, 23.250 |
| 6 | 81.1, 21.699 | 144.8, 21.989 | 232.3, 22.441 | 299.1, 22.770 | 403.6, 22.949 |
| 7 | 77.7, 21.625 | 151.4, 21.882 | 221.8, 22.264 | 309.3, 23.116 | 402.4, 23.490 |
| 8 | 75.4, 21.566 | 145.5, 21.869 | 236.7, 22.529 | 321.0, 22.892 | 393.6, 23.117 |
| 9 | 75.7, 21.636 | 152.6, 21.998 | 232.6, 22.474 | 317.6, 23.276 | 398.2, 23.470 |
| 10 | 76.8, 21.523 | 146.0, 22.127 | 232.9, 22.288 | 312.8, 23.163 | 392.2, 23.516 |

Straight lines were put through the runs at 300, 575, 850, 1125 and 1400 K. They take the two coldest runs, and further ones for as long as the framework stands, no element diffuses and the relaxed frame stays within 3 meV per atom of the coldest's (below). A line's slope is Σ (T − T̄) y / Σ (T − T̄)², where T is the temperature found and Σ (T − T̄)² = 805139 K². With y = ln V, the volume's expansion is 53.752/805139 = 67 ± 3 × 10⁻⁶/K. The same for a, b and c gives 19 ± 2, 16 ± 2 and 32 ± 3 × 10⁻⁶/K. With y the enthalpy in meV, the heat capacity is 228914/805139 = 0.2843 meV/K per atom, or 3.30 ± 0.04 k. The errors are from the blocks' errors, or from the points' scatter about the line where that is larger. These are means over that range with classical nuclei, and a classical harmonic crystal has exactly 3 k.

### Whether it survives

The last frame of each run was relaxed at 0 K, cell and all. A crystal that only vibrated returns to its starting energy, one that gathered defects ends above it, and an end below it is a lower structure or distortion that this box can hold. The framework counts as standing if the order's mean over the atoms is over 0.2 and some element's is over 0.3.

| T (K) | Na order | Zn order | As order | Se order | Mean order | Relaxed energy (meV/atom) | Relaxed V (Å³/atom) | Atoms off their sites |
| --- | --- | --- | --- | --- | --- | --- | --- | --- |
| 300 | 0.95 | 0.95 | 0.98 | 0.97 | 0.96 | 0.0 | 21.286 | 0 |
| 575 | 0.92 | 0.90 | 0.96 | 0.95 | 0.92 | 0.0 | 21.283 | 0 |
| 850 | 0.87 | 0.85 | 0.94 | 0.92 | 0.89 | 0.0 | 21.283 | 0 |
| 1125 | 0.81 | 0.79 | 0.91 | 0.90 | 0.84 | 0.0 | 21.282 | 0 |
| 1400 | 0.76 | 0.73 | 0.88 | 0.86 | 0.79 | 0.0 | 21.286 | 0 |

The framework stood for 50 ps at 300, 575, 850, 1125 and 1400 K. Relaxed at 0 K, the last frame from 300, 575, 850, 1125 and 1400 K returned to the starting structure. No element's own diffusion was resolved while the framework stood.

### Thermal motion

The atoms' paths were followed over the last 40 ps of each run.

The mean squared displacement of Na, in Å²:

| Time (ps) | 300 K | 575 K | 850 K | 1125 K | 1400 K |
| --- | --- | --- | --- | --- | --- |
| 0.05 | 0.072 | 0.132 | 0.208 | 0.268 | 0.339 |
| 0.10 | 0.175 | 0.324 | 0.511 | 0.676 | 0.856 |
| 0.15 | 0.172 | 0.332 | 0.543 | 0.767 | 0.995 |
| 0.26 | 0.091 | 0.188 | 0.331 | 0.510 | 0.747 |
| 0.46 | 0.114 | 0.237 | 0.413 | 0.608 | 0.835 |
| 0.77 | 0.103 | 0.214 | 0.360 | 0.535 | 0.741 |
| 1.33 | 0.124 | 0.235 | 0.391 | 0.569 | 0.789 |
| 2.29 | 0.115 | 0.234 | 0.383 | 0.548 | 0.760 |
| 3.98 | 0.118 | 0.238 | 0.389 | 0.555 | 0.771 |
| 6.02 | 0.119 | 0.247 | 0.378 | 0.541 | 0.772 |
| 8.01 | 0.117 | 0.235 | 0.398 | 0.545 | 0.758 |
| 10.00 | 0.116 | 0.234 | 0.396 | 0.563 | 0.757 |
| 11.98 | 0.120 | 0.235 | 0.381 | 0.529 | 0.772 |
| 13.97 | 0.120 | 0.241 | 0.365 | 0.541 | 0.739 |
| 16.01 | 0.120 | 0.238 | 0.365 | 0.596 | 0.795 |

The mean squared displacement of Zn, in Å²:

| Time (ps) | 300 K | 575 K | 850 K | 1125 K | 1400 K |
| --- | --- | --- | --- | --- | --- |
| 0.05 | 0.025 | 0.048 | 0.072 | 0.095 | 0.123 |
| 0.10 | 0.067 | 0.129 | 0.196 | 0.265 | 0.344 |
| 0.15 | 0.101 | 0.196 | 0.300 | 0.414 | 0.541 |
| 0.26 | 0.140 | 0.270 | 0.417 | 0.595 | 0.793 |
| 0.46 | 0.096 | 0.189 | 0.317 | 0.484 | 0.713 |
| 0.77 | 0.076 | 0.161 | 0.268 | 0.401 | 0.576 |
| 1.33 | 0.080 | 0.166 | 0.295 | 0.441 | 0.640 |
| 2.29 | 0.098 | 0.192 | 0.302 | 0.446 | 0.629 |
| 3.98 | 0.095 | 0.182 | 0.291 | 0.449 | 0.634 |
| 6.02 | 0.090 | 0.191 | 0.293 | 0.435 | 0.636 |
| 8.01 | 0.090 | 0.183 | 0.298 | 0.441 | 0.614 |
| 10.00 | 0.092 | 0.179 | 0.307 | 0.438 | 0.641 |
| 11.98 | 0.091 | 0.182 | 0.282 | 0.453 | 0.643 |
| 13.97 | 0.094 | 0.178 | 0.297 | 0.427 | 0.631 |
| 16.01 | 0.090 | 0.178 | 0.297 | 0.458 | 0.610 |

The mean squared displacement of As, in Å²:

| Time (ps) | 300 K | 575 K | 850 K | 1125 K | 1400 K |
| --- | --- | --- | --- | --- | --- |
| 0.05 | 0.020 | 0.037 | 0.059 | 0.077 | 0.101 |
| 0.10 | 0.043 | 0.080 | 0.129 | 0.174 | 0.234 |
| 0.15 | 0.059 | 0.108 | 0.170 | 0.229 | 0.308 |
| 0.26 | 0.079 | 0.146 | 0.236 | 0.323 | 0.433 |
| 0.46 | 0.051 | 0.099 | 0.168 | 0.238 | 0.348 |
| 0.77 | 0.051 | 0.096 | 0.160 | 0.227 | 0.316 |
| 1.33 | 0.054 | 0.100 | 0.174 | 0.233 | 0.330 |
| 2.29 | 0.053 | 0.102 | 0.166 | 0.225 | 0.321 |
| 3.98 | 0.057 | 0.103 | 0.159 | 0.238 | 0.320 |
| 6.02 | 0.054 | 0.106 | 0.161 | 0.229 | 0.332 |
| 8.01 | 0.051 | 0.100 | 0.164 | 0.222 | 0.319 |
| 10.00 | 0.053 | 0.099 | 0.172 | 0.235 | 0.327 |
| 11.98 | 0.055 | 0.094 | 0.161 | 0.242 | 0.345 |
| 13.97 | 0.053 | 0.090 | 0.173 | 0.234 | 0.327 |
| 16.01 | 0.050 | 0.099 | 0.171 | 0.227 | 0.306 |

The mean squared displacement of Se, in Å²:

| Time (ps) | 300 K | 575 K | 850 K | 1125 K | 1400 K |
| --- | --- | --- | --- | --- | --- |
| 0.05 | 0.022 | 0.041 | 0.062 | 0.081 | 0.103 |
| 0.10 | 0.058 | 0.112 | 0.172 | 0.228 | 0.290 |
| 0.15 | 0.075 | 0.147 | 0.235 | 0.322 | 0.421 |
| 0.26 | 0.081 | 0.158 | 0.258 | 0.368 | 0.501 |
| 0.46 | 0.056 | 0.119 | 0.206 | 0.305 | 0.434 |
| 0.77 | 0.057 | 0.112 | 0.189 | 0.282 | 0.387 |
| 1.33 | 0.063 | 0.122 | 0.211 | 0.301 | 0.413 |
| 2.29 | 0.064 | 0.125 | 0.201 | 0.286 | 0.404 |
| 3.98 | 0.066 | 0.127 | 0.206 | 0.302 | 0.408 |
| 6.02 | 0.064 | 0.126 | 0.201 | 0.286 | 0.410 |
| 8.01 | 0.058 | 0.116 | 0.193 | 0.283 | 0.408 |
| 10.00 | 0.060 | 0.119 | 0.208 | 0.291 | 0.425 |
| 11.98 | 0.059 | 0.123 | 0.199 | 0.308 | 0.416 |
| 13.97 | 0.064 | 0.120 | 0.194 | 0.292 | 0.393 |
| 16.01 | 0.059 | 0.125 | 0.203 | 0.298 | 0.419 |

U is the variance of an atom's position along one direction, for the atoms that kept to one site, with their mean position over each picosecond within 1 Å of it, and B = 8π²U is the thermal factor that diffraction would measure. Their errors are from the scatter among copies of one site, and from how far the run was off its temperature, and are doubled, since the copies don't move independently. The counts and the furthest move compare an atom's mean position in the last picosecond with that in the first, so they leave out vibration and fast turning. D is a sixth of the slope of the mean squared displacement, between a tenth and four tenths of the run. It is resolved if it's over three times its error, from resampling the atoms, and ten atoms went beyond 2 Å, or if it's over twice its error and five went beyond 6 Å. The element then diffuses if two went beyond 6 Å, and otherwise D is an upper limit. Short of that, it changes place if any atom went beyond 2 Å, and strays if over a quarter of its atoms didn't keep to one site. Otherwise it vibrates, off its site if half its atoms ended over 0.5 Å from any.

| T (K) | Element | Atoms | Kept one site | Median from a site (Å) | U (Å²) | B (Å²) | Over 2 Å | Over 6 Å | Furthest (Å) | D (cm²/s) | Verdict |
| --- | --- | --- | --- | --- | --- | --- | --- | --- | --- | --- | --- |
| 300 | Na | 40 | 40 | 0.03 | 0.0201 ± 0.0004 | 1.59 ± 0.03 | 0 | 0 | 0.1 | not resolved | vibrates |
| 300 | Zn | 80 | 80 | 0.03 | 0.0154 ± 0.0003 | 1.22 ± 0.02 | 0 | 0 | 0.1 | not resolved | vibrates |
| 300 | As | 40 | 40 | 0.02 | 0.0089 ± 0.0002 | 0.70 ± 0.01 | 0 | 0 | 0.1 | not resolved | vibrates |
| 300 | Se | 40 | 40 | 0.03 | 0.0102 ± 0.0002 | 0.81 ± 0.02 | 0 | 0 | 0.1 | not resolved | vibrates |
| 575 | Na | 40 | 40 | 0.05 | 0.0391 ± 0.0017 | 3.09 ± 0.13 | 0 | 0 | 0.2 | not resolved | vibrates |
| 575 | Zn | 80 | 80 | 0.05 | 0.0307 ± 0.0014 | 2.42 ± 0.11 | 0 | 0 | 0.2 | not resolved | vibrates |
| 575 | As | 40 | 40 | 0.04 | 0.0167 ± 0.0007 | 1.32 ± 0.06 | 0 | 0 | 0.1 | not resolved | vibrates |
| 575 | Se | 40 | 40 | 0.04 | 0.0203 ± 0.0009 | 1.61 ± 0.07 | 0 | 0 | 0.1 | not resolved | vibrates |
| 850 | Na | 40 | 40 | 0.05 | 0.0649 ± 0.0032 | 5.13 ± 0.25 | 0 | 0 | 0.2 | not resolved | vibrates |
| 850 | Zn | 80 | 80 | 0.07 | 0.0499 ± 0.0024 | 3.94 ± 0.19 | 0 | 0 | 0.3 | not resolved | vibrates |
| 850 | As | 40 | 40 | 0.05 | 0.0276 ± 0.0013 | 2.18 ± 0.10 | 0 | 0 | 0.2 | not resolved | vibrates |
| 850 | Se | 40 | 40 | 0.05 | 0.0337 ± 0.0016 | 2.66 ± 0.13 | 0 | 0 | 0.2 | not resolved | vibrates |
| 1125 | Na | 40 | 40 | 0.08 | 0.0928 ± 0.0031 | 7.32 ± 0.25 | 0 | 0 | 0.3 | not resolved | vibrates |
| 1125 | Zn | 80 | 80 | 0.10 | 0.0743 ± 0.0023 | 5.87 ± 0.18 | 0 | 0 | 0.4 | not resolved | vibrates |
| 1125 | As | 40 | 40 | 0.08 | 0.0386 ± 0.0013 | 3.05 ± 0.10 | 0 | 0 | 0.2 | not resolved | vibrates |
| 1125 | Se | 40 | 40 | 0.09 | 0.0491 ± 0.0017 | 3.88 ± 0.13 | 0 | 0 | 0.3 | not resolved | vibrates |
| 1400 | Na | 40 | 40 | 0.12 | 0.1273 ± 0.0058 | 10.05 ± 0.46 | 0 | 0 | 0.3 | not resolved | vibrates |
| 1400 | Zn | 80 | 80 | 0.12 | 0.1051 ± 0.0047 | 8.30 ± 0.37 | 0 | 0 | 0.6 | not resolved | vibrates |
| 1400 | As | 40 | 40 | 0.09 | 0.0540 ± 0.0025 | 4.26 ± 0.19 | 0 | 0 | 0.2 | not resolved | vibrates |
| 1400 | Se | 40 | 40 | 0.12 | 0.0679 ± 0.0032 | 5.36 ± 0.25 | 0 | 0 | 0.3 | not resolved | vibrates |

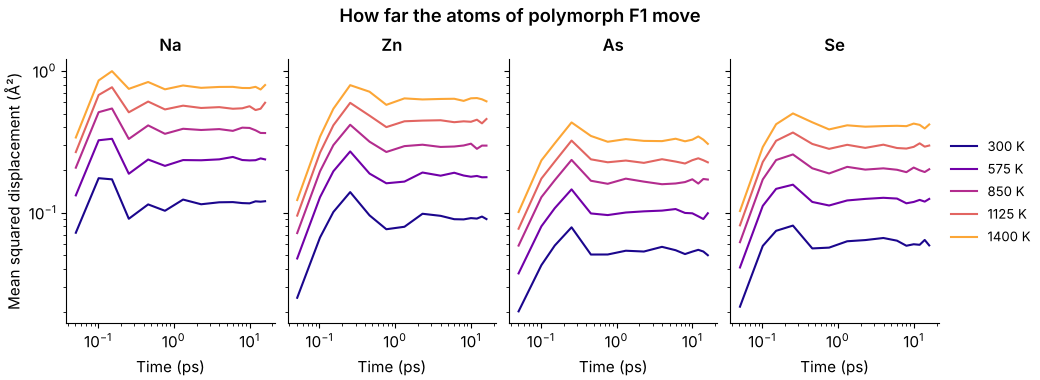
Each element's mean squared displacement against time in polymorph F1, with no defects put in. A level line is bounded motion, such as vibration or a group's turning, and one that keeps rising is hopping, diffusion or the sliding of layers or chains.

### Radial distributions

g(r) is the density of one element's atoms at a distance r from another's, over their mean density. It was gathered in the mean cell in steps of 0.05 Å, and is printed in steps of 0.1 Å from the first that isn't empty.

At 300 K:

| r (Å) | Na–Na | Na–Zn | Na–As | Na–Se | Zn–Zn | Zn–As | Zn–Se | As–As | As–Se | Se–Se |
| --- | --- | --- | --- | --- | --- | --- | --- | --- | --- | --- |
| 2.25 | 0 | 0 | 0 | 0 | 0 | 0.63 | 0 | 0 | 0 | 0 |
| 2.35 | 0 | 0 | 0 | 0 | 0 | 9.62 | 0.49 | 0 | 0 | 0 |
| 2.45 | 0 | 0 | 0 | 0 | 0 | 14.01 | 4.26 | 0 | 0 | 0 |
| 2.55 | 0 | 0 | 0 | 0 | 0 | 4.24 | 7.69 | 0 | 0 | 0 |
| 2.65 | 0 | 0 | 0.02 | 0.14 | 0 | 0.53 | 5.00 | 0 | 0 | 0 |
| 2.75 | 0 | 0 | 0.51 | 1.02 | 0.07 | 0.04 | 2.09 | 0 | 0 | 0 |
| 2.85 | 0 | 0.01 | 1.99 | 3.55 | 0.39 | 0 | 1.00 | 0 | 0 | 0 |
| 2.95 | 0 | 0.17 | 5.24 | 6.50 | 1.25 | 0 | 0.80 | 0 | 0 | 0 |
| 3.05 | 0 | 0.62 | 6.88 | 6.97 | 2.50 | 0 | 0.82 | 0 | 0 | 0 |
| 3.15 | 0 | 1.65 | 6.30 | 5.12 | 3.21 | 0 | 0.74 | 0 | 0 | 0 |
| 3.25 | 0 | 2.42 | 3.73 | 2.98 | 2.80 | 0 | 0.54 | 0 | 0 | 0 |
| 3.35 | 0.01 | 2.71 | 1.71 | 1.06 | 1.70 | 0 | 0.35 | 0 | 0 | 0 |
| 3.45 | 0.03 | 2.59 | 0.47 | 0.30 | 0.67 | 0 | 0.17 | 0 | 0 | 0 |
| 3.55 | 0.15 | 2.46 | 0.12 | 0.09 | 0.20 | 0 | 0.09 | 0 | 0 | 0 |
| 3.65 | 0.34 | 2.48 | 0.02 | 0.01 | 0.06 | 0.01 | 0.01 | 0 | 0 | 0.01 |
| 3.75 | 1.34 | 2.32 | 0 | 0 | 0.18 | 0.01 | 0 | 0.02 | 0 | 0.12 |
| 3.85 | 2.67 | 1.74 | 0 | 0 | 0.66 | 0.04 | 0 | 0.31 | 0.06 | 0.74 |
| 3.95 | 4.32 | 0.99 | 0 | 0 | 1.88 | 0.11 | 0 | 2.94 | 0.67 | 3.80 |
| 4.05 | 5.66 | 0.40 | 0 | 0 | 3.88 | 0.21 | 0 | 9.25 | 2.43 | 8.34 |
| 4.15 | 5.87 | 0.13 | 0 | 0 | 4.29 | 0.31 | 0 | 11.58 | 4.53 | 10.02 |
| 4.25 | 4.65 | 0.03 | 0 | 0 | 2.84 | 0.40 | 0 | 5.35 | 4.20 | 6.69 |
| 4.35 | 3.12 | 0.01 | 0 | 0 | 1.06 | 0.46 | 0.03 | 1.77 | 2.13 | 3.75 |
| 4.45 | 1.58 | 0 | 0 | 0 | 0.26 | 0.59 | 0.09 | 1.83 | 0.55 | 3.34 |
| 4.55 | 0.49 | 0.01 | 0 | 0.02 | 0.08 | 1.35 | 0.36 | 2.96 | 0.08 | 3.12 |
| 4.65 | 0.19 | 0.06 | 0.04 | 0.07 | 0.03 | 3.01 | 0.88 | 3.01 | 0.01 | 2.12 |
| 4.75 | 0.06 | 0.24 | 0.11 | 0.27 | 0.09 | 4.45 | 1.62 | 2.22 | 0 | 0.90 |
| 4.85 | 0.01 | 0.62 | 0.46 | 0.66 | 0.24 | 4.37 | 2.38 | 0.93 | 0 | 0.15 |
| 4.95 | 0 | 1.17 | 1.18 | 1.37 | 0.54 | 2.61 | 2.68 | 0.27 | 0 | 0.04 |
| 5.05 | 0 | 1.69 | 1.85 | 2.03 | 0.97 | 0.93 | 2.86 | 0.04 | 0 | 0 |
| 5.15 | 0 | 1.92 | 2.39 | 2.17 | 1.38 | 0.24 | 2.64 | 0.01 | 0 | 0 |
| 5.25 | 0 | 2.14 | 1.96 | 1.70 | 1.54 | 0.04 | 1.99 | 0 | 0 | 0 |
| 5.35 | 0 | 2.36 | 1.11 | 0.95 | 1.14 | 0.01 | 1.09 | 0 | 0 | 0 |
| 5.45 | 0 | 2.25 | 0.54 | 0.42 | 0.66 | 0.02 | 0.37 | 0 | 0.02 | 0 |
| 5.55 | 0 | 2.15 | 0.44 | 0.29 | 0.31 | 0.09 | 0.09 | 0 | 0.11 | 0 |
| 5.65 | 0 | 1.58 | 0.78 | 0.47 | 0.13 | 0.31 | 0.01 | 0 | 0.54 | 0.01 |
| 5.75 | 0 | 1.03 | 1.42 | 1.03 | 0.05 | 0.75 | 0.01 | 0.02 | 1.42 | 0.11 |
| 5.85 | 0 | 0.52 | 1.77 | 1.55 | 0.04 | 1.29 | 0.02 | 0.14 | 2.09 | 0.41 |
| 5.95 | 0 | 0.20 | 1.64 | 1.78 | 0.08 | 1.57 | 0.14 | 0.44 | 1.88 | 1.12 |

At 575 K:

| r (Å) | Na–Na | Na–Zn | Na–As | Na–Se | Zn–Zn | Zn–As | Zn–Se | As–As | As–Se | Se–Se |
| --- | --- | --- | --- | --- | --- | --- | --- | --- | --- | --- |
| 2.15 | 0 | 0 | 0 | 0 | 0 | 0.03 | 0 | 0 | 0 | 0 |
| 2.25 | 0 | 0 | 0 | 0 | 0 | 1.48 | 0.11 | 0 | 0 | 0 |
| 2.35 | 0 | 0 | 0 | 0 | 0 | 8.48 | 1.47 | 0 | 0 | 0 |
| 2.45 | 0 | 0 | 0 | 0 | 0 | 11.73 | 4.47 | 0 | 0 | 0 |
| 2.55 | 0 | 0 | 0.01 | 0.07 | 0.01 | 5.76 | 5.83 | 0 | 0 | 0 |
| 2.65 | 0 | 0.01 | 0.30 | 0.50 | 0.08 | 1.39 | 4.37 | 0 | 0 | 0 |
| 2.75 | 0 | 0.03 | 1.06 | 1.82 | 0.27 | 0.33 | 2.64 | 0 | 0 | 0 |
| 2.85 | 0 | 0.15 | 2.55 | 3.73 | 0.78 | 0.04 | 1.51 | 0 | 0 | 0 |
| 2.95 | 0 | 0.39 | 4.61 | 5.02 | 1.50 | 0.01 | 0.94 | 0 | 0 | 0 |
| 3.05 | 0 | 0.90 | 5.09 | 5.08 | 2.14 | 0 | 0.80 | 0 | 0 | 0 |
| 3.15 | 0.03 | 1.47 | 5.01 | 4.84 | 2.50 | 0 | 0.63 | 0 | 0 | 0 |
| 3.25 | 0.01 | 1.96 | 3.80 | 3.19 | 2.37 | 0 | 0.56 | 0 | 0 | 0 |
| 3.35 | 0.07 | 2.28 | 2.40 | 1.84 | 1.70 | 0 | 0.40 | 0 | 0 | 0 |
| 3.45 | 0.25 | 2.32 | 1.24 | 0.88 | 1.04 | 0.01 | 0.23 | 0 | 0 | 0 |
| 3.55 | 0.66 | 2.48 | 0.60 | 0.52 | 0.52 | 0 | 0.14 | 0 | 0 | 0.01 |
| 3.65 | 1.07 | 2.21 | 0.25 | 0.17 | 0.38 | 0.02 | 0.06 | 0.01 | 0.01 | 0.14 |
| 3.75 | 1.80 | 2.00 | 0.08 | 0.11 | 0.48 | 0.03 | 0.04 | 0.23 | 0.12 | 0.44 |
| 3.85 | 2.88 | 1.68 | 0.03 | 0.02 | 1.07 | 0.07 | 0.02 | 1.15 | 0.38 | 1.59 |
| 3.95 | 3.73 | 1.26 | 0.01 | 0.01 | 1.88 | 0.14 | 0 | 3.47 | 1.07 | 3.89 |
| 4.05 | 4.03 | 0.81 | 0 | 0 | 2.85 | 0.17 | 0 | 6.75 | 2.34 | 6.67 |
| 4.15 | 4.32 | 0.45 | 0 | 0 | 3.04 | 0.28 | 0.01 | 8.84 | 3.35 | 7.88 |
| 4.25 | 3.83 | 0.22 | 0 | 0 | 2.65 | 0.38 | 0.05 | 6.71 | 3.30 | 6.77 |
| 4.35 | 3.29 | 0.08 | 0.01 | 0.03 | 1.68 | 0.57 | 0.10 | 3.60 | 2.43 | 4.77 |
| 4.45 | 2.13 | 0.05 | 0.02 | 0.03 | 0.82 | 0.90 | 0.22 | 2.25 | 1.24 | 3.32 |
| 4.55 | 1.28 | 0.07 | 0.04 | 0.08 | 0.38 | 1.63 | 0.48 | 2.33 | 0.45 | 2.87 |
| 4.65 | 0.70 | 0.17 | 0.11 | 0.20 | 0.24 | 2.62 | 0.93 | 2.43 | 0.11 | 2.18 |
| 4.75 | 0.42 | 0.36 | 0.32 | 0.45 | 0.25 | 3.47 | 1.41 | 2.13 | 0.02 | 1.54 |
| 4.85 | 0.17 | 0.72 | 0.65 | 0.76 | 0.41 | 3.52 | 1.96 | 1.41 | 0 | 0.81 |
| 4.95 | 0.07 | 1.09 | 1.01 | 1.22 | 0.60 | 2.70 | 2.51 | 0.84 | 0 | 0.31 |
| 5.05 | 0.03 | 1.54 | 1.51 | 1.47 | 0.81 | 1.63 | 2.60 | 0.32 | 0 | 0.11 |
| 5.15 | 0 | 1.78 | 1.62 | 1.62 | 1.01 | 0.77 | 2.38 | 0.16 | 0 | 0.02 |
| 5.25 | 0.01 | 1.94 | 1.73 | 1.40 | 1.14 | 0.28 | 1.91 | 0.03 | 0.01 | 0.01 |
| 5.35 | 0 | 2.12 | 1.31 | 1.19 | 0.95 | 0.10 | 1.36 | 0 | 0.03 | 0 |
| 5.45 | 0 | 2.02 | 1.05 | 0.84 | 0.77 | 0.08 | 0.81 | 0 | 0.10 | 0 |
| 5.55 | 0 | 1.87 | 0.85 | 0.68 | 0.52 | 0.15 | 0.32 | 0 | 0.33 | 0.03 |
| 5.65 | 0 | 1.49 | 0.92 | 0.79 | 0.32 | 0.38 | 0.14 | 0.01 | 0.64 | 0.06 |
| 5.75 | 0 | 1.17 | 1.16 | 0.97 | 0.18 | 0.67 | 0.07 | 0.06 | 1.13 | 0.21 |
| 5.85 | 0 | 0.82 | 1.30 | 1.16 | 0.12 | 1.00 | 0.12 | 0.17 | 1.52 | 0.50 |
| 5.95 | 0 | 0.50 | 1.24 | 1.21 | 0.12 | 1.26 | 0.32 | 0.49 | 1.50 | 0.86 |

At 850 K:

| r (Å) | Na–Na | Na–Zn | Na–As | Na–Se | Zn–Zn | Zn–As | Zn–Se | As–As | As–Se | Se–Se |
| --- | --- | --- | --- | --- | --- | --- | --- | --- | --- | --- |
| 2.05 | 0 | 0 | 0 | 0 | 0 | 0.01 | 0 | 0 | 0 | 0 |
| 2.15 | 0 | 0 | 0 | 0 | 0 | 0.14 | 0.02 | 0 | 0 | 0 |
| 2.25 | 0 | 0 | 0 | 0 | 0 | 2.28 | 0.41 | 0 | 0 | 0 |
| 2.35 | 0 | 0 | 0 | 0.01 | 0 | 7.39 | 1.97 | 0 | 0 | 0 |
| 2.45 | 0 | 0 | 0.02 | 0.10 | 0.02 | 9.79 | 4.46 | 0 | 0 | 0 |
| 2.55 | 0 | 0.01 | 0.12 | 0.40 | 0.08 | 6.24 | 4.89 | 0 | 0 | 0 |
| 2.65 | 0 | 0.01 | 0.61 | 0.97 | 0.18 | 2.55 | 3.90 | 0 | 0 | 0 |
| 2.75 | 0 | 0.11 | 1.61 | 2.22 | 0.51 | 0.75 | 2.64 | 0 | 0 | 0 |
| 2.85 | 0.02 | 0.32 | 2.71 | 3.38 | 0.90 | 0.21 | 1.65 | 0 | 0 | 0 |
| 2.95 | 0 | 0.57 | 3.71 | 4.24 | 1.39 | 0.06 | 1.20 | 0 | 0 | 0 |
| 3.05 | 0.02 | 0.95 | 4.19 | 4.28 | 2.03 | 0.02 | 0.92 | 0 | 0 | 0 |
| 3.15 | 0.10 | 1.42 | 4.20 | 3.71 | 2.01 | 0 | 0.67 | 0 | 0 | 0 |
| 3.25 | 0.18 | 1.69 | 3.41 | 2.92 | 1.98 | 0 | 0.54 | 0 | 0 | 0 |
| 3.35 | 0.36 | 1.94 | 2.49 | 2.27 | 1.71 | 0 | 0.40 | 0 | 0 | 0 |
| 3.45 | 0.41 | 2.13 | 1.66 | 1.52 | 1.21 | 0.01 | 0.31 | 0 | 0 | 0.01 |
| 3.55 | 0.85 | 2.22 | 1.09 | 0.90 | 0.88 | 0.03 | 0.22 | 0.01 | 0.01 | 0.03 |
| 3.65 | 1.43 | 2.10 | 0.68 | 0.51 | 0.71 | 0.04 | 0.12 | 0.05 | 0.08 | 0.30 |
| 3.75 | 2.06 | 1.88 | 0.32 | 0.28 | 0.83 | 0.04 | 0.08 | 0.48 | 0.20 | 0.89 |
| 3.85 | 2.62 | 1.66 | 0.17 | 0.11 | 1.15 | 0.10 | 0.06 | 1.33 | 0.62 | 2.13 |
| 3.95 | 3.11 | 1.30 | 0.07 | 0.05 | 1.64 | 0.11 | 0.02 | 3.34 | 1.27 | 3.77 |
| 4.05 | 3.54 | 0.96 | 0.03 | 0.03 | 2.24 | 0.20 | 0.03 | 5.57 | 2.14 | 5.21 |
| 4.15 | 3.43 | 0.66 | 0.01 | 0.04 | 2.49 | 0.32 | 0.04 | 7.49 | 2.81 | 6.46 |
| 4.25 | 3.12 | 0.40 | 0.01 | 0.04 | 2.36 | 0.44 | 0.09 | 6.59 | 2.80 | 6.34 |
| 4.35 | 2.83 | 0.27 | 0.04 | 0.04 | 1.82 | 0.69 | 0.17 | 4.65 | 2.32 | 4.99 |
| 4.45 | 2.31 | 0.20 | 0.05 | 0.08 | 1.15 | 0.99 | 0.35 | 3.10 | 1.50 | 3.91 |
| 4.55 | 1.67 | 0.18 | 0.10 | 0.15 | 0.78 | 1.69 | 0.55 | 2.11 | 0.79 | 2.98 |
| 4.65 | 1.15 | 0.29 | 0.23 | 0.34 | 0.53 | 2.23 | 0.86 | 2.00 | 0.35 | 2.32 |
| 4.75 | 0.84 | 0.45 | 0.45 | 0.48 | 0.41 | 2.80 | 1.29 | 1.99 | 0.09 | 1.81 |
| 4.85 | 0.43 | 0.75 | 0.62 | 0.72 | 0.47 | 2.92 | 1.68 | 1.62 | 0.03 | 1.04 |
| 4.95 | 0.34 | 1.07 | 0.88 | 1.01 | 0.59 | 2.60 | 2.11 | 1.11 | 0.01 | 0.72 |
| 5.05 | 0.15 | 1.35 | 1.17 | 1.19 | 0.64 | 2.01 | 2.34 | 0.77 | 0.01 | 0.37 |
| 5.15 | 0.07 | 1.60 | 1.36 | 1.30 | 0.81 | 1.16 | 2.21 | 0.42 | 0.02 | 0.20 |
| 5.25 | 0.04 | 1.78 | 1.34 | 1.26 | 0.94 | 0.66 | 1.94 | 0.15 | 0.03 | 0.05 |
| 5.35 | 0.01 | 1.88 | 1.36 | 1.15 | 0.91 | 0.33 | 1.47 | 0.05 | 0.07 | 0.03 |
| 5.45 | 0.01 | 1.84 | 1.31 | 1.03 | 0.77 | 0.21 | 1.03 | 0.04 | 0.15 | 0.02 |
| 5.55 | 0 | 1.70 | 1.07 | 0.90 | 0.60 | 0.26 | 0.65 | 0.01 | 0.36 | 0.07 |
| 5.65 | 0.01 | 1.51 | 1.06 | 0.97 | 0.42 | 0.39 | 0.35 | 0.01 | 0.66 | 0.09 |
| 5.75 | 0 | 1.19 | 1.11 | 0.95 | 0.32 | 0.56 | 0.23 | 0.08 | 1.00 | 0.31 |
| 5.85 | 0 | 1.01 | 1.16 | 1.14 | 0.22 | 0.79 | 0.30 | 0.18 | 1.18 | 0.42 |
| 5.95 | 0.01 | 0.75 | 1.26 | 1.22 | 0.21 | 1.07 | 0.43 | 0.44 | 1.28 | 0.75 |

At 1125 K:

| r (Å) | Na–Na | Na–Zn | Na–As | Na–Se | Zn–Zn | Zn–As | Zn–Se | As–As | As–Se | Se–Se |
| --- | --- | --- | --- | --- | --- | --- | --- | --- | --- | --- |
| 2.15 | 0 | 0 | 0 | 0 | 0 | 0.42 | 0.06 | 0 | 0 | 0 |
| 2.25 | 0 | 0 | 0 | 0 | 0 | 2.54 | 0.80 | 0 | 0 | 0 |
| 2.35 | 0 | 0 | 0 | 0 | 0.01 | 6.97 | 2.74 | 0 | 0 | 0 |
| 2.45 | 0 | 0.01 | 0.02 | 0.18 | 0.05 | 8.58 | 3.96 | 0 | 0 | 0 |
| 2.55 | 0 | 0.03 | 0.31 | 0.53 | 0.12 | 6.05 | 4.44 | 0 | 0 | 0 |
| 2.65 | 0 | 0.06 | 0.73 | 1.33 | 0.28 | 3.21 | 3.49 | 0 | 0 | 0 |
| 2.75 | 0.01 | 0.19 | 1.51 | 2.41 | 0.60 | 1.29 | 2.47 | 0 | 0 | 0 |
| 2.85 | 0.01 | 0.34 | 2.63 | 3.24 | 0.97 | 0.48 | 1.71 | 0 | 0 | 0 |
| 2.95 | 0.03 | 0.69 | 3.21 | 3.43 | 1.38 | 0.20 | 1.16 | 0 | 0 | 0 |
| 3.05 | 0.12 | 0.86 | 3.82 | 3.63 | 1.69 | 0.03 | 0.98 | 0 | 0 | 0 |
| 3.15 | 0.24 | 1.35 | 3.38 | 3.11 | 1.79 | 0.04 | 0.76 | 0 | 0 | 0 |
| 3.25 | 0.20 | 1.57 | 3.07 | 2.81 | 1.79 | 0 | 0.58 | 0 | 0 | 0 |
| 3.35 | 0.41 | 1.77 | 2.64 | 2.23 | 1.62 | 0.01 | 0.43 | 0 | 0 | 0.01 |
| 3.45 | 0.86 | 1.96 | 1.99 | 1.61 | 1.44 | 0.01 | 0.40 | 0.02 | 0.01 | 0.08 |
| 3.55 | 1.24 | 1.99 | 1.47 | 1.26 | 1.15 | 0.01 | 0.29 | 0.08 | 0.05 | 0.21 |
| 3.65 | 1.59 | 1.82 | 0.86 | 0.85 | 0.96 | 0.04 | 0.21 | 0.26 | 0.16 | 0.49 |
| 3.75 | 1.90 | 1.86 | 0.70 | 0.52 | 1.12 | 0.07 | 0.13 | 0.51 | 0.28 | 1.29 |
| 3.85 | 2.53 | 1.56 | 0.31 | 0.41 | 1.25 | 0.09 | 0.11 | 1.72 | 0.69 | 2.36 |
| 3.95 | 2.51 | 1.30 | 0.22 | 0.21 | 1.57 | 0.18 | 0.07 | 3.13 | 1.39 | 3.26 |
| 4.05 | 2.88 | 1.04 | 0.13 | 0.15 | 1.88 | 0.22 | 0.06 | 4.88 | 2.00 | 4.76 |
| 4.15 | 3.07 | 0.83 | 0.06 | 0.08 | 2.06 | 0.35 | 0.11 | 6.07 | 2.51 | 5.37 |
| 4.25 | 2.89 | 0.61 | 0.05 | 0.09 | 2.11 | 0.57 | 0.14 | 5.95 | 2.42 | 5.40 |
| 4.35 | 2.66 | 0.43 | 0.05 | 0.11 | 1.76 | 0.81 | 0.20 | 5.10 | 2.21 | 4.84 |
| 4.45 | 2.17 | 0.37 | 0.08 | 0.17 | 1.31 | 1.15 | 0.35 | 3.50 | 1.61 | 3.91 |
| 4.55 | 1.84 | 0.36 | 0.14 | 0.23 | 1.01 | 1.61 | 0.58 | 2.34 | 1.02 | 3.18 |
| 4.65 | 1.44 | 0.41 | 0.24 | 0.36 | 0.74 | 2.00 | 0.86 | 1.98 | 0.51 | 2.55 |
| 4.75 | 1.20 | 0.54 | 0.43 | 0.51 | 0.59 | 2.28 | 1.22 | 1.75 | 0.26 | 1.96 |
| 4.85 | 0.68 | 0.72 | 0.59 | 0.69 | 0.59 | 2.45 | 1.54 | 1.60 | 0.09 | 1.59 |
| 4.95 | 0.43 | 0.99 | 0.79 | 0.84 | 0.60 | 2.33 | 1.77 | 1.51 | 0.04 | 1.05 |
| 5.05 | 0.26 | 1.27 | 1.03 | 0.97 | 0.66 | 1.96 | 2.00 | 1.09 | 0.03 | 0.71 |
| 5.15 | 0.17 | 1.46 | 1.18 | 1.00 | 0.68 | 1.52 | 2.01 | 0.70 | 0.03 | 0.40 |
| 5.25 | 0.12 | 1.61 | 1.26 | 1.15 | 0.75 | 1.01 | 1.83 | 0.43 | 0.07 | 0.25 |
| 5.35 | 0.07 | 1.74 | 1.28 | 1.07 | 0.79 | 0.61 | 1.58 | 0.23 | 0.10 | 0.16 |
| 5.45 | 0.04 | 1.65 | 1.25 | 1.04 | 0.69 | 0.42 | 1.20 | 0.15 | 0.24 | 0.11 |
| 5.55 | 0.03 | 1.52 | 1.22 | 0.99 | 0.61 | 0.32 | 0.88 | 0.07 | 0.41 | 0.08 |
| 5.65 | 0 | 1.43 | 1.12 | 1.03 | 0.53 | 0.37 | 0.65 | 0.04 | 0.65 | 0.12 |
| 5.75 | 0.01 | 1.26 | 1.15 | 1.04 | 0.41 | 0.50 | 0.46 | 0.09 | 0.81 | 0.22 |
| 5.85 | 0.02 | 1.07 | 1.17 | 1.10 | 0.34 | 0.69 | 0.42 | 0.18 | 1.03 | 0.36 |
| 5.95 | 0.03 | 0.93 | 1.12 | 1.21 | 0.34 | 0.90 | 0.54 | 0.33 | 1.09 | 0.58 |

At 1400 K:

| r (Å) | Na–Na | Na–Zn | Na–As | Na–Se | Zn–Zn | Zn–As | Zn–Se | As–As | As–Se | Se–Se |
| --- | --- | --- | --- | --- | --- | --- | --- | --- | --- | --- |
| 2.05 | 0 | 0 | 0 | 0 | 0 | 0.06 | 0.01 | 0 | 0 | 0 |
| 2.15 | 0 | 0 | 0 | 0 | 0 | 0.64 | 0.23 | 0 | 0 | 0 |
| 2.25 | 0 | 0 | 0 | 0 | 0 | 3.16 | 1.15 | 0 | 0 | 0 |
| 2.35 | 0 | 0.02 | 0.03 | 0.04 | 0.04 | 6.36 | 2.80 | 0 | 0 | 0 |
| 2.45 | 0 | 0.02 | 0.15 | 0.27 | 0.08 | 7.31 | 3.94 | 0 | 0 | 0 |
| 2.55 | 0 | 0.04 | 0.42 | 0.75 | 0.26 | 5.63 | 3.85 | 0 | 0 | 0 |
| 2.65 | 0.01 | 0.16 | 1.05 | 1.79 | 0.48 | 3.18 | 3.20 | 0 | 0 | 0 |
| 2.75 | 0.03 | 0.26 | 1.87 | 2.58 | 0.72 | 1.79 | 2.34 | 0 | 0 | 0 |
| 2.85 | 0.09 | 0.48 | 2.70 | 3.08 | 1.06 | 0.85 | 1.63 | 0 | 0 | 0 |
| 2.95 | 0.10 | 0.73 | 3.04 | 3.39 | 1.32 | 0.43 | 1.23 | 0 | 0 | 0 |
| 3.05 | 0.21 | 0.97 | 2.78 | 3.08 | 1.57 | 0.20 | 1.00 | 0 | 0 | 0.01 |
| 3.15 | 0.29 | 1.29 | 3.22 | 2.97 | 1.58 | 0.11 | 0.77 | 0.01 | 0 | 0.01 |
| 3.25 | 0.47 | 1.48 | 2.82 | 2.37 | 1.55 | 0.05 | 0.64 | 0.02 | 0 | 0.01 |
| 3.35 | 0.77 | 1.68 | 2.27 | 1.87 | 1.54 | 0.04 | 0.52 | 0.01 | 0.01 | 0.05 |
| 3.45 | 1.13 | 1.69 | 1.82 | 1.65 | 1.47 | 0.06 | 0.41 | 0.09 | 0.02 | 0.17 |
| 3.55 | 1.28 | 1.79 | 1.41 | 1.36 | 1.24 | 0.06 | 0.31 | 0.22 | 0.10 | 0.35 |
| 3.65 | 1.61 | 1.68 | 1.24 | 0.97 | 1.15 | 0.07 | 0.24 | 0.51 | 0.23 | 0.88 |
| 3.75 | 1.81 | 1.64 | 0.82 | 0.58 | 1.29 | 0.09 | 0.18 | 1.04 | 0.53 | 1.46 |
| 3.85 | 2.26 | 1.46 | 0.52 | 0.55 | 1.35 | 0.15 | 0.20 | 1.97 | 0.84 | 2.43 |
| 3.95 | 2.62 | 1.28 | 0.40 | 0.36 | 1.55 | 0.26 | 0.15 | 2.85 | 1.33 | 3.39 |
| 4.05 | 2.36 | 1.09 | 0.28 | 0.28 | 1.77 | 0.30 | 0.17 | 4.26 | 1.71 | 4.39 |
| 4.15 | 2.48 | 0.89 | 0.19 | 0.20 | 1.79 | 0.46 | 0.19 | 5.00 | 1.96 | 4.59 |
| 4.25 | 2.50 | 0.71 | 0.13 | 0.16 | 1.75 | 0.67 | 0.22 | 5.21 | 2.22 | 5.04 |
| 4.35 | 2.38 | 0.61 | 0.15 | 0.19 | 1.57 | 0.91 | 0.35 | 4.98 | 1.90 | 4.52 |
| 4.45 | 2.15 | 0.56 | 0.14 | 0.22 | 1.37 | 1.14 | 0.48 | 3.78 | 1.55 | 3.82 |
| 4.55 | 1.91 | 0.47 | 0.23 | 0.31 | 1.13 | 1.47 | 0.59 | 2.81 | 1.20 | 3.24 |
| 4.65 | 1.37 | 0.55 | 0.30 | 0.39 | 0.91 | 1.75 | 0.88 | 2.20 | 0.79 | 2.48 |
| 4.75 | 1.16 | 0.67 | 0.46 | 0.55 | 0.78 | 1.97 | 1.10 | 1.83 | 0.46 | 2.07 |
| 4.85 | 0.84 | 0.82 | 0.61 | 0.65 | 0.67 | 2.05 | 1.35 | 1.60 | 0.24 | 1.56 |
| 4.95 | 0.69 | 1.01 | 0.71 | 0.82 | 0.66 | 2.09 | 1.52 | 1.31 | 0.14 | 1.33 |
| 5.05 | 0.50 | 1.22 | 0.91 | 0.88 | 0.67 | 1.85 | 1.70 | 1.04 | 0.09 | 0.91 |
| 5.15 | 0.34 | 1.29 | 1.07 | 0.96 | 0.65 | 1.47 | 1.81 | 0.79 | 0.09 | 0.58 |
| 5.25 | 0.21 | 1.52 | 1.17 | 0.94 | 0.67 | 1.13 | 1.59 | 0.66 | 0.14 | 0.39 |
| 5.35 | 0.14 | 1.51 | 1.16 | 1.00 | 0.69 | 0.84 | 1.49 | 0.47 | 0.18 | 0.24 |
| 5.45 | 0.10 | 1.52 | 1.22 | 1.07 | 0.62 | 0.67 | 1.31 | 0.34 | 0.28 | 0.21 |
| 5.55 | 0.08 | 1.43 | 1.15 | 0.96 | 0.60 | 0.58 | 1.07 | 0.17 | 0.44 | 0.20 |
| 5.65 | 0.03 | 1.38 | 1.16 | 1.06 | 0.53 | 0.53 | 0.84 | 0.15 | 0.59 | 0.23 |
| 5.75 | 0.03 | 1.27 | 1.19 | 1.08 | 0.55 | 0.61 | 0.73 | 0.18 | 0.75 | 0.29 |
| 5.85 | 0.04 | 1.15 | 1.15 | 1.10 | 0.46 | 0.73 | 0.68 | 0.23 | 0.80 | 0.43 |
| 5.95 | 0.03 | 1.05 | 1.18 | 1.20 | 0.44 | 0.89 | 0.72 | 0.35 | 0.89 | 0.57 |

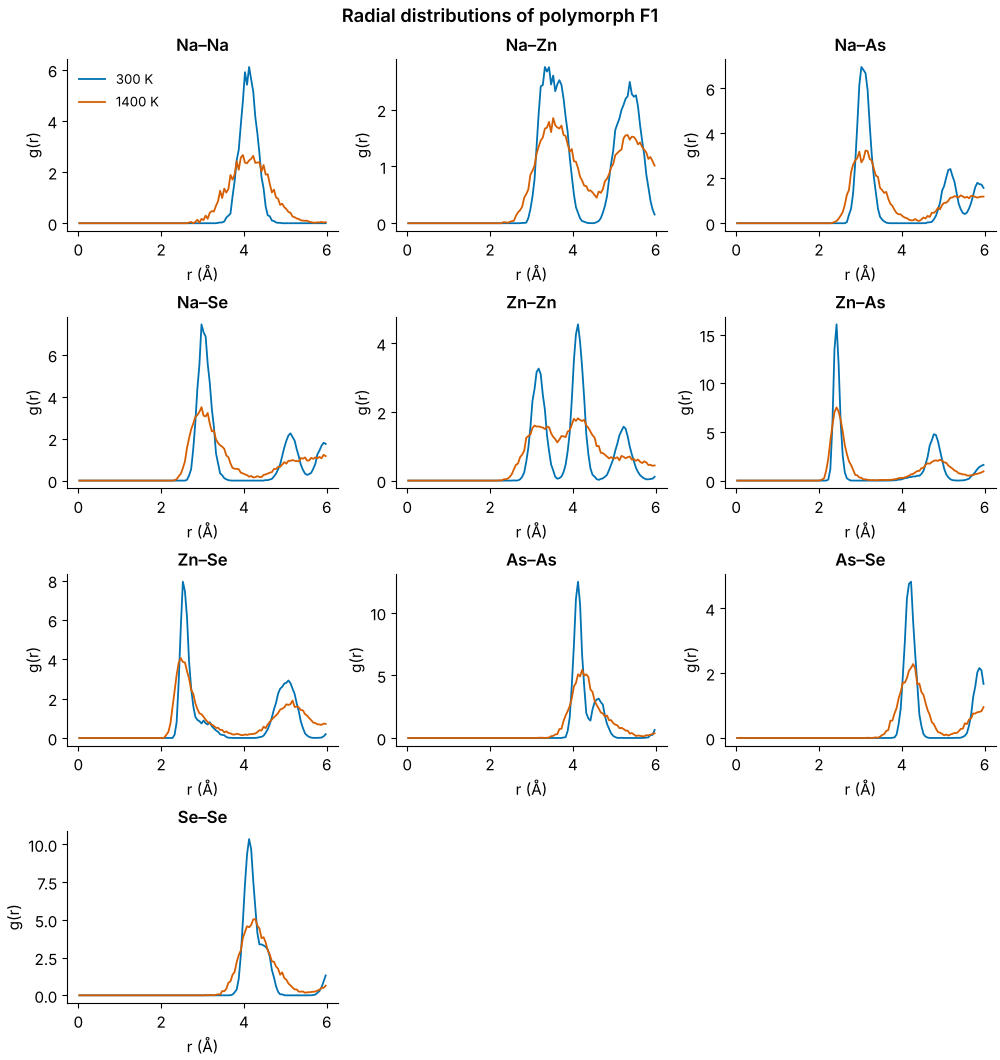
The radial distribution of each pair of elements in polymorph F1, at 300 and 1400 K.

The number of neighbours is the integral of 4πr²ρ g(r) out to the minimum after the first peak, on the finer steps. A peak under 0.8 doesn't count, and a pair is left out unless g(r), smoothed, then falls to under 1 and under 0.6 of the peak within the range gathered.

| T (K) | Pair | Peak (Å) | Height | Minimum (Å) | Of the second round the first | Of the first round the second |
| --- | --- | --- | --- | --- | --- | --- |
| 300 | Na–Na | 4.12 | 6.1 | 5.05 | 6.00 | 6.00 |
| 575 | Na–Na | 4.17 | 4.3 | 5.50 | 6.00 | 6.00 |
| 850 | Na–Na | 4.08 | 3.6 | 5.80 | 6.00 | 6.00 |
| 1125 | Na–Na | 4.12 | 3.1 | 5.75 | 6.00 | 6.00 |
| 1400 | Na–Na | 4.23 | 2.6 | 5.75 | 6.00 | 6.00 |
| 300 | Na–Zn | 3.33 | 2.8 | 4.45 | 6.00 | 3.00 |
| 575 | Na–Zn | 3.58 | 2.6 | 4.50 | 6.01 | 3.00 |
| 850 | Na–Zn | 3.53 | 2.2 | 4.55 | 6.02 | 3.01 |
| 1125 | Na–Zn | 3.58 | 2.1 | 4.55 | 5.96 | 2.98 |
| 1400 | Na–Zn | 3.53 | 1.9 | 4.60 | 6.01 | 3.01 |
| 300 | Na–As | 3.03 | 6.9 | 3.85 | 3.00 | 3.00 |
| 575 | Na–As | 3.08 | 5.2 | 4.25 | 3.00 | 3.00 |
| 850 | Na–As | 3.03 | 4.5 | 4.20 | 3.00 | 3.00 |
| 1125 | Na–As | 3.03 | 3.9 | 4.30 | 3.00 | 3.00 |
| 1400 | Na–As | 3.12 | 3.2 | 4.40 | 3.04 | 3.04 |
| 300 | Na–Se | 2.98 | 7.4 | 3.85 | 3.00 | 3.00 |
| 575 | Na–Se | 3.03 | 5.4 | 4.10 | 3.00 | 3.00 |
| 850 | Na–Se | 2.93 | 4.4 | 4.25 | 3.01 | 3.01 |
| 1125 | Na–Se | 3.08 | 3.7 | 4.25 | 3.01 | 3.01 |
| 1400 | Na–Se | 2.98 | 3.5 | 4.30 | 3.02 | 3.02 |
| 300 | Zn–Zn | 3.18 | 3.3 | 3.70 | 3.01 | 3.01 |
| 575 | Zn–Zn | 3.12 | 2.6 | 3.70 | 3.08 | 3.08 |
| 850 | Zn–Zn | 3.08 | 2.1 | 3.65 | 3.00 | 3.00 |
| 300 | Zn–As | 2.43 | 16.1 | 3.00 | 2.00 | 4.00 |
| 575 | Zn–As | 2.43 | 12.6 | 3.15 | 2.00 | 4.00 |
| 850 | Zn–As | 2.43 | 10.0 | 3.30 | 2.00 | 4.00 |
| 1125 | Zn–As | 2.43 | 8.7 | 3.30 | 2.00 | 4.00 |
| 1400 | Zn–As | 2.43 | 7.5 | 3.40 | 2.00 | 4.00 |
| 300 | Zn–Se | 2.53 | 7.9 | 3.85 | 2.00 | 4.00 |
| 575 | Zn–Se | 2.58 | 5.8 | 4.05 | 2.00 | 4.00 |
| 850 | Zn–Se | 2.53 | 5.2 | 4.05 | 2.00 | 4.01 |
| 1125 | Zn–Se | 2.53 | 4.6 | 4.00 | 2.00 | 4.00 |
| 1400 | Zn–Se | 2.48 | 4.1 | 4.00 | 1.99 | 3.99 |
| 575 | As–As | 4.17 | 8.9 | 5.45 | 9.00 | 9.00 |
| 850 | As–As | 4.17 | 8.0 | 5.60 | 9.00 | 9.00 |
| 1125 | As–As | 4.17 | 6.2 | 5.65 | 8.99 | 8.99 |
| 1400 | As–As | 4.23 | 5.4 | 5.70 | 9.01 | 9.01 |
| 300 | As–Se | 4.23 | 4.8 | 4.80 | 3.00 | 3.00 |
| 575 | As–Se | 4.23 | 3.6 | 5.05 | 3.00 | 3.00 |
| 850 | As–Se | 4.23 | 3.0 | 5.05 | 3.00 | 3.00 |
| 1125 | As–Se | 4.17 | 2.6 | 5.10 | 3.00 | 3.00 |
| 1400 | As–Se | 4.28 | 2.3 | 5.15 | 3.01 | 3.01 |
| 300 | Se–Se | 4.12 | 10.4 | 5.15 | 9.00 | 9.00 |
| 575 | Se–Se | 4.17 | 8.2 | 5.40 | 9.00 | 9.00 |
| 850 | Se–Se | 4.17 | 6.5 | 5.40 | 8.99 | 8.99 |
| 1125 | Se–Se | 4.23 | 5.6 | 5.55 | 9.02 | 9.02 |
| 1400 | Se–Se | 4.28 | 5.1 | 5.55 | 9.01 | 9.01 |

### Vibrational spectra

Each element's spectrum is the power of the Fourier transform of its velocities, in overlapping windows of 4 ps, with the frequencies corrected for the time step. For comparison the 600 harmonic modes of the same box were found at 0 K by finite displacements, up to 8.4 THz, and none is imaginary beyond 0.3i THz. The difference between the two is from expansion and anharmonic motion.

The spectrum of Na in 1/THz, smoothed by a Gaussian of σ = 0.15 THz, up to 9.6 THz and without the empty rows:

| THz | Harmonic | 300 K | 575 K | 850 K | 1125 K | 1400 K |
| --- | --- | --- | --- | --- | --- | --- |
| 0.12 | 0.004 | 0.000 | 0.000 | 0.000 | 0.000 | 0.000 |
| 0.38 | 0.000 | 0.000 | 0.000 | 0.001 | 0.001 | 0.002 |
| 0.62 | 0.000 | 0.001 | 0.001 | 0.002 | 0.003 | 0.005 |
| 0.88 | 0.001 | 0.004 | 0.005 | 0.007 | 0.009 | 0.014 |
| 1.12 | 0.017 | 0.016 | 0.018 | 0.019 | 0.022 | 0.028 |
| 1.38 | 0.044 | 0.029 | 0.033 | 0.030 | 0.035 | 0.042 |
| 1.62 | 0.024 | 0.033 | 0.041 | 0.038 | 0.046 | 0.053 |
| 1.88 | 0.028 | 0.036 | 0.044 | 0.043 | 0.055 | 0.064 |
| 2.12 | 0.027 | 0.038 | 0.043 | 0.048 | 0.065 | 0.082 |
| 2.38 | 0.023 | 0.039 | 0.048 | 0.061 | 0.085 | 0.115 |
| 2.62 | 0.035 | 0.053 | 0.068 | 0.088 | 0.119 | 0.155 |
| 2.88 | 0.047 | 0.070 | 0.103 | 0.126 | 0.177 | 0.198 |
| 3.12 | 0.030 | 0.111 | 0.172 | 0.182 | 0.259 | 0.256 |
| 3.38 | 0.144 | 0.233 | 0.275 | 0.273 | 0.344 | 0.316 |
| 3.62 | 0.406 | 0.381 | 0.388 | 0.394 | 0.404 | 0.343 |
| 3.88 | 0.471 | 0.515 | 0.484 | 0.462 | 0.410 | 0.331 |
| 4.12 | 0.826 | 0.545 | 0.484 | 0.428 | 0.356 | 0.303 |
| 4.38 | 0.547 | 0.455 | 0.400 | 0.354 | 0.290 | 0.269 |
| 4.62 | 0.394 | 0.352 | 0.308 | 0.294 | 0.245 | 0.241 |
| 4.88 | 0.269 | 0.271 | 0.242 | 0.246 | 0.212 | 0.209 |
| 5.12 | 0.242 | 0.229 | 0.202 | 0.203 | 0.178 | 0.170 |
| 5.38 | 0.203 | 0.177 | 0.159 | 0.158 | 0.140 | 0.141 |
| 5.62 | 0.074 | 0.109 | 0.115 | 0.116 | 0.107 | 0.120 |
| 5.88 | 0.022 | 0.067 | 0.083 | 0.087 | 0.084 | 0.099 |
| 6.12 | 0.027 | 0.057 | 0.064 | 0.069 | 0.066 | 0.080 |
| 6.38 | 0.033 | 0.049 | 0.049 | 0.057 | 0.054 | 0.065 |
| 6.62 | 0.018 | 0.033 | 0.037 | 0.045 | 0.044 | 0.053 |
| 6.88 | 0.010 | 0.022 | 0.029 | 0.036 | 0.035 | 0.042 |
| 7.12 | 0.003 | 0.015 | 0.022 | 0.028 | 0.028 | 0.032 |
| 7.38 | 0.005 | 0.012 | 0.018 | 0.021 | 0.022 | 0.025 |
| 7.62 | 0.005 | 0.010 | 0.015 | 0.016 | 0.016 | 0.021 |
| 7.88 | 0.004 | 0.009 | 0.010 | 0.011 | 0.012 | 0.017 |
| 8.12 | 0.006 | 0.006 | 0.007 | 0.008 | 0.010 | 0.014 |
| 8.38 | 0.004 | 0.004 | 0.005 | 0.006 | 0.008 | 0.011 |
| 8.62 | 0.001 | 0.002 | 0.004 | 0.005 | 0.007 | 0.009 |
| 8.88 | 0.000 | 0.002 | 0.003 | 0.004 | 0.005 | 0.008 |
| 9.12 | 0.000 | 0.001 | 0.002 | 0.003 | 0.004 | 0.007 |
| 9.38 | 0.000 | 0.001 | 0.002 | 0.003 | 0.004 | 0.005 |
| 9.62 | 0.000 | 0.001 | 0.002 | 0.002 | 0.003 | 0.005 |

The spectrum of Zn in 1/THz, smoothed by a Gaussian of σ = 0.15 THz, up to 9.6 THz and without the empty rows:

| THz | Harmonic | 300 K | 575 K | 850 K | 1125 K | 1400 K |
| --- | --- | --- | --- | --- | --- | --- |
| 0.12 | 0.010 | 0.000 | 0.001 | 0.001 | 0.002 | 0.003 |
| 0.38 | 0.001 | 0.001 | 0.002 | 0.004 | 0.006 | 0.010 |
| 0.62 | 0.000 | 0.005 | 0.007 | 0.013 | 0.018 | 0.032 |
| 0.88 | 0.007 | 0.028 | 0.030 | 0.043 | 0.054 | 0.081 |
| 1.12 | 0.112 | 0.103 | 0.105 | 0.114 | 0.135 | 0.162 |
| 1.38 | 0.359 | 0.219 | 0.232 | 0.209 | 0.229 | 0.236 |
| 1.62 | 0.258 | 0.269 | 0.294 | 0.263 | 0.279 | 0.265 |
| 1.88 | 0.185 | 0.261 | 0.270 | 0.268 | 0.290 | 0.264 |
| 2.12 | 0.202 | 0.269 | 0.252 | 0.255 | 0.263 | 0.252 |
| 2.38 | 0.241 | 0.245 | 0.228 | 0.229 | 0.226 | 0.239 |
| 2.62 | 0.193 | 0.205 | 0.200 | 0.219 | 0.211 | 0.226 |
| 2.88 | 0.179 | 0.186 | 0.186 | 0.201 | 0.192 | 0.191 |
| 3.12 | 0.125 | 0.137 | 0.146 | 0.144 | 0.154 | 0.147 |
| 3.38 | 0.063 | 0.086 | 0.100 | 0.102 | 0.123 | 0.122 |
| 3.62 | 0.064 | 0.080 | 0.089 | 0.101 | 0.112 | 0.111 |
| 3.88 | 0.053 | 0.100 | 0.105 | 0.115 | 0.109 | 0.102 |
| 4.12 | 0.095 | 0.132 | 0.125 | 0.119 | 0.106 | 0.096 |
| 4.38 | 0.176 | 0.141 | 0.129 | 0.114 | 0.101 | 0.094 |
| 4.62 | 0.161 | 0.133 | 0.126 | 0.115 | 0.100 | 0.092 |
| 4.88 | 0.122 | 0.143 | 0.127 | 0.110 | 0.098 | 0.091 |
| 5.12 | 0.173 | 0.142 | 0.114 | 0.096 | 0.092 | 0.089 |
| 5.38 | 0.161 | 0.104 | 0.087 | 0.086 | 0.088 | 0.089 |
| 5.62 | 0.084 | 0.067 | 0.073 | 0.085 | 0.090 | 0.093 |
| 5.88 | 0.037 | 0.065 | 0.081 | 0.091 | 0.095 | 0.098 |
| 6.12 | 0.076 | 0.087 | 0.091 | 0.098 | 0.098 | 0.106 |
| 6.38 | 0.119 | 0.088 | 0.086 | 0.101 | 0.103 | 0.110 |
| 6.62 | 0.073 | 0.067 | 0.078 | 0.111 | 0.111 | 0.103 |
| 6.88 | 0.045 | 0.061 | 0.088 | 0.126 | 0.111 | 0.090 |
| 7.12 | 0.044 | 0.078 | 0.110 | 0.121 | 0.092 | 0.073 |
| 7.38 | 0.079 | 0.104 | 0.125 | 0.093 | 0.066 | 0.056 |
| 7.62 | 0.091 | 0.128 | 0.111 | 0.061 | 0.047 | 0.044 |
| 7.88 | 0.161 | 0.116 | 0.068 | 0.038 | 0.033 | 0.035 |
| 8.12 | 0.161 | 0.067 | 0.032 | 0.024 | 0.024 | 0.028 |
| 8.38 | 0.068 | 0.026 | 0.017 | 0.018 | 0.019 | 0.022 |
| 8.62 | 0.008 | 0.011 | 0.012 | 0.015 | 0.016 | 0.018 |
| 8.88 | 0.000 | 0.007 | 0.010 | 0.012 | 0.013 | 0.015 |
| 9.12 | 0.000 | 0.006 | 0.008 | 0.010 | 0.011 | 0.013 |
| 9.38 | 0.000 | 0.005 | 0.007 | 0.008 | 0.010 | 0.011 |
| 9.62 | 0.000 | 0.003 | 0.005 | 0.007 | 0.008 | 0.009 |

The spectrum of As in 1/THz, smoothed by a Gaussian of σ = 0.15 THz, up to 9.6 THz and without the empty rows:

| THz | Harmonic | 300 K | 575 K | 850 K | 1125 K | 1400 K |
| --- | --- | --- | --- | --- | --- | --- |
| 0.12 | 0.012 | 0.000 | 0.000 | 0.000 | 0.000 | 0.001 |
| 0.38 | 0.001 | 0.000 | 0.001 | 0.001 | 0.002 | 0.004 |
| 0.62 | 0.000 | 0.003 | 0.004 | 0.006 | 0.009 | 0.015 |
| 0.88 | 0.007 | 0.021 | 0.020 | 0.026 | 0.027 | 0.039 |
| 1.12 | 0.055 | 0.058 | 0.058 | 0.063 | 0.064 | 0.075 |
| 1.38 | 0.102 | 0.091 | 0.107 | 0.098 | 0.108 | 0.113 |
| 1.62 | 0.132 | 0.135 | 0.150 | 0.134 | 0.153 | 0.150 |
| 1.88 | 0.205 | 0.204 | 0.190 | 0.173 | 0.193 | 0.176 |
| 2.12 | 0.216 | 0.243 | 0.202 | 0.180 | 0.191 | 0.174 |
| 2.38 | 0.190 | 0.198 | 0.166 | 0.154 | 0.156 | 0.157 |
| 2.62 | 0.114 | 0.137 | 0.131 | 0.138 | 0.133 | 0.142 |
| 2.88 | 0.113 | 0.122 | 0.121 | 0.122 | 0.118 | 0.119 |
| 3.12 | 0.091 | 0.095 | 0.096 | 0.088 | 0.097 | 0.096 |
| 3.38 | 0.054 | 0.062 | 0.066 | 0.065 | 0.083 | 0.086 |
| 3.62 | 0.049 | 0.063 | 0.061 | 0.065 | 0.082 | 0.089 |
| 3.88 | 0.063 | 0.079 | 0.073 | 0.077 | 0.090 | 0.097 |
| 4.12 | 0.087 | 0.082 | 0.079 | 0.085 | 0.096 | 0.106 |
| 4.38 | 0.057 | 0.072 | 0.080 | 0.090 | 0.103 | 0.116 |
| 4.62 | 0.063 | 0.078 | 0.094 | 0.104 | 0.114 | 0.127 |
| 4.88 | 0.075 | 0.101 | 0.109 | 0.114 | 0.121 | 0.140 |
| 5.12 | 0.118 | 0.114 | 0.107 | 0.114 | 0.129 | 0.150 |
| 5.38 | 0.113 | 0.098 | 0.096 | 0.119 | 0.144 | 0.157 |
| 5.62 | 0.065 | 0.081 | 0.104 | 0.145 | 0.161 | 0.172 |
| 5.88 | 0.042 | 0.113 | 0.146 | 0.179 | 0.172 | 0.187 |
| 6.12 | 0.162 | 0.178 | 0.178 | 0.190 | 0.176 | 0.193 |
| 6.38 | 0.268 | 0.175 | 0.159 | 0.183 | 0.187 | 0.192 |
| 6.62 | 0.138 | 0.116 | 0.137 | 0.202 | 0.209 | 0.182 |
| 6.88 | 0.067 | 0.100 | 0.161 | 0.243 | 0.215 | 0.158 |
| 7.12 | 0.073 | 0.139 | 0.216 | 0.245 | 0.180 | 0.124 |
| 7.38 | 0.146 | 0.206 | 0.272 | 0.189 | 0.125 | 0.090 |
| 7.62 | 0.181 | 0.278 | 0.256 | 0.120 | 0.081 | 0.067 |
| 7.88 | 0.353 | 0.267 | 0.152 | 0.068 | 0.053 | 0.050 |
| 8.12 | 0.398 | 0.152 | 0.063 | 0.040 | 0.037 | 0.038 |
| 8.38 | 0.162 | 0.053 | 0.029 | 0.027 | 0.028 | 0.030 |
| 8.62 | 0.016 | 0.018 | 0.019 | 0.021 | 0.023 | 0.024 |
| 8.88 | 0.000 | 0.010 | 0.015 | 0.017 | 0.018 | 0.020 |
| 9.12 | 0.000 | 0.008 | 0.012 | 0.014 | 0.015 | 0.016 |
| 9.38 | 0.000 | 0.007 | 0.009 | 0.011 | 0.013 | 0.014 |
| 9.62 | 0.000 | 0.005 | 0.007 | 0.009 | 0.011 | 0.012 |

The spectrum of Se in 1/THz, smoothed by a Gaussian of σ = 0.15 THz, up to 9.6 THz and without the empty rows:

| THz | Harmonic | 300 K | 575 K | 850 K | 1125 K | 1400 K |
| --- | --- | --- | --- | --- | --- | --- |
| 0.12 | 0.012 | 0.000 | 0.000 | 0.001 | 0.001 | 0.001 |
| 0.38 | 0.001 | 0.001 | 0.001 | 0.002 | 0.004 | 0.006 |
| 0.62 | 0.000 | 0.004 | 0.005 | 0.009 | 0.013 | 0.021 |
| 0.88 | 0.007 | 0.022 | 0.022 | 0.031 | 0.036 | 0.051 |
| 1.12 | 0.059 | 0.059 | 0.064 | 0.073 | 0.079 | 0.095 |
| 1.38 | 0.144 | 0.103 | 0.124 | 0.117 | 0.126 | 0.141 |
| 1.62 | 0.150 | 0.151 | 0.172 | 0.159 | 0.173 | 0.182 |
| 1.88 | 0.193 | 0.200 | 0.194 | 0.195 | 0.213 | 0.219 |
| 2.12 | 0.179 | 0.216 | 0.187 | 0.205 | 0.222 | 0.240 |
| 2.38 | 0.186 | 0.191 | 0.173 | 0.202 | 0.219 | 0.254 |
| 2.62 | 0.171 | 0.183 | 0.189 | 0.220 | 0.236 | 0.265 |
| 2.88 | 0.202 | 0.184 | 0.209 | 0.230 | 0.240 | 0.248 |
| 3.12 | 0.124 | 0.133 | 0.184 | 0.198 | 0.211 | 0.211 |
| 3.38 | 0.038 | 0.087 | 0.154 | 0.178 | 0.197 | 0.192 |
| 3.62 | 0.050 | 0.123 | 0.185 | 0.217 | 0.209 | 0.195 |
| 3.88 | 0.113 | 0.246 | 0.262 | 0.270 | 0.231 | 0.197 |
| 4.12 | 0.287 | 0.370 | 0.319 | 0.285 | 0.243 | 0.196 |
| 4.38 | 0.460 | 0.397 | 0.327 | 0.269 | 0.237 | 0.192 |
| 4.62 | 0.515 | 0.355 | 0.302 | 0.245 | 0.214 | 0.176 |
| 4.88 | 0.345 | 0.291 | 0.246 | 0.206 | 0.173 | 0.156 |
| 5.12 | 0.239 | 0.221 | 0.181 | 0.154 | 0.135 | 0.132 |
| 5.38 | 0.235 | 0.149 | 0.127 | 0.109 | 0.109 | 0.107 |
| 5.62 | 0.162 | 0.086 | 0.084 | 0.081 | 0.086 | 0.085 |
| 5.88 | 0.053 | 0.048 | 0.056 | 0.062 | 0.067 | 0.068 |
| 6.12 | 0.010 | 0.034 | 0.042 | 0.048 | 0.051 | 0.057 |
| 6.38 | 0.018 | 0.030 | 0.034 | 0.038 | 0.041 | 0.048 |
| 6.62 | 0.019 | 0.023 | 0.026 | 0.031 | 0.035 | 0.039 |
| 6.88 | 0.006 | 0.015 | 0.020 | 0.026 | 0.030 | 0.032 |
| 7.12 | 0.002 | 0.010 | 0.015 | 0.021 | 0.025 | 0.027 |
| 7.38 | 0.002 | 0.009 | 0.014 | 0.017 | 0.021 | 0.022 |
| 7.62 | 0.002 | 0.008 | 0.012 | 0.014 | 0.017 | 0.019 |
| 7.88 | 0.001 | 0.008 | 0.010 | 0.012 | 0.014 | 0.016 |
| 8.12 | 0.002 | 0.008 | 0.009 | 0.010 | 0.012 | 0.014 |
| 8.38 | 0.002 | 0.007 | 0.007 | 0.009 | 0.010 | 0.012 |
| 8.62 | 0.000 | 0.005 | 0.006 | 0.007 | 0.008 | 0.010 |
| 8.88 | 0.000 | 0.004 | 0.005 | 0.006 | 0.007 | 0.008 |
| 9.12 | 0.000 | 0.003 | 0.004 | 0.005 | 0.006 | 0.007 |
| 9.38 | 0.000 | 0.002 | 0.004 | 0.005 | 0.006 | 0.006 |
| 9.62 | 0.000 | 0.002 | 0.003 | 0.004 | 0.005 | 0.006 |

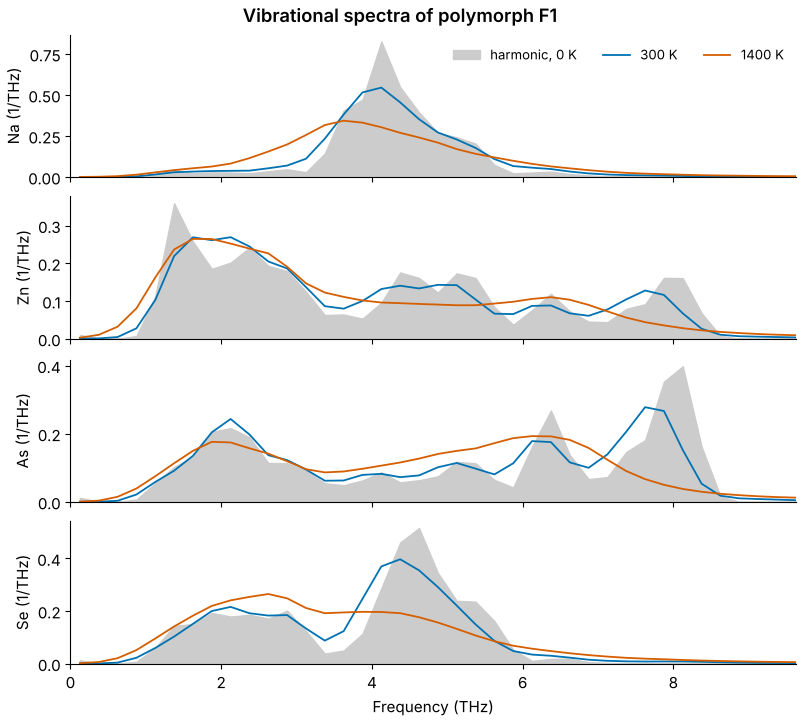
Each element's vibrational spectrum in polymorph F1, from its velocities at 300 and 1400 K, over the harmonic spectrum of the same box at 0 K (grey). Each curve has an area of 1.

Each element's mean frequency is the first moment of its spectrum before smoothing, from 0.2 THz to a quarter above the highest harmonic mode. Broad tails count in it, so it can rise while the peaks fall. The table has it in THz, with the error from the scatter between parts of the run, and its change from the harmonic one.

| Element | Harmonic | 300 K | 575 K | 850 K | 1125 K | 1400 K |
| --- | --- | --- | --- | --- | --- | --- |
| Na | 4.25 | 4.28 ± 0.02 (+0.7%) | 4.24 ± 0.01 (−0.3%) | 4.25 ± 0.03 (+0.1%) | 4.13 ± 0.02 (−2.7%) | 4.15 ± 0.03 (−2.2%) |
| Zn | 4.06 | 3.97 ± 0.03 (−2.2%) | 3.92 ± 0.05 (−3.4%) | 3.89 ± 0.05 (−4.1%) | 3.76 ± 0.03 (−7.2%) | 3.70 ± 0.02 (−8.7%) |
| As | 5.22 | 5.01 ± 0.06 (−4.1%) | 5.00 ± 0.06 (−4.2%) | 4.95 ± 0.04 (−5.2%) | 4.76 ± 0.05 (−8.8%) | 4.66 ± 0.02 (−10.7%) |
| Se | 3.81 | 3.79 ± 0.01 (−0.7%) | 3.74 ± 0.03 (−1.9%) | 3.69 ± 0.03 (−3.2%) | 3.64 ± 0.01 (−4.5%) | 3.57 ± 0.02 (−6.3%) |

## The melt of NaZn2AsSe

Classical molecular dynamics of the melt in a learned interatomic potential, with diffusion from mean squared displacements and viscosity from the Green–Kubo relation. A melt has no memory of a polymorph, so this holds for the composition. The box holds 200 atoms for 82 ps, so the melt cannot part into two liquids or lose a gas as a real one might, and diffusion in so small a box is somewhat too slow. The nuclei are classical, and the potential has no explicit electrons.

A box of 200 atoms was melted at 2109 K and drawn out into a cube. Copies were run at 1.05, 1.2 and 1.35 times 1530 K, from which a slab of polymorph F1 showed signs of melting beside its melt in the runs on the crystal. The melting point may lie well below that. Each settled for 12 ps and was measured for 20 ps at zero pressure, and then ran for 50 ps at its mean volume with a weak thermostat. The time step was 3 fs.

A run is left out if it swelled to over 2.5 times the volume of the crystal at rest, as when something boils off, or if its volume drifted steadily by over 6% from the first three tenths of the measured stretch to the last three. So is any run hotter than one that swelled.

| T (K) | Volume over the crystal's | Drift (%) | Kept |
| --- | --- | --- | --- |
| 1610 | 1.29 ± 0.02 | -0.2 | yes |
| 1840 | 1.30 ± 0.02 | -3.1 | yes |
| 2070 | 1.35 ± 0.02 | 3.1 | yes |

At 1840 and 2070 K the volume still changed by over 3%, so the values there are rough.

### Density and heat capacity

The enthalpy is measured from the crystal at rest, whose volume is 21.29 Å³ per atom. Errors are from five blocks, and are doubled, since a melt's blocks are correlated. The density is 1.66054 × 61.528/V, where 61.528 is the mean atomic mass.

| T set (K) | T found (K) | Enthalpy (meV/atom) | V (Å³/atom) | Density (g/cm³) |
| --- | --- | --- | --- | --- |
| 1610 | 1638 | 688.1 ± 7.4 | 27.35 ± 0.44 | 3.735 ± 0.060 |
| 1840 | 1870 | 796.6 ± 11.4 | 27.76 ± 0.52 | 3.680 ± 0.068 |
| 2070 | 2106 | 899.2 ± 12.6 | 28.71 ± 0.46 | 3.559 ± 0.057 |

A melt that is still settling, or boiling, shows a drift. These are successive tenths of each measured stretch, as the enthalpy and V.

| Tenth | 1610 K | 1840 K | 2070 K |
| --- | --- | --- | --- |
| 1 | 678.7, 26.69 | 804.3, 28.37 | 898.8, 28.70 |
| 2 | 689.7, 26.93 | 813.8, 28.97 | 930.5, 28.23 |
| 3 | 693.7, 28.05 | 767.0, 28.09 | 915.6, 28.65 |
| 4 | 704.7, 28.24 | 788.1, 27.74 | 906.1, 28.57 |
| 5 | 669.9, 27.29 | 804.3, 27.30 | 881.7, 28.59 |
| 6 | 683.8, 27.11 | 810.5, 27.01 | 882.5, 27.91 |
| 7 | 691.2, 27.71 | 796.6, 27.35 | 899.5, 28.22 |
| 8 | 692.3, 27.11 | 787.7, 27.70 | 876.1, 29.02 |
| 9 | 671.7, 26.89 | 788.3, 27.79 | 901.0, 29.75 |
| 10 | 705.5, 27.53 | 804.9, 27.30 | 899.7, 29.42 |

A straight line's slope is Σ (T − T̄) y / Σ (T − T̄)², with the temperatures found, and its error is from the points' errors or their scatter, whichever is larger. With y = ln V the expansion is 11.29/109515 = 103 ± 48 × 10⁻⁶/K, and with y the enthalpy the heat capacity is 49375/109515 = 0.4509 meV/K per atom, or 5.23 ± 0.36 k.

### Structure

g(r) is the density of one element's atoms at a distance r from another's, over their mean density. It was gathered in steps of 0.05 Å, and is printed in steps of 0.1 Å from the first that isn't empty.

At 1610 K:

| r (Å) | Na–Na | Na–Zn | Na–As | Na–Se | Zn–Zn | Zn–As | Zn–Se | As–As | As–Se | Se–Se |
| --- | --- | --- | --- | --- | --- | --- | --- | --- | --- | --- |
| 2.05 | 0 | 0 | 0 | 0 | 0 | 0.06 | 0.08 | 0.01 | 0 | 0 |
| 2.15 | 0 | 0 | 0 | 0.01 | 0.05 | 0.71 | 0.83 | 0.05 | 0 | 0 |
| 2.25 | 0.02 | 0 | 0 | 0.06 | 0.20 | 2.90 | 2.31 | 0.33 | 0 | 0 |
| 2.35 | 0 | 0.01 | 0.07 | 0.27 | 0.48 | 5.29 | 3.71 | 0.66 | 0.03 | 0 |
| 2.45 | 0.01 | 0.05 | 0.20 | 0.74 | 0.70 | 5.96 | 3.86 | 0.96 | 0.02 | 0 |
| 2.55 | 0.08 | 0.11 | 0.48 | 1.61 | 0.96 | 5.03 | 3.12 | 0.89 | 0.01 | 0 |
| 2.65 | 0.12 | 0.23 | 0.93 | 2.66 | 1.19 | 3.66 | 2.16 | 0.68 | 0.02 | 0 |
| 2.75 | 0.27 | 0.41 | 1.19 | 3.27 | 1.26 | 2.50 | 1.43 | 0.33 | 0.02 | 0.01 |
| 2.85 | 0.33 | 0.55 | 1.40 | 3.38 | 1.40 | 1.81 | 1.03 | 0.26 | 0.02 | 0.01 |
| 2.95 | 0.47 | 0.71 | 1.58 | 3.26 | 1.44 | 1.22 | 0.73 | 0.22 | 0.04 | 0 |
| 3.05 | 0.56 | 0.94 | 1.51 | 2.93 | 1.48 | 0.95 | 0.59 | 0.18 | 0.07 | 0.03 |
| 3.15 | 0.79 | 1.09 | 1.45 | 2.65 | 1.53 | 0.85 | 0.48 | 0.29 | 0.10 | 0.09 |
| 3.25 | 0.94 | 1.12 | 1.35 | 2.17 | 1.44 | 0.77 | 0.41 | 0.31 | 0.17 | 0.18 |
| 3.35 | 1.05 | 1.24 | 1.21 | 1.83 | 1.47 | 0.66 | 0.37 | 0.45 | 0.30 | 0.26 |
| 3.45 | 1.08 | 1.22 | 1.06 | 1.49 | 1.37 | 0.69 | 0.41 | 0.65 | 0.45 | 0.44 |
| 3.55 | 1.20 | 1.24 | 0.98 | 1.26 | 1.33 | 0.62 | 0.40 | 0.93 | 0.58 | 0.77 |
| 3.65 | 1.34 | 1.23 | 0.90 | 1.16 | 1.30 | 0.63 | 0.40 | 1.08 | 0.80 | 1.08 |
| 3.75 | 1.35 | 1.20 | 0.83 | 1.03 | 1.31 | 0.68 | 0.46 | 1.38 | 1.06 | 1.37 |
| 3.85 | 1.42 | 1.24 | 0.78 | 0.99 | 1.25 | 0.71 | 0.45 | 1.58 | 1.25 | 1.67 |
| 3.95 | 1.34 | 1.13 | 0.72 | 0.90 | 1.26 | 0.73 | 0.48 | 1.94 | 1.49 | 2.01 |
| 4.05 | 1.31 | 1.11 | 0.72 | 0.85 | 1.19 | 0.78 | 0.53 | 2.16 | 1.64 | 2.12 |
| 4.15 | 1.29 | 1.16 | 0.65 | 0.76 | 1.17 | 0.76 | 0.59 | 2.30 | 1.75 | 2.16 |
| 4.25 | 1.21 | 1.07 | 0.73 | 0.75 | 1.15 | 0.85 | 0.61 | 2.54 | 1.79 | 2.25 |
| 4.35 | 1.19 | 1.00 | 0.60 | 0.75 | 1.09 | 0.86 | 0.63 | 2.48 | 1.78 | 2.12 |
| 4.45 | 1.27 | 0.99 | 0.67 | 0.75 | 1.07 | 0.91 | 0.72 | 2.46 | 1.73 | 1.92 |
| 4.55 | 1.25 | 1.02 | 0.64 | 0.70 | 1.01 | 0.96 | 0.73 | 2.29 | 1.59 | 1.71 |
| 4.65 | 1.13 | 1.01 | 0.66 | 0.70 | 1.00 | 1.02 | 0.82 | 2.04 | 1.40 | 1.57 |
| 4.75 | 1.11 | 0.98 | 0.70 | 0.70 | 0.98 | 1.02 | 0.83 | 1.84 | 1.18 | 1.36 |
| 4.85 | 1.14 | 1.00 | 0.68 | 0.82 | 0.91 | 1.09 | 0.88 | 1.47 | 1.04 | 1.27 |
| 4.95 | 1.03 | 1.03 | 0.78 | 0.80 | 0.93 | 1.12 | 0.89 | 1.31 | 0.91 | 1.15 |
| 5.05 | 1.07 | 1.07 | 0.73 | 0.85 | 0.89 | 1.10 | 0.97 | 1.07 | 0.82 | 1.04 |
| 5.15 | 1.02 | 1.02 | 0.79 | 0.92 | 0.89 | 1.13 | 0.97 | 0.90 | 0.77 | 1.01 |
| 5.25 | 1.10 | 1.03 | 0.84 | 0.92 | 0.83 | 1.17 | 1.00 | 0.80 | 0.67 | 1.02 |
| 5.35 | 1.06 | 1.00 | 0.89 | 0.87 | 0.85 | 1.16 | 1.08 | 0.69 | 0.66 | 0.90 |
| 5.45 | 1.02 | 0.97 | 0.91 | 0.95 | 0.85 | 1.16 | 1.06 | 0.74 | 0.69 | 0.89 |
| 5.55 | 1.04 | 0.95 | 0.93 | 1.03 | 0.85 | 1.22 | 1.10 | 0.77 | 0.64 | 0.90 |
| 5.65 | 0.98 | 0.98 | 0.96 | 1.05 | 0.91 | 1.22 | 1.14 | 0.69 | 0.65 | 0.86 |
| 5.75 | 1.06 | 0.95 | 0.95 | 1.12 | 0.91 | 1.19 | 1.15 | 0.76 | 0.66 | 0.81 |
| 5.85 | 1.03 | 0.92 | 1.00 | 1.10 | 0.93 | 1.21 | 1.16 | 0.71 | 0.67 | 0.80 |
| 5.95 | 1.01 | 0.93 | 1.07 | 1.18 | 0.93 | 1.19 | 1.15 | 0.81 | 0.65 | 0.80 |

At 1840 K:

| r (Å) | Na–Na | Na–Zn | Na–As | Na–Se | Zn–Zn | Zn–As | Zn–Se | As–As | As–Se | Se–Se |
| --- | --- | --- | --- | --- | --- | --- | --- | --- | --- | --- |
| 1.95 | 0 | 0 | 0 | 0 | 0 | 0.01 | 0.01 | 0 | 0 | 0 |
| 2.05 | 0 | 0 | 0 | 0 | 0 | 0.12 | 0.13 | 0 | 0 | 0 |
| 2.15 | 0 | 0 | 0 | 0 | 0.07 | 0.86 | 0.86 | 0.04 | 0 | 0 |
| 2.25 | 0 | 0.01 | 0.02 | 0.03 | 0.26 | 2.70 | 2.26 | 0.32 | 0.03 | 0 |
| 2.35 | 0.03 | 0.02 | 0.09 | 0.28 | 0.60 | 4.65 | 3.61 | 1.05 | 0.08 | 0 |
| 2.45 | 0.04 | 0.08 | 0.23 | 0.89 | 0.91 | 5.22 | 3.76 | 1.13 | 0.09 | 0.01 |
| 2.55 | 0.10 | 0.15 | 0.61 | 1.64 | 1.12 | 4.55 | 3.09 | 1.27 | 0.11 | 0 |
| 2.65 | 0.15 | 0.28 | 0.99 | 2.52 | 1.23 | 3.31 | 2.19 | 0.96 | 0.08 | 0.01 |
| 2.75 | 0.24 | 0.45 | 1.27 | 3.14 | 1.31 | 2.40 | 1.51 | 0.65 | 0.05 | 0 |
| 2.85 | 0.43 | 0.61 | 1.54 | 3.30 | 1.38 | 1.75 | 1.08 | 0.47 | 0.06 | 0.01 |
| 2.95 | 0.55 | 0.81 | 1.58 | 3.01 | 1.42 | 1.24 | 0.81 | 0.42 | 0.07 | 0.04 |
| 3.05 | 0.72 | 0.93 | 1.63 | 2.86 | 1.41 | 1.06 | 0.67 | 0.35 | 0.10 | 0.05 |
| 3.15 | 0.78 | 1.01 | 1.44 | 2.34 | 1.39 | 0.95 | 0.59 | 0.38 | 0.19 | 0.15 |
| 3.25 | 0.88 | 1.14 | 1.41 | 1.94 | 1.40 | 0.77 | 0.49 | 0.45 | 0.24 | 0.22 |
| 3.35 | 0.96 | 1.13 | 1.26 | 1.74 | 1.35 | 0.73 | 0.47 | 0.49 | 0.40 | 0.40 |
| 3.45 | 1.26 | 1.26 | 1.09 | 1.47 | 1.41 | 0.74 | 0.45 | 0.72 | 0.50 | 0.60 |
| 3.55 | 1.29 | 1.23 | 1.00 | 1.39 | 1.25 | 0.73 | 0.45 | 0.71 | 0.73 | 0.78 |
| 3.65 | 1.30 | 1.20 | 0.95 | 1.16 | 1.26 | 0.68 | 0.48 | 0.86 | 0.82 | 1.18 |
| 3.75 | 1.31 | 1.18 | 0.88 | 0.99 | 1.28 | 0.66 | 0.48 | 1.05 | 1.00 | 1.30 |
| 3.85 | 1.35 | 1.16 | 0.85 | 0.95 | 1.24 | 0.76 | 0.52 | 1.27 | 1.29 | 1.68 |
| 3.95 | 1.35 | 1.16 | 0.77 | 0.84 | 1.21 | 0.80 | 0.57 | 1.66 | 1.44 | 1.88 |
| 4.05 | 1.22 | 1.06 | 0.71 | 0.89 | 1.15 | 0.76 | 0.60 | 1.67 | 1.55 | 1.98 |
| 4.15 | 1.29 | 1.11 | 0.72 | 0.78 | 1.08 | 0.84 | 0.66 | 1.71 | 1.62 | 2.08 |
| 4.25 | 1.28 | 1.05 | 0.81 | 0.70 | 1.08 | 0.88 | 0.65 | 2.08 | 1.73 | 1.84 |
| 4.35 | 1.10 | 1.09 | 0.76 | 0.76 | 1.10 | 0.85 | 0.69 | 2.04 | 1.84 | 1.94 |
| 4.45 | 1.23 | 0.98 | 0.70 | 0.71 | 1.01 | 0.92 | 0.75 | 1.99 | 1.69 | 1.81 |
| 4.55 | 1.17 | 1.02 | 0.69 | 0.75 | 1.03 | 0.95 | 0.78 | 1.93 | 1.58 | 1.69 |
| 4.65 | 1.12 | 1.03 | 0.70 | 0.69 | 1.03 | 1.00 | 0.85 | 1.75 | 1.42 | 1.50 |
| 4.75 | 1.06 | 1.06 | 0.76 | 0.74 | 0.95 | 1.00 | 0.89 | 1.63 | 1.29 | 1.40 |
| 4.85 | 1.04 | 1.06 | 0.76 | 0.75 | 0.92 | 1.06 | 0.89 | 1.47 | 1.07 | 1.18 |
| 4.95 | 1.04 | 1.03 | 0.78 | 0.81 | 0.95 | 1.05 | 0.92 | 1.26 | 1.03 | 1.10 |
| 5.05 | 0.91 | 1.03 | 0.81 | 0.83 | 0.92 | 1.03 | 0.98 | 1.12 | 0.92 | 1.11 |
| 5.15 | 1.06 | 1.04 | 0.81 | 0.85 | 0.90 | 1.11 | 0.98 | 1.02 | 0.84 | 1.06 |
| 5.25 | 1.06 | 1.04 | 0.92 | 0.92 | 0.88 | 1.06 | 1.03 | 0.92 | 0.82 | 0.94 |
| 5.35 | 1.06 | 1.01 | 0.86 | 0.91 | 0.90 | 1.12 | 1.01 | 0.74 | 0.74 | 0.91 |
| 5.45 | 1.01 | 0.99 | 0.96 | 0.97 | 0.88 | 1.10 | 1.07 | 0.81 | 0.74 | 0.89 |
| 5.55 | 1.00 | 0.97 | 1.00 | 1.04 | 0.91 | 1.09 | 1.11 | 0.82 | 0.74 | 0.88 |
| 5.65 | 1.02 | 0.97 | 0.99 | 1.03 | 0.92 | 1.15 | 1.13 | 0.77 | 0.72 | 0.80 |
| 5.75 | 1.05 | 0.97 | 1.00 | 1.05 | 0.93 | 1.11 | 1.14 | 0.76 | 0.77 | 0.84 |
| 5.85 | 1.01 | 0.92 | 0.99 | 1.09 | 0.95 | 1.16 | 1.16 | 0.79 | 0.76 | 0.81 |
| 5.95 | 1.02 | 0.94 | 1.01 | 1.05 | 0.93 | 1.14 | 1.15 | 0.91 | 0.77 | 0.77 |

At 2070 K:

| r (Å) | Na–Na | Na–Zn | Na–As | Na–Se | Zn–Zn | Zn–As | Zn–Se | As–As | As–Se | Se–Se |
| --- | --- | --- | --- | --- | --- | --- | --- | --- | --- | --- |
| 1.95 | 0 | 0 | 0 | 0 | 0 | 0 | 0.01 | 0 | 0 | 0 |
| 2.05 | 0 | 0 | 0 | 0 | 0.02 | 0.15 | 0.15 | 0.04 | 0.01 | 0 |
| 2.15 | 0 | 0 | 0 | 0 | 0.12 | 0.89 | 0.99 | 0.15 | 0.02 | 0 |
| 2.25 | 0.01 | 0.01 | 0.01 | 0.06 | 0.37 | 2.61 | 2.45 | 0.63 | 0.07 | 0 |
| 2.35 | 0.03 | 0.04 | 0.04 | 0.40 | 0.76 | 4.13 | 3.60 | 1.38 | 0.10 | 0.01 |
| 2.45 | 0.04 | 0.12 | 0.27 | 1.02 | 0.98 | 4.71 | 3.49 | 2.02 | 0.15 | 0.01 |
| 2.55 | 0.13 | 0.20 | 0.54 | 1.84 | 1.32 | 4.16 | 2.85 | 1.74 | 0.17 | 0.01 |
| 2.65 | 0.17 | 0.33 | 0.94 | 2.62 | 1.35 | 3.18 | 2.03 | 1.29 | 0.15 | 0 |
| 2.75 | 0.32 | 0.52 | 1.23 | 2.93 | 1.32 | 2.26 | 1.51 | 0.90 | 0.09 | 0.01 |
| 2.85 | 0.39 | 0.64 | 1.46 | 3.13 | 1.44 | 1.79 | 1.11 | 0.59 | 0.11 | 0.04 |
| 2.95 | 0.51 | 0.88 | 1.54 | 2.91 | 1.48 | 1.40 | 0.88 | 0.55 | 0.12 | 0.08 |
| 3.05 | 0.68 | 0.92 | 1.54 | 2.56 | 1.38 | 1.15 | 0.73 | 0.48 | 0.17 | 0.10 |
| 3.15 | 0.82 | 1.06 | 1.39 | 2.26 | 1.36 | 0.86 | 0.66 | 0.54 | 0.22 | 0.14 |
| 3.25 | 0.91 | 1.17 | 1.47 | 2.03 | 1.37 | 0.86 | 0.58 | 0.46 | 0.28 | 0.31 |
| 3.35 | 0.97 | 1.17 | 1.24 | 1.62 | 1.28 | 0.83 | 0.54 | 0.50 | 0.37 | 0.42 |
| 3.45 | 1.11 | 1.24 | 1.13 | 1.57 | 1.14 | 0.81 | 0.55 | 0.67 | 0.58 | 0.63 |
| 3.55 | 1.07 | 1.15 | 1.02 | 1.25 | 1.15 | 0.79 | 0.50 | 0.81 | 0.65 | 0.79 |
| 3.65 | 1.19 | 1.18 | 1.01 | 1.17 | 1.20 | 0.78 | 0.53 | 1.06 | 0.89 | 1.03 |
| 3.75 | 1.25 | 1.18 | 0.92 | 1.05 | 1.23 | 0.76 | 0.55 | 1.10 | 1.02 | 1.28 |
| 3.85 | 1.24 | 1.12 | 0.87 | 0.95 | 1.12 | 0.83 | 0.59 | 1.18 | 1.19 | 1.47 |
| 3.95 | 1.24 | 1.11 | 0.75 | 0.93 | 1.11 | 0.86 | 0.62 | 1.46 | 1.32 | 1.59 |
| 4.05 | 1.29 | 1.13 | 0.77 | 0.84 | 1.09 | 0.87 | 0.67 | 1.61 | 1.38 | 1.71 |
| 4.15 | 1.24 | 1.04 | 0.75 | 0.87 | 1.09 | 0.87 | 0.68 | 1.59 | 1.51 | 1.76 |
| 4.25 | 1.33 | 1.05 | 0.74 | 0.72 | 1.05 | 0.89 | 0.69 | 1.71 | 1.69 | 1.91 |
| 4.35 | 1.12 | 1.07 | 0.75 | 0.75 | 1.10 | 0.93 | 0.72 | 1.81 | 1.62 | 1.75 |
| 4.45 | 1.15 | 1.05 | 0.74 | 0.76 | 1.01 | 0.99 | 0.78 | 1.69 | 1.61 | 1.74 |
| 4.55 | 1.14 | 1.05 | 0.76 | 0.73 | 1.01 | 0.94 | 0.85 | 1.72 | 1.56 | 1.58 |
| 4.65 | 1.07 | 1.04 | 0.78 | 0.75 | 1.00 | 0.97 | 0.85 | 1.72 | 1.41 | 1.43 |
| 4.75 | 1.13 | 1.08 | 0.80 | 0.76 | 0.97 | 0.94 | 0.90 | 1.48 | 1.29 | 1.27 |
| 4.85 | 1.04 | 1.03 | 0.78 | 0.82 | 0.96 | 1.02 | 0.90 | 1.47 | 1.20 | 1.22 |
| 4.95 | 0.99 | 1.04 | 0.85 | 0.79 | 0.95 | 1.05 | 0.93 | 1.20 | 1.06 | 1.13 |
| 5.05 | 1.00 | 1.02 | 0.86 | 0.83 | 0.94 | 1.00 | 0.99 | 1.11 | 0.96 | 1.05 |
| 5.15 | 1.05 | 1.04 | 0.87 | 0.88 | 0.94 | 1.02 | 0.96 | 1.01 | 0.92 | 1.02 |
| 5.25 | 1.05 | 1.03 | 0.91 | 0.87 | 0.91 | 1.02 | 1.02 | 0.96 | 0.86 | 0.98 |
| 5.35 | 1.14 | 1.02 | 0.93 | 0.90 | 0.90 | 1.08 | 1.04 | 0.85 | 0.84 | 0.96 |
| 5.45 | 1.00 | 1.03 | 0.95 | 0.94 | 0.92 | 1.06 | 1.07 | 0.81 | 0.81 | 0.90 |
| 5.55 | 0.99 | 1.01 | 0.89 | 0.94 | 0.97 | 1.09 | 1.11 | 0.90 | 0.82 | 0.92 |
| 5.65 | 1.06 | 0.97 | 1.00 | 0.98 | 0.92 | 1.04 | 1.10 | 0.87 | 0.79 | 0.88 |
| 5.75 | 1.03 | 0.97 | 1.02 | 1.02 | 0.95 | 1.11 | 1.08 | 0.82 | 0.80 | 0.85 |
| 5.85 | 0.99 | 0.99 | 1.03 | 1.03 | 0.94 | 1.08 | 1.13 | 0.86 | 0.84 | 0.86 |
| 5.95 | 0.97 | 0.89 | 1.06 | 1.01 | 0.94 | 1.09 | 1.13 | 0.88 | 0.85 | 0.91 |

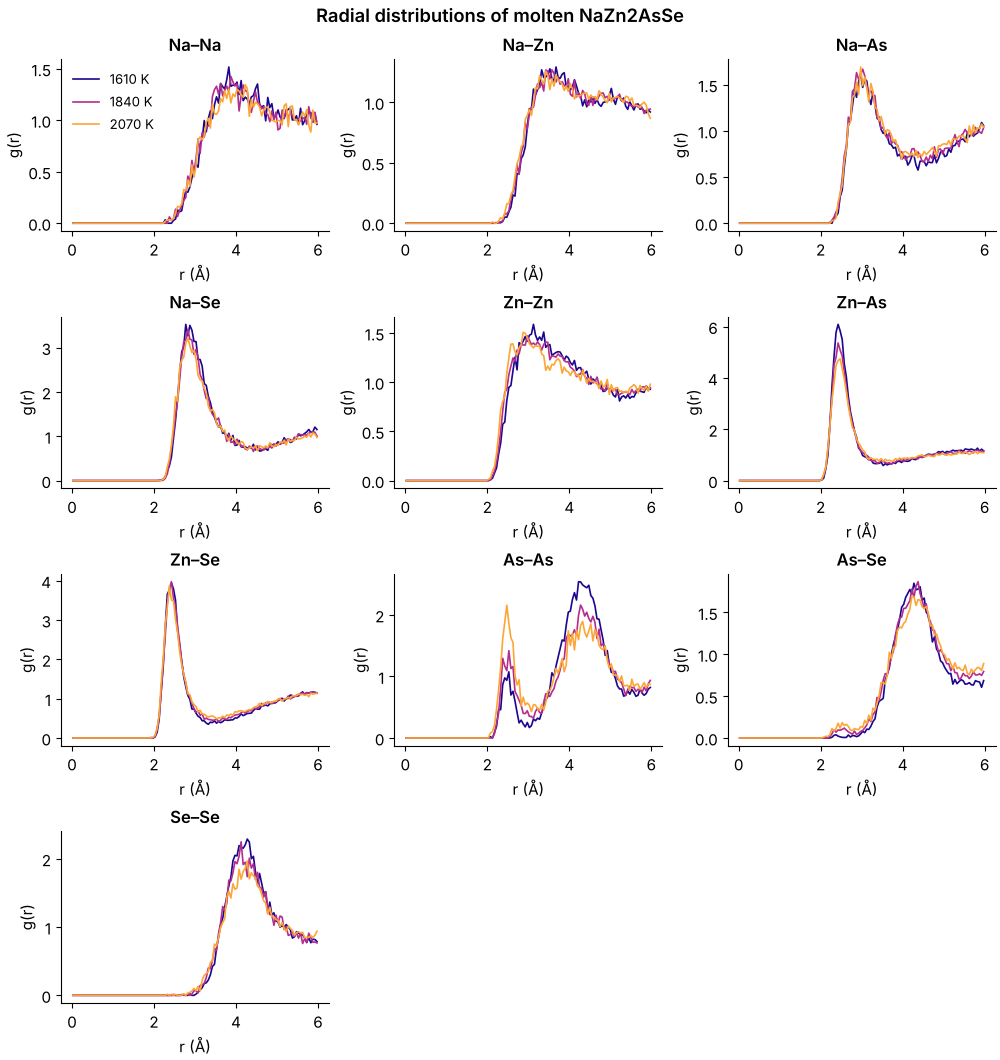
The radial distribution of each pair of elements in molten NaZn2AsSe, at 1610, 1840 and 2070 K.

The number of neighbours is the integral of 4πr²ρ g(r) out to the minimum after the first peak, on the finer steps. A peak under 0.8 doesn't count, and a pair is left out unless g(r), smoothed, then falls to under 1 and under 0.6 of the peak within the range gathered.

| T (K) | Pair | Peak (Å) | Height | Minimum (Å) | Of the second round the first | Of the first round the second |
| --- | --- | --- | --- | --- | --- | --- |
| 1610 | Na–As | 2.98 | 1.6 | 4.40 | 2.03 | 2.03 |
| 1840 | Na–As | 3.03 | 1.7 | 4.55 | 2.32 | 2.32 |
| 2070 | Na–As | 2.98 | 1.7 | 4.40 | 2.05 | 2.05 |
| 1610 | Na–Se | 2.78 | 3.5 | 4.60 | 3.58 | 3.58 |
| 1840 | Na–Se | 2.83 | 3.4 | 4.70 | 3.56 | 3.56 |
| 2070 | Na–Se | 2.83 | 3.2 | 4.35 | 2.98 | 2.98 |
| 1610 | Zn–Zn | 3.12 | 1.6 | 5.35 | 9.48 | 9.48 |
| 1610 | Zn–As | 2.43 | 6.1 | 3.65 | 2.19 | 4.39 |
| 1840 | Zn–As | 2.43 | 5.4 | 3.75 | 2.16 | 4.31 |
| 2070 | Zn–As | 2.48 | 4.7 | 3.75 | 2.06 | 4.12 |
| 1610 | Zn–Se | 2.43 | 3.9 | 3.35 | 1.26 | 2.52 |
| 1840 | Zn–Se | 2.43 | 4.0 | 3.60 | 1.40 | 2.80 |
| 2070 | Zn–Se | 2.38 | 3.9 | 3.60 | 1.38 | 2.76 |
| 1610 | As–As | 2.53 | 1.1 | 3.00 | 0.26 | 0.26 |
| 1840 | As–As | 2.53 | 1.4 | 3.10 | 0.41 | 0.41 |
| 2070 | As–As | 2.48 | 2.2 | 3.30 | 0.66 | 0.66 |
| 1610 | As–Se | 4.28 | 1.8 | 5.65 | 4.70 | 4.70 |
| 1840 | As–Se | 4.38 | 1.9 | 5.45 | 4.45 | 4.45 |
| 2070 | As–Se | 4.23 | 1.7 | 5.65 | 4.75 | 4.75 |
| 1610 | Se–Se | 4.28 | 2.3 | 5.85 | 6.33 | 6.33 |
| 2070 | Se–Se | 4.28 | 2.0 | 5.80 | 5.57 | 5.57 |

The same integral, out to about a covalent bond's length, shows bonds between elements that were given negative nominal charges, which those charges don't allow for. The crystal's are counted for as many atoms. All runs began from one melt, so any beyond the crystal's may have formed while that was made.

| T (K) | Pair | Within (Å) | Bonds in the box |
| --- | --- | --- | --- |
| crystal at rest | As–As | 2.70 | 0.0 |
| crystal at rest | As–Se | 2.70 | 0.0 |
| 1610 | As–As | 2.70 | 4.0 |
| 1840 | As–As | 2.70 | 5.3 |
| 1840 | As–Se | 2.70 | 0.9 |
| 2070 | As–As | 2.70 | 7.7 |
| 2070 | As–Se | 2.70 | 1.4 |

### Diffusion

The mean squared displacement of Na, in Å²:

| Time (ps) | 1610 K | 1840 K | 2070 K |
| --- | --- | --- | --- |
| 0.1 | 1.10 | 1.24 | 1.39 |
| 0.2 | 2.26 | 2.59 | 3.00 |
| 0.3 | 3.17 | 3.73 | 4.38 |
| 0.4 | 4.01 | 4.81 | 5.72 |
| 0.7 | 6.30 | 7.92 | 9.55 |
| 1.2 | 9.92 | 12.82 | 15.83 |
| 1.9 | 14.69 | 19.23 | 24.31 |
| 3.1 | 22.86 | 30.29 | 38.80 |
| 5.0 | 35.91 | 48.13 | 61.45 |
| 7.5 | 52.12 | 72.86 | 91.93 |
| 10.0 | 67.22 | 96.04 | 122.93 |
| 12.5 | 83.66 | 119.44 | 152.73 |
| 15.0 | 100.89 | 142.87 | 182.72 |
| 17.5 | 118.83 | 165.10 | 217.56 |
| 20.0 | 134.96 | 184.35 | 248.66 |

The mean squared displacement of Zn, in Å²:

| Time (ps) | 1610 K | 1840 K | 2070 K |
| --- | --- | --- | --- |
| 0.1 | 0.41 | 0.47 | 0.54 |
| 0.2 | 1.04 | 1.25 | 1.49 |
| 0.3 | 1.60 | 2.01 | 2.47 |
| 0.4 | 2.07 | 2.68 | 3.40 |
| 0.7 | 3.29 | 4.56 | 6.13 |
| 1.2 | 5.15 | 7.58 | 10.58 |
| 1.9 | 7.70 | 11.66 | 16.78 |
| 3.1 | 11.97 | 18.51 | 27.36 |
| 5.0 | 18.51 | 29.61 | 43.47 |
| 7.5 | 26.94 | 45.37 | 64.57 |
| 10.0 | 34.79 | 61.44 | 83.37 |
| 12.5 | 42.93 | 77.43 | 104.38 |
| 15.0 | 51.37 | 94.61 | 125.88 |
| 17.5 | 59.78 | 109.73 | 146.74 |
| 20.0 | 67.83 | 125.78 | 168.78 |

The mean squared displacement of As, in Å²:

| Time (ps) | 1610 K | 1840 K | 2070 K |
| --- | --- | --- | --- |
| 0.1 | 0.31 | 0.38 | 0.43 |
| 0.2 | 0.67 | 0.87 | 1.03 |
| 0.3 | 0.98 | 1.34 | 1.66 |
| 0.4 | 1.22 | 1.76 | 2.24 |
| 0.7 | 1.84 | 2.91 | 3.90 |
| 1.2 | 2.74 | 4.75 | 6.61 |
| 1.9 | 3.97 | 7.21 | 10.41 |
| 3.1 | 6.15 | 11.49 | 17.07 |
| 5.0 | 9.41 | 18.42 | 27.46 |
| 7.5 | 13.73 | 27.90 | 40.03 |
| 10.0 | 17.66 | 36.97 | 50.76 |
| 12.5 | 22.10 | 45.68 | 61.22 |
| 15.0 | 26.12 | 53.62 | 71.31 |
| 17.5 | 30.05 | 61.39 | 80.67 |
| 20.0 | 34.70 | 68.01 | 90.36 |

The mean squared displacement of Se, in Å²:

| Time (ps) | 1610 K | 1840 K | 2070 K |
| --- | --- | --- | --- |
| 0.1 | 0.34 | 0.39 | 0.45 |
| 0.2 | 0.80 | 0.95 | 1.15 |
| 0.3 | 1.18 | 1.43 | 1.80 |
| 0.4 | 1.47 | 1.83 | 2.37 |
| 0.7 | 2.20 | 2.93 | 3.99 |
| 1.2 | 3.24 | 4.69 | 6.60 |
| 1.9 | 4.60 | 7.09 | 10.16 |
| 3.1 | 6.86 | 11.27 | 16.24 |
| 5.0 | 10.19 | 17.61 | 25.75 |
| 7.5 | 14.71 | 25.88 | 39.93 |
| 10.0 | 19.33 | 33.80 | 54.06 |
| 12.5 | 23.99 | 41.97 | 68.19 |
| 15.0 | 29.09 | 49.57 | 81.71 |
| 17.5 | 33.25 | 55.85 | 94.93 |
| 20.0 | 38.25 | 62.61 | 107.34 |

D is a sixth of the slope between a tenth and four tenths of the run, with an error from resampling the atoms. The table has it in 10⁻⁵ cm²/s, which is a tenth of an Å²/ps.

| Element | 1610 K | 1840 K | 2070 K |
| --- | --- | --- | --- |
| Na | 11.02 ± 0.92 | 15.20 ± 1.26 | 20.72 ± 1.73 |
| Zn | 5.47 ± 0.29 | 10.69 ± 0.76 | 13.84 ± 0.99 |
| As | 2.78 ± 0.29 | 5.52 ± 0.50 | 6.90 ± 0.72 |
| Se | 3.11 ± 0.30 | 5.00 ± 0.52 | 9.08 ± 0.84 |

### Viscosity

The viscosity is V/kT times the integral of a shear stress's correlation with itself. Five independent shear stresses were followed, each in two halves of the run, and the error is the standard error of those ten. The table has the integral in mPa s against its upper limit.

| Limit (ps) | 1610 K | 1840 K | 2070 K |
| --- | --- | --- | --- |
| 0.2 | 1.26 ± 0.11 | 1.10 ± 0.05 | 0.84 ± 0.04 |
| 0.4 | 1.54 ± 0.19 | 1.32 ± 0.08 | 0.91 ± 0.08 |
| 0.6 | 1.73 ± 0.25 | 1.53 ± 0.13 | 0.95 ± 0.11 |
| 0.8 | 1.87 ± 0.27 | 1.69 ± 0.17 | 0.92 ± 0.13 |
| 1.0 | 1.94 ± 0.26 | 1.69 ± 0.16 | 0.92 ± 0.14 |
| 1.2 | 1.98 ± 0.27 | 1.72 ± 0.18 | 0.89 ± 0.14 |
| 1.4 | 2.08 ± 0.27 | 1.68 ± 0.22 | 0.86 ± 0.15 |
| 1.6 | 2.13 ± 0.31 | 1.71 ± 0.25 | 0.77 ± 0.17 |
| 1.8 | 2.17 ± 0.33 | 1.71 ± 0.30 | 0.68 ± 0.18 |
| 2.0 | 2.18 ± 0.38 | 1.72 ± 0.36 | 0.64 ± 0.18 |
| 2.2 | 2.13 ± 0.40 | 1.77 ± 0.41 | 0.67 ± 0.17 |
| 2.4 | 2.07 ± 0.42 | 1.79 ± 0.47 | 0.75 ± 0.16 |
| 2.6 | 2.05 ± 0.41 | 1.88 ± 0.52 | 0.79 ± 0.17 |
| 2.8 | 2.01 ± 0.40 | 1.99 ± 0.52 | 0.83 ± 0.16 |
| 3.0 | 2.01 ± 0.40 | 2.11 ± 0.54 | 0.81 ± 0.15 |
| 3.2 | 1.97 ± 0.41 | 2.21 ± 0.56 | 0.83 ± 0.16 |
| 3.4 | 1.93 ± 0.43 | 2.27 ± 0.57 | 0.74 ± 0.16 |
| 3.6 | 1.88 ± 0.45 | 2.37 ± 0.61 | 0.77 ± 0.15 |
| 3.8 | 1.90 ± 0.43 | 2.43 ± 0.65 | 0.76 ± 0.14 |
| 4.0 | 1.88 ± 0.45 | 2.51 ± 0.68 | 0.72 ± 0.15 |

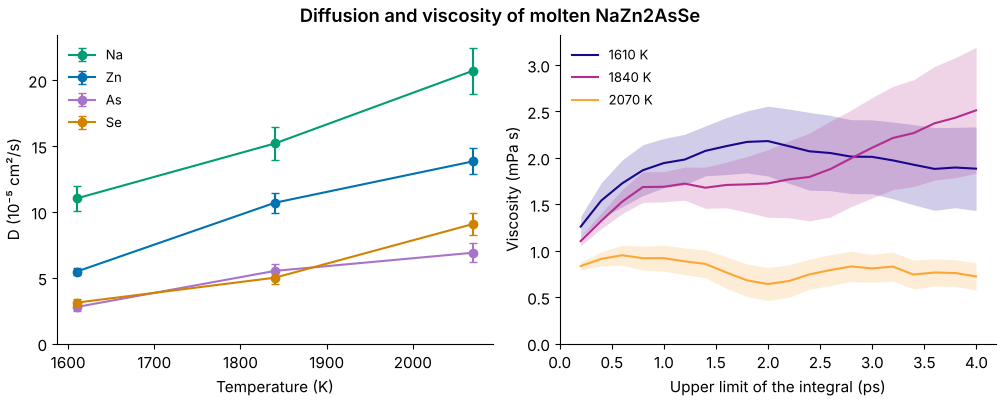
Each element's diffusion coefficient in molten NaZn2AsSe against temperature (left), and the Green–Kubo integral of its shear stress with its standard error (right). Its noise grows with the limit, so a viscosity is read from the first stretch that rises by under 15%, if there is one, and leaves out any later drift.

Noise grows with the limit, so the value taken is the mean over the first stretch, from 0.6, 1, 1.4 or 2 ps to twice that, in which the integral rises by under 15%. Half that stretch's change is added to its error in quadrature. Failing such a stretch the last is used, and gives only a lower limit if the rise is larger than the error. At 1610 K it is 1.88 ± 0.30 mPa s, from 0.6 to 1.2 ps. At 1840 K it is 1.66 ± 0.19 mPa s, from 0.6 to 1.2 ps. At 2070 K it is 0.92 ± 0.13 mPa s, from 0.6 to 1.2 ps.

## Ion migration in NaZn2AsSe, polymorph F1

Barriers to a vacancy's hops by the climbing-image nudged elastic band, and its diffusion by molecular dynamics, in a learned interatomic potential that is given the cell's charge. It asks whether any ion moves easily enough to conduct. Only single vacancies are followed. Interstitials, the cost of making a vacancy, its trapping by dopants, grain boundaries and electronic conduction are left out, and the nuclei are classical. Runs with vacancies were made only for Na, which needn't be the most mobile ion. One hop of Na was checked in DFT.

Polymorph F1 has several orderings. Only S4 was run, and it stands for orderings that have 60% of the weight at 300 K. No run is long enough for the orderings to come to equilibrium, so each keeps the one that it began with unless atoms are seen to move.

### The cell

The hops below are between the numbered atoms of the cell as the potential relaxed it.

Relaxed again in the learned potential, the cell has 10 atoms, with a = 4.109, b = 4.109 and c = 14.558 Å, α = 90.0°, β = 90.0° and γ = 120.0°. Its volume is 21.285 Å³ per atom, 1.1% more than in r²SCAN+rVV10. This is the smallest cell with its shortest edges, and all directions below refer to it.

(This table is printed above, under “Molecular dynamics of NaZn2AsSe, polymorph F1”.)

### Hops of an Na vacancy

Taking out one Na ion leaves a cell of charge -1, by the nominal charges, and that was given to the potential. The box was 4×3×1 cells, with 120 sites and a width of 10.7 Å. All energies are differences at one charge. In P-3m1 the cell's 2 Na sites are of 2 kinds, with 2 distinct hops of up to 6.5 Å. All were calculated. A longer hop, or a way through another element's sites, can be easier, so the barriers below are upper bounds in that respect.

For each hop both ends were relaxed, and a band of seven images between them was relaxed with its highest image climbing to the saddle, until no nudged force was over 0.03 eV/Å. Each band follows, with the moving ion's fractional coordinates. Energies are measured from the lowest point of all the bands, which is the vacancy's lowest form and can lie between two sites. A band can settle on a ridge or fail to converge, so those that failed, and those within 0.25 eV of the highest crossing, were tried twice more from other starts. The lowest is kept.

Hop 1 takes the ion from the site of atom 1 in cell [−1 −1 0] to that of atom 1. At the highest image its neighbours are As at 2.65, As at 2.66, Zn at 2.92, Zn at 2.93, Na at 3.56, As at 3.56 Å. The tries that converged had saddles at 0.888, 0.889 and 0.887 eV.

| Path (Å) | x | y | z | Energy (eV) |
| --- | --- | --- | --- | --- |
| 0.00 | -1.008 | -1.009 | 0.000 | 0.000 |
| 0.67 | -0.922 | -0.923 | 0.000 | 0.098 |
| 1.35 | -0.796 | -0.799 | 0.000 | 0.383 |
| 2.02 | -0.648 | -0.652 | 0.000 | 0.732 |
| 2.68 | -0.490 | -0.495 | 0.000 | 0.887 |
| 3.35 | -0.333 | -0.337 | 0.000 | 0.700 |
| 4.01 | -0.190 | -0.193 | 0.000 | 0.356 |
| 4.67 | -0.072 | -0.073 | 0.000 | 0.089 |
| 5.32 | 0.007 | 0.007 | 0.000 | 0.001 |

Hop 2 takes the ion from the site of atom 2 in cell [−1 −1 0] to that of atom 2. At the highest image its neighbours are Se at 2.62, Se at 2.62, Zn at 3.19, Zn at 3.21, Se at 3.55, Se at 3.55 Å. The tries that converged had saddles at 0.765, 0.765 and 0.764 eV.

| Path (Å) | x | y | z | Energy (eV) |
| --- | --- | --- | --- | --- |
| 0.00 | -0.982 | -0.983 | 0.500 | 0.028 |
| 0.58 | -0.888 | -0.886 | 0.500 | 0.116 |
| 1.16 | -0.766 | -0.764 | 0.500 | 0.357 |
| 1.72 | -0.637 | -0.634 | 0.500 | 0.633 |
| 2.28 | -0.504 | -0.501 | 0.500 | 0.764 |
| 2.86 | -0.367 | -0.365 | 0.500 | 0.635 |
| 3.44 | -0.233 | -0.232 | 0.500 | 0.350 |
| 4.03 | -0.109 | -0.110 | 0.500 | 0.109 |
| 4.60 | -0.017 | -0.015 | 0.500 | 0.028 |

A hop's forward barrier is its saddle less its start, and its backward one the saddle less its end. The last column is the furthest that any other atom ends from where it began, which is large when the hop rearranges its surroundings.

| Hop | Length (Å) | Start (eV) | Saddle (eV) | End (eV) | Forward (eV) | Back (eV) | Steps | Others move (Å) |
| --- | --- | --- | --- | --- | --- | --- | --- | --- |
| 1 | 4.11 | 0.000 | 0.887 | 0.001 | 0.887 | 0.886 | 58 | 0.26 |
| 2 | 4.11 | 0.028 | 0.764 | 0.028 | 0.736 | 0.736 | 52 | 0.07 |

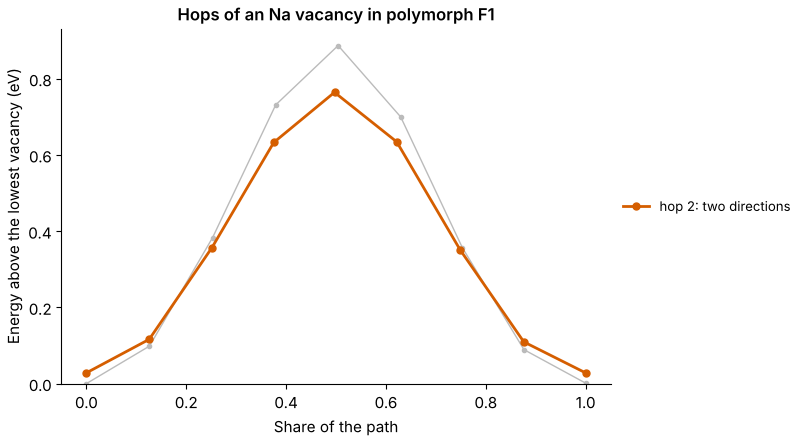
The energy along 2 hops of an Na vacancy in polymorph F1, with a point for each image of the band. The coloured ones are those that first open a way across the crystal.

The ends also give a vacancy's energy on each kind of site. Where the lowest and highest differ, the vacancy can relax in more than one way.

| Atoms | Lowest end (eV) | Highest end (eV) |
| --- | --- | --- |
| 1 | 0.000 | 0.001 |
| 2 | 0.028 | 0.028 |

An easy hop may only rattle a vacancy between two sites. So the hops and their copies under the symmetry were added in order of their saddles, until they joined a site to its own image in another cell. That saddle, measured from the lowest vacancy, is the barrier to crossing the crystal.

| Crosses | Barrier (eV) | Set by hop |
| --- | --- | --- |
| within the (0 0 1) planes | 0.764 | 2 |

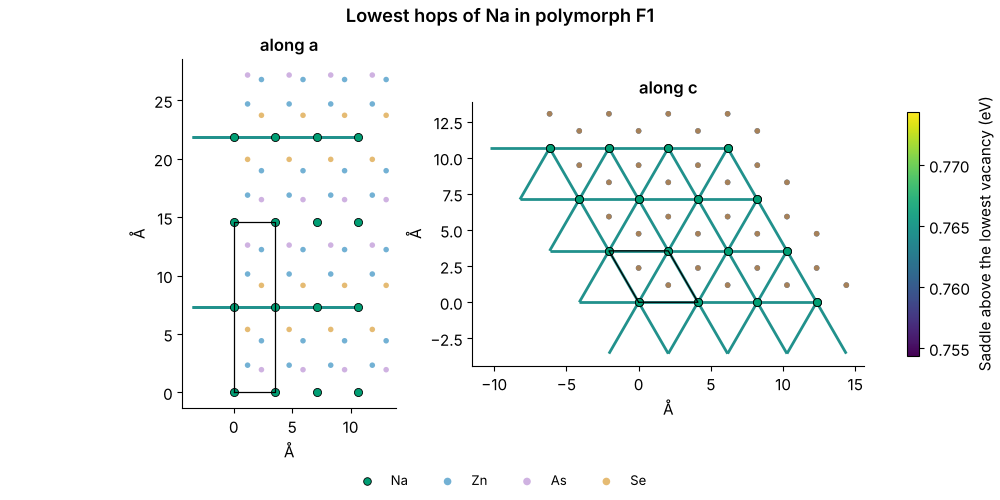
The Na sites of polymorph F1 (outlined) and the hops between them whose saddles lie at most 0.76 eV above the lowest vacancy, drawn as straight lines and coloured by that height. They cross the crystal within the (0 0 1) planes. The black outline is the smallest cell (a, b, c = 4.11, 4.11, 14.56 Å; α, β, γ = 90°, 90°, 120°), whose axes needn't be the conventional cell's. Hops that overlap in projection may lie at different depths.

A vacancy's strain and charge reach its images, so the limiting hop was found again in 5×5×2 cells (500 sites, 17.8 Å wide). The largest of the changes in a hop's forward barrier, its backward barrier and its saddle's height above the band's lowest point is taken as the error, or 0.01 eV if it's less.

| Hop | The band's energies in the larger box (eV) | Forward and back there (eV) | In the first box (eV) |
| --- | --- | --- | --- |
| 2 | 0.000, 0.073, 0.312, 0.605, 0.738, 0.591, 0.303, 0.072, 0.000 | 0.738, 0.738 | 0.736, 0.736 |

An Na vacancy crosses the crystal within the (0 0 1) planes over 0.76 ± 0.01 eV. The error is the change in the limiting hop's own barrier in a larger box,
  though a way in more directions may need an earlier row's hop too, and share its error. It leaves out any change in that hop's height above the lowest vacancy, and the potential's own error. No chain of the hops tried crosses it in the third direction.

With no vacancies put in, no diffusion of Na through the framework was resolved in 40 ps at up to 1400 K.



### Diffusion of Na with vacancies

A perfect crystal this small has no vacancies, so 1 of its 40 Na ions was taken out, at random, and the cell was given a charge of -1. That stands for a doped sample whose dopants don't trap the vacancies. Each run had the lattice of the perfect crystal at its temperature, settled for 10 ps and was followed for 120 ps. D is a sixth of the slope of the mean squared displacement, between a tenth and four tenths of the run, with an error from resampling the ions. A hop is a move of over 1.8 Å in 2 ps. A run counts if under a tenth of the other atoms ended over 2 Å from where they began, and either D is over three times its error with ten ions beyond 2 Å, or over twice its error with five beyond 6 Å.

| Time (ps) | 1010 K (Å²) | 1110 K (Å²) | 1200 K (Å²) | 1300 K (Å²) | 1400 K (Å²) |
| --- | --- | --- | --- | --- | --- |
| 0.1 | 0.599 | 0.655 | 0.719 | 0.767 | 0.840 |
| 0.2 | 0.550 | 0.628 | 0.711 | 0.803 | 0.910 |
| 0.3 | 0.470 | 0.532 | 0.602 | 0.686 | 0.779 |
| 0.6 | 0.474 | 0.532 | 0.606 | 0.701 | 0.788 |
| 1.1 | 0.495 | 0.561 | 0.634 | 0.742 | 0.806 |
| 2.0 | 0.494 | 0.568 | 0.632 | 0.789 | 0.836 |
| 3.7 | 0.491 | 0.572 | 0.639 | 0.875 | 0.863 |
| 6.6 | 0.493 | 0.584 | 0.664 | 1.033 | 0.916 |
| 12.0 | 0.500 | 0.608 | 0.692 | 1.315 | 1.081 |
| 18.0 | 0.477 | 0.625 | 0.719 | 1.492 | 1.219 |
| 24.0 | 0.500 | 0.668 | 0.728 | 1.648 | 1.396 |
| 30.0 | 0.499 | 0.720 | 0.796 | 1.847 | 1.446 |
| 36.0 | 0.463 | 0.779 | 0.732 | 1.858 | 1.591 |
| 42.0 | 0.467 | 0.777 | 0.776 | 2.052 | 1.678 |
| 48.0 | 0.496 | 0.783 | 0.846 | 2.197 | 1.886 |

| T (K) | Hops | Ions beyond 2 Å | Beyond 6 Å | Other atoms moved (%) | D (cm²/s) |
| --- | --- | --- | --- | --- | --- |
| 1010 | 0 | 0 | 0 | 0 | not resolved |
| 1110 | 1 | 1 | 0 | 0 | not resolved |
| 1200 | 2 | 2 | 0 | 0 | not resolved |
| 1300 | 15 | 8 | 0 | 1 | not resolved |
| 1400 | 6 | 6 | 0 | 1 | not resolved |

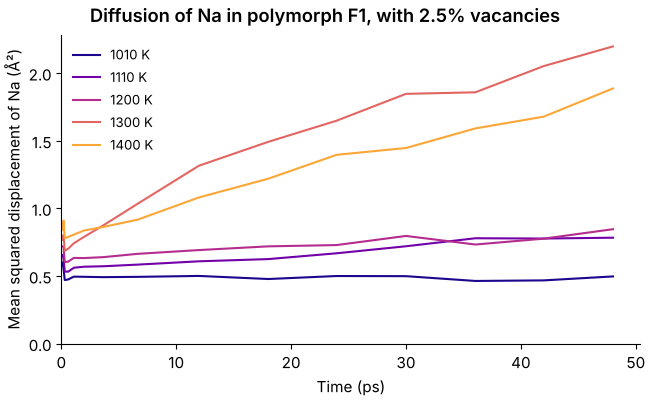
The mean squared displacement of Na in polymorph F1 with 2.5% of its sites empty.

With 1 vacancy on 40 Na sites (2.5%), no run gave a diffusion coefficient. At 1010, 1110, 1200, 1300 and 1400 K too little motion was seen in 120 ps. The number of vacancies was chosen and not calculated, and an undoped crystal would usually have far fewer and conduct less.

## Field gradients at the nuclei of NaZn2AsSe, polymorph F1

A nucleus with a spin above 1/2 isn't spherical, so its energy depends on its direction in the gradient of the electric field at its site. That gradient is a traceless tensor, zero at a cubic site, and comes mostly from the atom's own p and d electrons close to the nucleus. It is therefore a sensitive mark of how a site is bonded. Its principal values are ordered so that |Vxx| ≤ |Vyy| ≤ |Vzz|, and it is described by Vzz and the asymmetry η = |Vxx − Vyy|/|Vzz|. The sign of Vzz means little where η is near 1.

VASP finds the tensor from the all-electron density that the PAW method rebuilds inside each atom. The structures are held as they were relaxed in r²SCAN+rVV10, and the dispersion term, which hardly touches the density, is left out here. Each run is made in r²SCAN and again in LAK, a meta-GGA of another design, and the difference is the error bar. Each functional has its own zero of total energy, so the two energies can't be compared. The bar shows how far a value hangs on the functional, and leaves out the error of the structure, vibrations and spin–orbit coupling. Like atoms' values are averaged. A gradient under 0.005×10²¹ V/m² is within the numerical noise, and gets no η or coupling.

The coupling C_Q = eQVzz/h sets the levels of H = h C_Q [3Iz² − I(I + 1) + η(Ix² − Iy²)]/(4I(2I − 1)), whose transitions in no magnetic field are the lines of quadrupole resonance. Nuclear constants, which are inputs: ²³Na, spin 3/2, Q = 104 mb; ⁶⁷Zn, spin 5/2, Q = 122 mb; ⁷⁵As, spin 3/2, Q = 311 mb. The usual NMR nuclei of Se have no quadrupole moment, so their gradients split no NMR line.

Ordering of polymorph F1: S4, P-3m1, 10 atoms, standing for orderings with 60% of the polymorph's weight at 300 K.

For reference, NaZn4As3, Na4Zn3Se5 and ZnSe are relaxed in the same way and put through the same calculation. They made up the lowest mixture of competing phases at 0 K in the learned potential of the structure search. DFT may favour another mixture, so a sample that split could hold other phases, with other spectra.

### NaZn2AsSe, polymorph F1, ordering S4

Within 0.02 Å its space group is P-3m1, and its cell of 10 atoms has these vectors in Å, which fix x, y and z: a₁ = (4.1008, 0.0000, 0.0000); a₂ = (-2.0504, 3.5514, 0.0000); a₃ = (0.0000, 0.0000, 14.4611). Each atom's number in VASP's tables for this cell (a supercell has its own), its site and its fractional coordinates are:

```
  1 Na1   0.00000 0.00000 0.00000
  2 Na2   0.00000 0.00000 0.50000
  3 Zn1   0.66667 0.33333 0.69628
  4 Zn2   0.33333 0.66667 0.84117
  5 Zn2   0.66667 0.33333 0.15883
  6 Zn1   0.33333 0.66667 0.30372
  7 As1   0.66667 0.33333 0.86613
  8 As1   0.33333 0.66667 0.13387
  9 Se1   0.33333 0.66667 0.62893
 10 Se1   0.66667 0.33333 0.37107
```

| Site | Atoms in the cell | Neighbours (within 1.2 times either atom's nearest, as they are or scaled by covalent radii, with no atom but hydrogen between; a cation among anions lists only those) |
| --- | --- | --- |
| Na1 | 1 | 6 As at 3.06 Å |
| Na2 | 1 | 6 Se at 3.01 Å |
| Zn1 | 2 | 1 As at 2.46 Å; 3 Se at 2.56 Å |
| Zn2 | 2 | 3 As at 2.39 Å; 1 Se at 3.07 Å |
| As1 | 2 | 4 Zn at 2.39–2.46 Å; 3 Na at 3.06 Å |
| Se1 | 2 | 3 Zn at 2.56 Å; 3 Na at 3.01 Å; 1 Zn at 3.07 Å |

The main run is in r²SCAN, on a 7×7×2 mesh of k-points. Its settings, its last cycles and its gradients are:

```
ENCUT = 600
LASPH = True
EDIFF = 2e-06
ISMEAR = 0
SIGMA = 0.03
METAGGA = R2SCAN
LEFG = True

       N       E                     dE             d eps       ncg     rms          rms(c)
DAV:   9    -0.107775708148E+03    0.14668E-04   -0.31617E-06  1560   0.741E-02    0.127E-03
DAV:  10    -0.107775701552E+03    0.65963E-05   -0.53002E-06  1752   0.212E-02    0.175E-03
DAV:  11    -0.107775701176E+03    0.37613E-06   -0.93423E-07  1408   0.198E-02
   1 F= -.10777570E+03 E0= -.10777570E+03  d E =-.189904E-24

Electric field gradients (V/A^2)
---------------------------------------------------------------------
 ion       V_xx      V_yy      V_zz      V_xy      V_xz      V_yz
---------------------------------------------------------------------
   1       0.737     0.737    -1.474    -0.001     0.000     0.000
   2      -0.098    -0.098     0.196    -0.001     0.000     0.000
   3      18.551    18.552   -37.103     0.000     0.000     0.000
   4     -58.298   -58.297   116.595     0.000     0.000     0.000
   5     -58.298   -58.297   116.595     0.000     0.000     0.000
   6      18.551    18.552   -37.103     0.000     0.000     0.000
   7      -9.532    -9.532    19.064    -0.000     0.000    -0.000
   8      -9.532    -9.532    19.064    -0.000     0.000    -0.000
   9      43.352    43.352   -86.705     0.000     0.000     0.000
  10      43.352    43.352   -86.705     0.000     0.000     0.000
```

For an error bar it is repeated in LAK, on a 7×7×2 mesh of k-points. Its settings, its last cycles and its gradients are:

```
ENCUT = 600
LASPH = True
EDIFF = 2e-06
ISMEAR = 0
SIGMA = 0.03
METAGGA = LAK
LEFG = True

       N       E                     dE             d eps       ncg     rms          rms(c)
DAV:  11     0.106341399000E+03    0.37580E-05   -0.14687E-06  1408   0.286E-02    0.586E-04
DAV:  12     0.106341401672E+03    0.26717E-05   -0.74744E-07  1408   0.243E-02    0.494E-04
DAV:  13     0.106341401935E+03    0.26332E-06   -0.52110E-07  1408   0.174E-02
   1 F= 0.10634140E+03 E0= 0.10634140E+03  d E =-.293439E-18

Electric field gradients (V/A^2)
---------------------------------------------------------------------
 ion       V_xx      V_yy      V_zz      V_xy      V_xz      V_yz
---------------------------------------------------------------------
   1       0.602     0.602    -1.204    -0.000     0.000     0.000
   2      -0.280    -0.280     0.560    -0.000     0.000     0.000
   3      19.001    19.001   -38.001     0.000     0.000     0.000
   4     -60.586   -60.585   121.171     0.000     0.000     0.000
   5     -60.586   -60.585   121.171     0.000     0.000     0.000
   6      19.001    19.001   -38.001     0.000     0.000     0.000
   7     -10.202   -10.202    20.404    -0.000     0.000    -0.000
   8     -10.202   -10.202    20.404    -0.000     0.000    -0.000
   9      40.971    40.971   -81.943     0.000    -0.000     0.000
  10      40.971    40.971   -81.943     0.000    -0.000     0.000
```

At As1, atom 7 of the table, the tensor's principal values are -9.53, -9.53 and 19.06 V/Å². As 1 V/Å² is 10²⁰ V/m², Vzz = 1.906×10²¹ V/m², and η = |-0.953 − (-0.953)|/1.906 = 0.00. Its coupling is C_Q = eQVzz/h = 0.02418 × (311) × (1.906) = 14.336 MHz.

| Site | Atoms | Vzz (10²¹ V/m²) | η |
| --- | --- | --- | --- |
| Na1 | 1 | -0.147 ± 0.027 | 0.00 ± <0.01 |
| Na2 | 1 | +0.020 ± 0.036 | 0.01 ± 0.01 |
| Zn1 | 2 | -3.710 ± 0.090 | 0.00 ± <0.01 |
| Zn2 | 2 | +11.659 ± 0.458 | 0.00 ± <0.01 |
| As1 | 2 | +1.906 ± 0.134 | 0.00 ± <0.01 |
| Se1 | 2 | -8.671 ± 0.476 | 0.00 ± <0.01 |

| Site | Nucleus | C_Q (MHz) | Lines with no applied or hyperfine field (MHz) |
| --- | --- | --- | --- |
| Na1 | ²³Na | -0.371 ± 0.068 | 0.185 |
| Na2 | ²³Na | +0.049 ± 0.092 | 0.025 |
| Zn1 | ⁶⁷Zn | -10.95 ± 0.26 | 1.64, 3.28 |
| Zn2 | ⁶⁷Zn | +34.4 ± 1.3 | 5.2, 10.3 |
| As1 | ⁷⁵As | +14.34 ± 1.01 | 7.17 |

### NaZn4As3, a competing phase

Within 0.02 Å its space group is R-3m, and its cell of 8 atoms has these vectors in Å, which fix x, y and z: a₁ = (-2.0651, 3.5768, 0.0000); a₂ = (2.0651, 3.5768, 0.0000); a₃ = (-2.0651, -1.1923, -10.7211). Each atom's number in VASP's tables for this cell (a supercell has its own), its site and its fractional coordinates are:

```
  1 Na1   0.50000 0.00000 0.50000
  2 Zn1   0.09151 0.81699 0.72548
  3 Zn1   0.90849 0.18301 0.27452
  4 Zn2   0.30061 0.39877 0.09816
  5 Zn2   0.69939 0.60123 0.90184
  6 As1   0.22521 0.54957 0.32436
  7 As1   0.77479 0.45043 0.67564
  8 As2   0.00000 0.00000 0.00000
```

| Site | Atoms in the cell | Neighbours (within 1.2 times either atom's nearest, as they are or scaled by covalent radii, with no atom but hydrogen between; a cation among anions lists only those) |
| --- | --- | --- |
| Na1 | 1 | 6 As at 3.04 Å |
| Zn1 | 2 | 3 As at 2.44 Å; 1 As at 2.94 Å |
| Zn2 | 2 | 4 As at 2.43–2.61 Å |
| As1 | 2 | 4 Zn at 2.43–2.44 Å; 3 Na at 3.04 Å |
| As2 | 1 | 8 Zn at 2.61–2.94 Å |

The main run is in r²SCAN, on a 7×7×2 mesh of k-points. Its settings, its last cycles and its gradients are:

```
ENCUT = 600
LASPH = True
EDIFF = 1.6e-06
ISMEAR = 0
SIGMA = 0.03
METAGGA = R2SCAN
LEFG = True

       N       E                     dE             d eps       ncg     rms          rms(c)
DAV:  11    -0.861934227312E+02    0.39269E-05   -0.12048E-05  4224   0.119E-01    0.126E-03
DAV:  12    -0.861934205595E+02    0.21718E-05   -0.34425E-06  3112   0.306E-02    0.200E-03
DAV:  13    -0.861934206832E+02   -0.12372E-06   -0.59406E-07  2336   0.272E-02
   1 F= -.86193421E+02 E0= -.86193421E+02  d E =-.781371E-19

Electric field gradients (V/A^2)
---------------------------------------------------------------------
 ion       V_xx      V_yy      V_zz      V_xy      V_xz      V_yz
---------------------------------------------------------------------
   1       0.615     0.616    -1.231     0.000     0.000     0.000
   2     -43.383   -43.383    86.766    -0.000    -0.000    -0.000
   3     -43.383   -43.383    86.766    -0.000    -0.000    -0.000
   4      21.247    21.248   -42.495     0.000    -0.000    -0.000
   5      21.247    21.248   -42.495     0.000    -0.000    -0.000
   6     -13.332   -13.333    26.665     0.000    -0.000     0.000
   7     -13.332   -13.333    26.665     0.000    -0.000     0.000
   8      23.495    23.495   -46.989     0.000     0.000     0.000
```

For an error bar it is repeated in LAK, on a 7×7×2 mesh of k-points. Its settings, its last cycles and its gradients are:

```
ENCUT = 600
LASPH = True
EDIFF = 1.6e-06
ISMEAR = 0
SIGMA = 0.03
METAGGA = LAK
LEFG = True

       N       E                     dE             d eps       ncg     rms          rms(c)
DAV:  11     0.943779978709E+02    0.88200E-05   -0.24393E-06  2776   0.267E-02    0.756E-04
DAV:  12     0.943780049725E+02    0.71016E-05   -0.18651E-06  2696   0.159E-02    0.126E-03
DAV:  13     0.943780057860E+02    0.81350E-06   -0.55388E-07  2352   0.156E-02
   1 F= 0.94378006E+02 E0= 0.94378006E+02  d E =-.661230E-29

Electric field gradients (V/A^2)
---------------------------------------------------------------------
 ion       V_xx      V_yy      V_zz      V_xy      V_xz      V_yz
---------------------------------------------------------------------
   1       0.438     0.439    -0.877     0.000     0.000     0.000
   2     -45.238   -45.238    90.476    -0.000    -0.000    -0.000
   3     -45.238   -45.238    90.476    -0.000    -0.000    -0.000
   4      21.964    21.965   -43.929     0.000    -0.000    -0.000
   5      21.964    21.965   -43.929     0.000    -0.000    -0.000
   6     -14.687   -14.688    29.376     0.000    -0.000     0.000
   7     -14.687   -14.688    29.376     0.000    -0.000     0.000
   8      23.668    23.669   -47.337     0.000     0.000     0.000
```

At As2, atom 8 of the table, the tensor's principal values are 23.49, 23.49 and -46.99 V/Å². As 1 V/Å² is 10²⁰ V/m², Vzz = -4.699×10²¹ V/m², and η = |2.349 − (2.349)|/4.699 = 0.00. Its coupling is C_Q = eQVzz/h = 0.02418 × (311) × (-4.699) = -35.335 MHz.

| Site | Atoms | Vzz (10²¹ V/m²) | η |
| --- | --- | --- | --- |
| Na1 | 1 | -0.123 ± 0.035 | 0.00 ± <0.01 |
| Zn1 | 2 | +8.677 ± 0.371 | 0.00 ± <0.01 |
| Zn2 | 2 | -4.249 ± 0.143 | 0.00 ± <0.01 |
| As1 | 2 | +2.667 ± 0.271 | 0.00 ± <0.01 |
| As2 | 1 | -4.699 ± 0.035 | 0.00 ± <0.01 |

| Site | Nucleus | C_Q (MHz) | Lines with no applied or hyperfine field (MHz) |
| --- | --- | --- | --- |
| Na1 | ²³Na | -0.310 ± 0.089 | 0.155 |
| Zn1 | ⁶⁷Zn | +25.60 ± 1.09 | 3.84, 7.68 |
| Zn2 | ⁶⁷Zn | -12.54 ± 0.42 | 1.88, 3.76 |
| As1 | ⁷⁵As | +20.05 ± 2.04 | 10.03 |
| As2 | ⁷⁵As | -35.3 ± 0.3 | 17.7 |

### Na4Zn3Se5, a competing phase

Within 0.02 Å its space group is Pnma, and its cell of 48 atoms has these vectors in Å, which fix x, y and z: a₁ = (0.0000, -4.1098, 0.0000); a₂ = (-13.5096, 0.0000, 0.0000); a₃ = (0.0000, 0.0000, -19.1456). Each atom's number in VASP's tables for this cell (a supercell has its own), its site and its fractional coordinates are:

```
  1 Na1   0.75000 0.00847 0.73120
  2 Na1   0.75000 0.50847 0.76880
  3 Na1   0.25000 0.99153 0.26880
  4 Na1   0.25000 0.49153 0.23120
  5 Na2   0.75000 0.98659 0.08441
  6 Na2   0.75000 0.48659 0.41559
  7 Na2   0.25000 0.01341 0.91559
  8 Na2   0.25000 0.51341 0.58441
  9 Na3   0.75000 0.89142 0.54549
 10 Na3   0.75000 0.39142 0.95451
 11 Na3   0.25000 0.10858 0.45451
 12 Na3   0.25000 0.60858 0.04549
 13 Na4   0.75000 0.73431 0.66521
 14 Na4   0.75000 0.23431 0.83479
 15 Na4   0.25000 0.26569 0.33479
 16 Na4   0.25000 0.76569 0.16521
 17 Zn1   0.75000 0.79257 0.95743
 18 Zn1   0.75000 0.29257 0.54257
 19 Zn1   0.25000 0.20743 0.04257
 20 Zn1   0.25000 0.70743 0.45743
 21 Zn2   0.75000 0.67481 0.28002
 22 Zn2   0.75000 0.17481 0.21998
 23 Zn2   0.25000 0.32519 0.71998
 24 Zn2   0.25000 0.82519 0.78002
 25 Zn3   0.75000 0.42139 0.13331
 26 Zn3   0.75000 0.92139 0.36669
 27 Zn3   0.25000 0.57861 0.86669
 28 Zn3   0.25000 0.07861 0.63331
 29 Se1   0.75000 0.88061 0.84459
 30 Se1   0.75000 0.38061 0.65541
 31 Se1   0.25000 0.11939 0.15541
 32 Se1   0.25000 0.61939 0.34459
 33 Se2   0.75000 0.84909 0.25027
 34 Se2   0.75000 0.34909 0.24973
 35 Se2   0.25000 0.15091 0.74973
 36 Se2   0.25000 0.65091 0.75027
 37 Se3   0.75000 0.65728 0.52256
 38 Se3   0.75000 0.15728 0.97744
 39 Se3   0.25000 0.34272 0.47744
 40 Se3   0.25000 0.84272 0.02256
 41 Se4   0.75000 0.60504 0.15681
 42 Se4   0.75000 0.10504 0.34319
 43 Se4   0.25000 0.39496 0.84319
 44 Se4   0.25000 0.89496 0.65681
 45 Se5   0.75000 0.61241 0.93547
 46 Se5   0.75000 0.11241 0.56453
 47 Se5   0.25000 0.38759 0.06453
 48 Se5   0.25000 0.88759 0.43547
```

| Site | Atoms in the cell | Neighbours (within 1.2 times either atom's nearest, as they are or scaled by covalent radii, with no atom but hydrogen between; a cation among anions lists only those) |
| --- | --- | --- |
| Na1 | 4 | 5 Se at 2.77–2.93 Å; 1 Se at 3.49 Å |
| Na2 | 4 | 5 Se at 3.05–3.08 Å |
| Na3 | 4 | 6 Se at 2.94–3.19 Å |
| Na4 | 4 | 5 Se at 2.85–2.99 Å |
| Zn1 | 4 | 4 Se at 2.47–2.50 Å |
| Zn2 | 4 | 4 Se at 2.42–2.54 Å |
| Zn3 | 4 | 4 Se at 2.43–2.52 Å |
| Se1 | 4 | 3 Zn at 2.47–2.51 Å; 3 Na at 2.77–3.05 Å |
| Se2 | 4 | 2 Zn at 2.42–2.43 Å; 4 Na at 2.84–2.85 Å |
| Se3 | 4 | 2 Zn at 2.50 Å; 5 Na at 2.92–3.19 Å |
| Se4 | 4 | 2 Zn at 2.52–2.54 Å; 6 Na at 2.93–2.99 Å |
| Se5 | 4 | 3 Zn at 2.47–2.48 Å; 3 Na at 2.94–3.01 Å; 1 Na at 3.49 Å |

The main run is in r²SCAN, on a 6×2×2 mesh of k-points. Its settings, its last cycles and its gradients are:

```
ENCUT = 600
LASPH = True
EDIFF = 9.6e-06
ISMEAR = 0
SIGMA = 0.03
METAGGA = R2SCAN
LEFG = True

       N       E                     dE             d eps       ncg     rms          rms(c)
DAV:   7    -0.501798675136E+03    0.23703E-03   -0.11642E-03 10305   0.575E-01    0.188E-02
DAV:   8    -0.501798624523E+03    0.50613E-04   -0.18641E-04  9810   0.170E-01    0.631E-03
DAV:   9    -0.501798621797E+03    0.27261E-05   -0.30360E-05  7065   0.723E-02
   1 F= -.50179862E+03 E0= -.50179862E+03  d E =-.233759E-22

Electric field gradients (V/A^2)
---------------------------------------------------------------------
 ion       V_xx      V_yy      V_zz      V_xy      V_xz      V_yz
---------------------------------------------------------------------
   1      -3.898    -2.284     6.182    -0.000    -2.678     0.000
   2      -3.898    -2.284     6.182     0.000     2.678     0.000
   3      -3.898    -2.284     6.182    -0.000    -2.678     0.000
   4      -3.898    -2.284     6.182    -0.000     2.678    -0.000
   5      -0.858    -2.177     3.034    -0.000    -2.297     0.000
   6      -0.858    -2.177     3.034    -0.000     2.297    -0.000
   7      -0.858    -2.177     3.034     0.000    -2.297    -0.000
   8      -0.858    -2.177     3.034    -0.000     2.297    -0.000
   9       4.323    -2.525    -1.798    -0.000    -1.152    -0.000
  10       4.323    -2.525    -1.798    -0.000     1.152    -0.000
  11       4.323    -2.525    -1.798     0.000    -1.152     0.000
  12       4.323    -2.525    -1.798     0.000     1.152     0.000
  13       2.573    -1.209    -1.364     0.000     3.398    -0.000
  14       2.573    -1.209    -1.364    -0.000    -3.398     0.000
  15       2.573    -1.209    -1.364    -0.000     3.398    -0.000
  16       2.573    -1.209    -1.364    -0.000    -3.398     0.000
  17      -3.069     0.485     2.584     0.000     0.130     0.000
  18      -3.069     0.485     2.584     0.000    -0.130    -0.000
  19      -3.069     0.485     2.584     0.000     0.130     0.000
  20      -3.069     0.485     2.584     0.000    -0.130     0.000
  21     -16.841     4.820    12.021     0.000    14.126     0.000
  22     -16.841     4.820    12.021     0.000   -14.126     0.000
  23     -16.841     4.820    12.021     0.000    14.126     0.000
  24     -16.841     4.820    12.021    -0.000   -14.126     0.000
  25      12.849     1.795   -14.643     0.000     8.996     0.000
  26      12.849     1.795   -14.643     0.000    -8.996     0.000
  27      12.849     1.795   -14.643    -0.000     8.996    -0.000
  28      12.849     1.795   -14.643     0.000    -8.996     0.000
  29    -125.690    93.697    31.993    -0.000    -7.162    -0.000
  30    -125.690    93.697    31.993     0.000     7.162     0.000
  31    -125.690    93.697    31.993     0.000    -7.162     0.000
  32    -125.690    93.697    31.993    -0.000     7.162    -0.000
  33      94.996  -186.987    91.991     0.000     9.337     0.000
  34      94.996  -186.987    91.991     0.000    -9.337    -0.000
  35      94.996  -186.987    91.991    -0.000     9.337     0.000
  36      94.996  -186.987    91.991    -0.000    -9.337    -0.000
  37     -85.381   126.776   -41.396    -0.000   -53.336    -0.000
  38     -85.381   126.776   -41.396    -0.000    53.336     0.000
  39     -85.381   126.776   -41.396     0.000   -53.336     0.000
  40     -85.381   126.776   -41.396     0.000    53.336    -0.000
  41      71.828  -138.415    66.588    -0.000    81.423     0.000
  42      71.828  -138.415    66.588     0.000   -81.423    -0.000
  43      71.828  -138.415    66.588    -0.000    81.423    -0.000
  44      71.828  -138.415    66.588    -0.000   -81.423     0.000
  45     -12.338    92.981   -80.643    -0.000    78.625    -0.000
  46     -12.338    92.981   -80.643     0.000   -78.625    -0.000
  47     -12.338    92.981   -80.643    -0.000    78.625     0.000
  48     -12.338    92.981   -80.643    -0.000   -78.625     0.000
```

For an error bar it is repeated in LAK, on a 6×2×2 mesh of k-points. Its settings, its last cycles and its gradients are:

```
ENCUT = 600
LASPH = True
EDIFF = 9.6e-06
ISMEAR = 0
SIGMA = 0.03
METAGGA = LAK
LEFG = True

       N       E                     dE             d eps       ncg     rms          rms(c)
DAV:  11     0.411748050231E+03    0.21766E-04   -0.41284E-06  5070   0.157E-02    0.923E-04
DAV:  12     0.411748063408E+03    0.13176E-04   -0.26878E-06  4950   0.165E-02    0.799E-04
DAV:  13     0.411748067741E+03    0.43339E-05   -0.13102E-06  4845   0.137E-02
   1 F= 0.41174807E+03 E0= 0.41174807E+03  d E =-.307649E-23

Electric field gradients (V/A^2)
---------------------------------------------------------------------
 ion       V_xx      V_yy      V_zz      V_xy      V_xz      V_yz
---------------------------------------------------------------------
   1      -3.954    -2.083     6.038    -0.000    -3.034     0.000
   2      -3.954    -2.083     6.038     0.000     3.034     0.000
   3      -3.954    -2.083     6.038     0.000    -3.034     0.000
   4      -3.954    -2.083     6.038    -0.000     3.034    -0.000
   5      -0.610    -2.289     2.899    -0.000    -1.935    -0.000
   6      -0.610    -2.289     2.899    -0.000     1.935    -0.000
   7      -0.610    -2.289     2.899     0.000    -1.935    -0.000
   8      -0.610    -2.289     2.899    -0.000     1.935    -0.000
   9       4.355    -2.745    -1.610    -0.000    -0.824    -0.000
  10       4.355    -2.745    -1.610    -0.000     0.824    -0.000
  11       4.355    -2.745    -1.610     0.000    -0.824    -0.000
  12       4.355    -2.745    -1.610     0.000     0.824     0.000
  13       2.458    -1.141    -1.317    -0.000     3.438    -0.000
  14       2.458    -1.141    -1.317    -0.000    -3.438     0.000
  15       2.458    -1.141    -1.317    -0.000     3.438    -0.000
  16       2.458    -1.141    -1.317    -0.000    -3.438     0.000
  17      -3.034     0.293     2.740     0.000    -0.129     0.000
  18      -3.034     0.293     2.740    -0.000     0.129    -0.000
  19      -3.034     0.293     2.740     0.000    -0.129     0.000
  20      -3.034     0.293     2.740    -0.000     0.129    -0.000
  21     -17.137     5.197    11.941     0.000    14.517     0.000
  22     -17.137     5.197    11.941     0.000   -14.517     0.000
  23     -17.137     5.197    11.941     0.000    14.517    -0.000
  24     -17.137     5.197    11.941    -0.000   -14.517    -0.000
  25      13.138     2.032   -15.169    -0.000     9.067     0.000
  26      13.138     2.032   -15.169     0.000    -9.067    -0.000
  27      13.138     2.032   -15.169    -0.000     9.067    -0.000
  28      13.138     2.032   -15.169     0.000    -9.067     0.000
  29    -119.673    91.384    28.289    -0.000    -7.316    -0.000
  30    -119.673    91.384    28.289    -0.000     7.316     0.000
  31    -119.673    91.384    28.289     0.000    -7.316     0.000
  32    -119.673    91.384    28.289    -0.000     7.316    -0.000
  33      89.743  -178.847    89.104     0.000     8.700     0.000
  34      89.743  -178.847    89.104     0.000    -8.700    -0.000
  35      89.743  -178.847    89.104    -0.000     8.700     0.000
  36      89.743  -178.847    89.104    -0.000    -8.700    -0.000
  37     -81.667   120.553   -38.886    -0.000   -50.370    -0.000
  38     -81.667   120.553   -38.886    -0.000    50.370     0.000
  39     -81.667   120.553   -38.886     0.000   -50.370     0.000
  40     -81.667   120.553   -38.886     0.000    50.370    -0.000
  41      68.875  -132.147    63.272    -0.000    77.622     0.000
  42      68.875  -132.147    63.272     0.000   -77.622    -0.000
  43      68.875  -132.147    63.272    -0.000    77.622    -0.000
  44      68.875  -132.147    63.272    -0.000   -77.622     0.000
  45     -12.246    90.295   -78.049    -0.000    74.618    -0.000
  46     -12.246    90.295   -78.049     0.000   -74.618    -0.000
  47     -12.246    90.295   -78.049    -0.000    74.618     0.000
  48     -12.246    90.295   -78.049     0.000   -74.618     0.000
```

At Zn2, atom 21 of the table, the tensor's principal values are 4.82, 17.78 and -22.60 V/Å². As 1 V/Å² is 10²⁰ V/m², Vzz = -2.260×10²¹ V/m², and η = |0.482 − (1.778)|/2.260 = 0.57. Its coupling is C_Q = eQVzz/h = 0.02418 × (122) × (-2.260) = -6.668 MHz.

| Site | Atoms | Vzz (10²¹ V/m²) | η |
| --- | --- | --- | --- |
| Na1 | 4 | +0.685 ± 0.004 | 0.33 ± 0.06 |
| Na2 | 4 | +0.410 ± 0.034 | 0.06 ± 0.16 |
| Na3 | 4 | +0.453 ± 0.007 | 0.11 ± 0.11 |
| Na4 | 4 | +0.453 ± 0.004 | 0.47 ± 0.03 |
| Zn1 | 4 | -0.307 ± 0.004 | 0.68 ± 0.12 |
| Zn2 | 4 | -2.260 ± 0.054 | 0.57 ± 0.02 |
| Zn3 | 4 | -1.733 ± 0.050 | 0.79 ± 0.02 |
| Se1 | 4 | -12.601 ± 0.598 | 0.49 ± 0.04 |
| Se2 | 4 | -18.699 ± 0.814 | 0.10 ± <0.01 |
| Se3 | 4 | +12.678 ± 0.622 | 0.91 ± <0.01 |
| Se4 | 4 | +15.067 ± 0.693 | 0.84 ± <0.01 |
| Se5 | 4 | -13.221 ± 0.552 | 0.41 ± 0.02 |

| Site | Nucleus | C_Q (MHz) | Lines with no applied or hyperfine field (MHz) |
| --- | --- | --- | --- |
| Na1 | ²³Na | +1.72 ± 0.01 | 0.88 |
| Na2 | ²³Na | +1.03 ± 0.09 | 0.52 |
| Na3 | ²³Na | +1.14 ± 0.02 | 0.57 |
| Na4 | ²³Na | +1.14 ± 0.01 | 0.59 |
| Zn1 | ⁶⁷Zn | -0.906 ± 0.010 | 0.193, 0.253 |
| Zn2 | ⁶⁷Zn | -6.67 ± 0.16 | 1.31, 1.89 |
| Zn3 | ⁶⁷Zn | -5.11 ± 0.15 | 1.17, 1.40 |

### ZnSe, a competing phase

Within 0.02 Å its space group is F-43m, and its cell of 2 atoms has these vectors in Å, which fix x, y and z: a₁ = (0.0000, 2.8263, 2.8263); a₂ = (2.8263, 0.0000, 2.8263); a₃ = (2.8263, 2.8263, 0.0000). Each atom's number in VASP's tables for this cell (a supercell has its own), its site and its fractional coordinates are:

```
  1 Zn1   0.75000 0.75000 0.75000
  2 Se1   0.50000 0.50000 0.50000
```

| Site | Atoms in the cell | Neighbours (within 1.2 times either atom's nearest, as they are or scaled by covalent radii, with no atom but hydrogen between; a cation among anions lists only those) |
| --- | --- | --- |
| Zn1 | 1 | 4 Se at 2.45 Å |
| Se1 | 1 | 4 Zn at 2.45 Å |

The main run is in r²SCAN, on a 7×7×7 mesh of k-points. Its settings, its last cycles and its gradients are:

```
ENCUT = 600
LASPH = True
EDIFF = 4e-07
ISMEAR = 0
SIGMA = 0.03
METAGGA = R2SCAN
LEFG = True

       N       E                     dE             d eps       ncg     rms          rms(c)
DAV:   7    -0.249071162248E+02   -0.19314E-04   -0.44404E-06   880   0.597E-02    0.132E-03
DAV:   8    -0.249071191787E+02   -0.29539E-05   -0.10919E-07   864   0.333E-03    0.459E-04
DAV:   9    -0.249071190967E+02    0.81962E-07   -0.34010E-08   448   0.201E-03
   1 F= -.24907119E+02 E0= -.24907119E+02  d E =-.239943E-22

Electric field gradients (V/A^2)
---------------------------------------------------------------------
 ion       V_xx      V_yy      V_zz      V_xy      V_xz      V_yz
---------------------------------------------------------------------
   1       0.000     0.000    -0.000    -0.001    -0.001    -0.001
   2       0.000     0.000    -0.000     0.000     0.000     0.000
```

For an error bar it is repeated in LAK, on a 7×7×7 mesh of k-points. Its settings, its last cycles and its gradients are:

```
ENCUT = 600
LASPH = True
EDIFF = 4e-07
ISMEAR = 0
SIGMA = 0.03
METAGGA = LAK
LEFG = True

       N       E                     dE             d eps       ncg     rms          rms(c)
DAV:   7     0.278717829797E+02   -0.14928E-05   -0.69262E-06   784   0.285E-02    0.294E-03
DAV:   8     0.278717898769E+02    0.68972E-05   -0.20541E-06   832   0.204E-02    0.331E-04
DAV:   9     0.278717902346E+02    0.35765E-06   -0.83751E-08   576   0.247E-03
   1 F= 0.27871790E+02 E0= 0.27871790E+02  d E =-.103853E-16

Electric field gradients (V/A^2)
---------------------------------------------------------------------
 ion       V_xx      V_yy      V_zz      V_xy      V_xz      V_yz
---------------------------------------------------------------------
   1       0.000     0.000    -0.000    -0.001    -0.001    -0.001
   2       0.000     0.000    -0.000     0.000     0.000     0.000
```

Every gradient is under 0.005×10²¹ V/m², which is the numerical noise.

| Site | Atoms | Vzz (10²¹ V/m²) | η |
| --- | --- | --- | --- |
| Zn1 | 1 | +0.000 ± <0.001 | none |
| Se1 | 1 | +0.000 ± <0.001 | none |

### Pictures

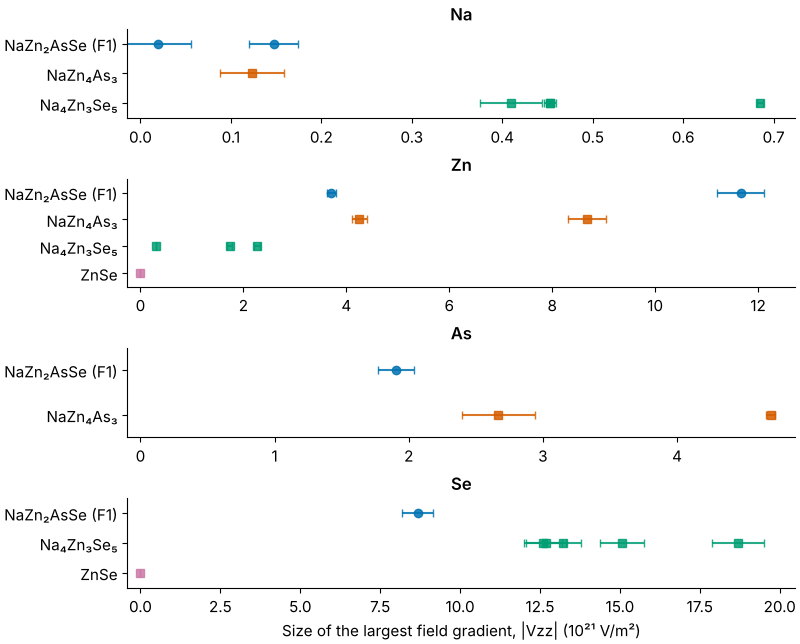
The size of the largest principal field gradient, |Vzz|, at each site of NaZn2AsSe (F1), as circles, and of its competing phases, as squares, in VASP's r²SCAN. A bar is the change to LAK. Each element has its own scale.

### Wall times

Each is the whole time from the start to the converged result. Like runs can differ several times over from one machine to another.

```
VASP, r²SCAN, field gradients, NaZn2AsSe (S4), 10 atoms, 600 eV, 7×7×2 k-points: 2 min on 16 virtual CPU cores
VASP, LAK, field gradients, NaZn2AsSe (S4), 10 atoms, 600 eV, 7×7×2 k-points: 1.9 min on 16 virtual CPU cores (AMD EPYC)
VASP, r²SCAN, field gradients, NaZn4As3, 8 atoms, 600 eV, 7×7×2 k-points: 3 min on 16 virtual CPU cores
VASP, LAK, field gradients, NaZn4As3, 8 atoms, 600 eV, 7×7×2 k-points: 2.3 min on 16 virtual CPU cores (AMD EPYC)
VASP, r²SCAN, field gradients, Na4Zn3Se5, 48 atoms, 600 eV, 6×2×2 k-points: 14 min on 60 virtual CPU cores
VASP, LAK, field gradients, Na4Zn3Se5, 48 atoms, 600 eV, 6×2×2 k-points: 13.8 min on 60 virtual CPU cores (Intel(R) Xeon(R) Processor)
VASP, r²SCAN, field gradients, ZnSe, 2 atoms, 600 eV, 7×7×7 k-points: under 0.5 min on 16 virtual CPU cores
VASP, LAK, field gradients, ZnSe, 2 atoms, 600 eV, 7×7×7 k-points: 0.23 min on 16 virtual CPU cores (AMD EPYC)
```

Further known sources of error: the PAW files or their frozen cores.

## Core-level photoemission of NaZn2AsSe, polymorph F1

A core electron's binding energy is the cost of taking it out, and has two parts. The first is the depth of its level in the ground state, which follows the electrostatic potential at the atom. The second is the energy that the other electrons gain as they screen the hole. The second's change between crystals can outweigh the first's, so both are calculated. What the hole adds to the depth is E(hole) − E(ground) + the level in that supercell + the images' correction, or in a metal less the Fermi level in place of that correction. Softer PAW files move the zero of all levels, so a supercell's level differs from that in the crystal's own cell.

The depths come from the crystal's own cell, in r²SCAN at a cutoff of 500 eV, on the structure that r²SCAN+rVV10 relaxed. They are repeated in LAK, a meta-GGA of another design, for an error bar. A level includes exchange and correlation, and feels the potential over its own shell, so its shifts differ from shell to shell, and from those of the electrostatic potential at the core. The holes are made one at a time in supercells, in the same functional at 450 eV with the atoms held, and with softer PAW files for the atoms that only screen. They are made on sites that are picked to differ in depth and in neighbours, and each other site takes the screening of the one that is most like it in both.

Every energy with a hole holds a constant of that atom's PAW file, so the sums below aren't binding energies, and only their differences between crystals or sites have meaning. Each crystal's energies are counted from its own valence top, or from its Fermi level if it has no gap. A spectrometer counts from the Fermi level, whose place in a gap depends on the sample, so a measurement would shift all of one insulator's lines together, and their spacings are the safer test. Spin–orbit partners, multiplets and satellites aren't calculated.

Ordering of polymorph F1: S4, P-3m1, 10 atoms, standing for orderings with 60% of the polymorph's weight at 300 K.

For reference, NaZn4As3, Na4Zn3Se5 and ZnSe are relaxed in the same way and put through the same calculation. They made up the lowest mixture of competing phases at 0 K in the learned potential of the structure search. DFT may favour another mixture, so a sample that split could hold other phases, with other spectra.

### NaZn2AsSe, polymorph F1, ordering S4

Within 0.02 Å its space group is P-3m1, and its cell of 10 atoms has these vectors in Å, which fix x, y and z: a₁ = (4.1008, 0.0000, 0.0000); a₂ = (-2.0504, 3.5514, 0.0000); a₃ = (0.0000, 0.0000, 14.4611). Each atom's number in VASP's tables for this cell (a supercell has its own), its site and its fractional coordinates are:

(This output is printed above, under “Field gradients at the nuclei of NaZn2AsSe, polymorph F1”.)

(This table is printed above, under “Field gradients at the nuclei of NaZn2AsSe, polymorph F1”.)

The ground state in r²SCAN, on a 7×7×2 mesh, where the highest filled level is at 3.3873 and the lowest empty one at 4.2893 eV. Its core levels, by atom, are:

```
       N       E                     dE             d eps       ncg     rms          rms(c)
DAV:  11    -0.107717836952E+03   -0.84301E-06   -0.15078E-06  1108   0.473E-02
   1 F= -.10771784E+03 E0= -.10771784E+03  d E =-.200064E-14

the core state eigenenergies are
   1-  1s  -1044.7980  2s    -53.9541
   2-  1s  -1044.9878  2s    -54.1298
   3-  1s  -9582.3468  2s  -1172.4622  2p  -1019.3805  3s   -131.2188  3p    -84.6098
   4-  1s  -9582.2320  2s  -1172.4072  2p  -1019.3230  3s   -131.0513  3p    -84.4367
   5-  1s  -9582.2320  2s  -1172.4072  2p  -1019.3230  3s   -131.0513  3p    -84.4367
   6-  1s  -9582.3468  2s  -1172.4622  2p  -1019.3805  3s   -131.2188  3p    -84.6098
   7-  1s -11780.6728  2s  -1501.3219  2p  -1319.6271  3s   -191.1387  3p   -133.7272
       3d    -38.7254
   8-  1s -11780.6728  2s  -1501.3219  2p  -1319.6271  3s   -191.1387  3p   -133.7272
       3d    -38.7254
   9-  1s -12569.3456  2s  -1623.3715  2p  -1431.2701  3s   -215.3628  3p   -154.0510
       3d    -52.3053
  10-  1s -12569.3456  2s  -1623.3715  2p  -1431.2701  3s   -215.3628  3p   -154.0510
       3d    -52.3053
```

The ground state in LAK, on a 7×7×2 mesh, where the highest filled level is at 3.5966 and the lowest empty one at 4.8566 eV. Its core levels, by atom, are:

```
       N       E                     dE             d eps       ncg     rms          rms(c)
DAV:  11     0.106428248739E+03   -0.11689E-05   -0.11816E-06  1132   0.310E-02
   1 F= 0.10642825E+03 E0= 0.10642825E+03  d E =-.113273E-19

the core state eigenenergies are
   1-  1s  -1046.4283  2s    -55.5687
   2-  1s  -1046.5650  2s    -55.6994
   3-  1s  -9593.9468  2s  -1177.8766  2p  -1025.5142  3s   -133.7160  3p    -86.7405
   4-  1s  -9593.7695  2s  -1177.7609  2p  -1025.3965  3s   -133.5213  3p    -86.5416
   5-  1s  -9593.7695  2s  -1177.7609  2p  -1025.3965  3s   -133.5213  3p    -86.5416
   6-  1s  -9593.9468  2s  -1177.8766  2p  -1025.5142  3s   -133.7160  3p    -86.7405
   7-  1s -11794.1309  2s  -1507.9729  2p  -1327.0877  3s   -194.2374  3p   -136.5097
       3d    -40.6732
   8-  1s -11794.1309  2s  -1507.9729  2p  -1327.0877  3s   -194.2374  3p   -136.5097
       3d    -40.6732
   9-  1s -12583.4747  2s  -1630.4734  2p  -1439.1936  3s   -218.6624  3p   -157.0504
       3d    -54.5413
  10-  1s -12583.4747  2s  -1630.4734  2p  -1439.1936  3s   -218.6624  3p   -157.0504
       3d    -54.5413
```

A level's depth is the highest filled level less its own energy:

| Site | Shell | Depth in r²SCAN (eV) | Depth in LAK (eV) |
| --- | --- | --- | --- |
| Na1 | 1s | 1048.185 | 1050.025 |
| Na2 | 1s | 1048.375 | 1050.162 |
| Zn1 | 2p | 1022.768 | 1029.111 |
| Zn2 | 2p | 1022.710 | 1028.993 |
| As1 | 3d | 42.113 | 44.270 |
| Se1 | 3d | 55.693 | 58.138 |

Its holes are made in a supercell of 70 atoms, in which a hole's images lie at least 10.8 Å away. The electron leaves the cell, whose charge a uniform background cancels.

The charge's images are screened by the electrons' permittivity, which r²SCAN gives, for independent particles and at zero frequency, as:

```
  frequency dependent      REAL DIELECTRIC FUNCTION (independent particle, no local field effects) density-density
     E(ev)        X           Y           Z          XY          YZ          ZX
  --------------------------------------------------------------------------------------------------------------
    0.000000    8.646159    8.646159    6.944066    0.000000    0.000000   -0.000000
```

With it, Ewald's sum for a point charge in this supercell gives 0.207 eV, which the images have taken off the hole's energy and is added back.

A hole in Na1's 1s shell, on a 3×3×2 mesh. The settings with the hole are below, and then the last cycles without it and with it.

```
ENCUT = 450
LREAL = Auto
NBANDS = 266
ISMEAR = 0
SIGMA = 0.03
NELECT = 510.0
METAGGA = R2SCAN
ICORELEVEL = 2
CLNT = 1
CLN = 1
CLL = 0
CLZ = 1

       N       E                     dE             d eps       ncg     rms          rms(c)
DAV:   8    -0.754308781106E+03   -0.70163E-04   -0.56554E-04  5520   0.195E-01    0.249E-02
DAV:   9    -0.754308799093E+03   -0.17987E-04   -0.11606E-04  3150   0.511E-02
   1 F= -.75430880E+03 E0= -.75430880E+03  d E =-.343374E-17

       N       E                     dE             d eps       ncg     rms          rms(c)
DAV:  10    -0.938017786787E+03   -0.29969E-03   -0.16469E-03  5700   0.122E-01    0.367E-02
DAV:  11    -0.938017804343E+03   -0.17555E-04   -0.30769E-05  3150   0.737E-02
   1 F= -.93801780E+03 E0= -.93801780E+03  d E =-.150836E-20
```

```
read from VASP's core state eigenenergies: Na1 1s -1045.6089
```

VASP's list of core levels for the supercell without the hole has it at -1045.6089 eV. So the hole adds (-938.018) − (-754.309) + (-1045.609) + 0.207 = -1229.111 eV to the level's depth.

A hole in Na2's 1s shell, on a 3×3×2 mesh. The settings with the hole are below, and then the last cycles without it and with it.

```
ENCUT = 450
LREAL = Auto
NBANDS = 266
ISMEAR = 0
SIGMA = 0.03
NELECT = 510.0
METAGGA = R2SCAN
ICORELEVEL = 2
CLNT = 1
CLN = 1
CLL = 0
CLZ = 1

       N       E                     dE             d eps       ncg     rms          rms(c)
DAV:   7    -0.754312503629E+03   -0.13988E-03   -0.51325E-03  6330   0.433E-01    0.559E-02
DAV:   8    -0.754312558999E+03   -0.55370E-04   -0.60226E-04  5565   0.203E-01
   1 F= -.75431256E+03 E0= -.75431256E+03  d E =-.954428E-16

       N       E                     dE             d eps       ncg     rms          rms(c)
DAV:  11    -0.937688906452E+03   -0.10558E-03   -0.41396E-04  5430   0.979E-02    0.244E-02
DAV:  12    -0.937688907078E+03   -0.62551E-06   -0.24999E-05  3150   0.220E-02
   1 F= -.93768891E+03 E0= -.93768891E+03  d E =-.663912E-33
```

```
read from VASP's core state eigenenergies: Na2 1s -1045.8009
```

VASP's list of core levels for the supercell without the hole has it at -1045.8009 eV. So the hole adds (-937.689) − (-754.313) + (-1045.801) + 0.207 = -1228.970 eV to the level's depth.

A hole in Zn1's 2p shell, on a 3×3×2 mesh. The settings with the hole are below, and then the last cycles without it and with it.

```
ENCUT = 450
LREAL = Auto
NBANDS = 263
ISMEAR = 0
SIGMA = 0.03
METAGGA = R2SCAN
ICORELEVEL = 2
CLNT = 2
CLN = 2
CLL = 1
CLZ = 1
NELECT = 504.0

       N       E                     dE             d eps       ncg     rms          rms(c)
DAV:   8    -0.754328836879E+03   -0.72729E-04   -0.55092E-04  5730   0.166E-01    0.270E-02
DAV:   9    -0.754328833858E+03    0.30213E-05   -0.19033E-04  3420   0.898E-02
   1 F= -.75432883E+03 E0= -.75432883E+03  d E =-.448688E-17

       N       E                     dE             d eps       ncg     rms          rms(c)
DAV:  12    -0.106835938825E+04    0.90606E-04   -0.27215E-04  4755   0.176E-01    0.619E-02
DAV:  13    -0.106835937404E+04    0.14204E-04   -0.31611E-04  4710   0.110E-01
   1 F= -.10683594E+04 E0= -.10683594E+04  d E =-.215762E-13
```

```
read from VASP's core state eigenenergies: Zn1 2p -1020.1943
```

VASP's list of core levels for the supercell without the hole has it at -1020.1943 eV. So the hole adds (-1068.359) − (-754.329) + (-1020.194) + 0.207 = -1334.018 eV to the level's depth.

A hole in Zn2's 2p shell, on a 3×3×2 mesh. The settings with the hole are below, and then the last cycles without it and with it.

```
ENCUT = 450
LREAL = Auto
NBANDS = 263
ISMEAR = 0
SIGMA = 0.03
METAGGA = R2SCAN
ICORELEVEL = 2
CLNT = 2
CLN = 2
CLL = 1
CLZ = 1
NELECT = 504.0

       N       E                     dE             d eps       ncg     rms          rms(c)
DAV:   8    -0.754327225922E+03   -0.78336E-04   -0.36824E-04  5115   0.142E-01    0.297E-02
DAV:   9    -0.754327217893E+03    0.80290E-05   -0.22300E-04  3645   0.900E-02
   1 F= -.75432722E+03 E0= -.75432722E+03  d E =-.408578E-18

       N       E                     dE             d eps       ncg     rms          rms(c)
DAV:  11    -0.106863529676E+04    0.66679E-04   -0.89478E-04  6240   0.297E-01    0.581E-02
DAV:  12    -0.106863530826E+04   -0.11501E-04   -0.23705E-04  4560   0.151E-01
   1 F= -.10686353E+04 E0= -.10686353E+04  d E =-.667835E-12
```

```
read from VASP's core state eigenenergies: Zn2 2p -1020.1371
```

VASP's list of core levels for the supercell without the hole has it at -1020.1371 eV. So the hole adds (-1068.635) − (-754.327) + (-1020.137) + 0.207 = -1334.238 eV to the level's depth.

A hole in As1's 3d shell, on a 3×3×2 mesh. The settings with the hole are below, and then the last cycles without it and with it.

```
ENCUT = 450
LREAL = Auto
NBANDS = 263
ISMEAR = 0
SIGMA = 0.03
METAGGA = R2SCAN
ICORELEVEL = 2
CLNT = 3
CLN = 3
CLL = 2
CLZ = 1
NELECT = 504.0

       N       E                     dE             d eps       ncg     rms          rms(c)
DAV:   8    -0.754337314800E+03   -0.11495E-03   -0.56504E-04  5865   0.194E-01    0.255E-02
DAV:   9    -0.754337311538E+03    0.32613E-05   -0.96847E-05  3150   0.865E-02
   1 F= -.75433731E+03 E0= -.75433731E+03  d E =-.502983E-17

       N       E                     dE             d eps       ncg     rms          rms(c)
DAV:  11    -0.785331229629E+03   -0.79234E-04   -0.21289E-03  6120   0.185E-01    0.720E-02
DAV:  12    -0.785331250325E+03   -0.20696E-04   -0.35238E-04  5265   0.621E-02
   1 F= -.78533125E+03 E0= -.78533125E+03  d E =-.388076E-13
```

```
read from VASP's core state eigenenergies: As1 3d -39.5304
```

VASP's list of core levels for the supercell without the hole has it at -39.5304 eV. So the hole adds (-785.331) − (-754.337) + (-39.530) + 0.207 = -70.318 eV to the level's depth.

A hole in Se1's 3d shell, on a 3×3×2 mesh. The settings with the hole are below, and then the last cycles without it and with it.

```
ENCUT = 450
LREAL = Auto
NBANDS = 263
ISMEAR = 0
SIGMA = 0.03
METAGGA = R2SCAN
ICORELEVEL = 2
CLNT = 4
CLN = 3
CLL = 2
CLZ = 1
NELECT = 504.0

       N       E                     dE             d eps       ncg     rms          rms(c)
DAV:   8    -0.754335375170E+03   -0.10515E-03   -0.55400E-04  5880   0.196E-01    0.249E-02
DAV:   9    -0.754335374143E+03    0.10266E-05   -0.92148E-05  3150   0.803E-02
   1 F= -.75433537E+03 E0= -.75433537E+03  d E =-.552837E-17

       N       E                     dE             d eps       ncg     rms          rms(c)
DAV:  13    -0.802276567919E+03   -0.32853E-04   -0.17971E-03  6330   0.257E-01    0.392E-02
DAV:  14    -0.802276559198E+03    0.87203E-05   -0.13944E-04  3585   0.807E-02
   1 F= -.80227656E+03 E0= -.80227656E+03  d E =-.141430E-20
```

```
read from VASP's core state eigenenergies: Se1 3d -53.1118
```

VASP's list of core levels for the supercell without the hole has it at -53.1118 eV. So the hole adds (-802.277) − (-754.335) + (-53.112) + 0.207 = -100.846 eV to the level's depth.

| Site | Depth (eV) | Hole taken from | What it adds (eV) | Sum (eV) |
| --- | --- | --- | --- | --- |
| Na1 | 1048.185 | Na1 | -1229.111 | -180.926 |
| Na2 | 1048.375 | Na2 | -1228.970 | -180.595 |
| Zn1 | 1022.768 | Zn1 | -1334.018 | -311.250 |
| Zn2 | 1022.710 | Zn2 | -1334.238 | -311.528 |
| As1 | 42.113 | As1 | -70.318 | -28.205 |
| Se1 | 55.693 | Se1 | -100.846 | -45.154 |

### NaZn4As3, a competing phase

Within 0.02 Å its space group is R-3m, and its cell of 8 atoms has these vectors in Å, which fix x, y and z: a₁ = (-2.0651, 3.5768, 0.0000); a₂ = (2.0651, 3.5768, 0.0000); a₃ = (-2.0651, -1.1923, -10.7211). Each atom's number in VASP's tables for this cell (a supercell has its own), its site and its fractional coordinates are:

```
  1 Na1   0.50000 0.00000 0.50000
  2 Zn1   0.09151 0.81699 0.72548
  3 Zn1   0.90849 0.18301 0.27452
  4 Zn2   0.30061 0.39877 0.09816
  5 Zn2   0.69939 0.60123 0.90184
  6 As1   0.22521 0.54957 0.32436
  7 As1   0.77479 0.45043 0.67564
  8 As2   0.00000 0.00000 0.00000
```

(This table is printed above, under “Field gradients at the nuclei of NaZn2AsSe, polymorph F1”.)

The ground state in r²SCAN, on a 7×7×2 mesh, where the highest filled level is at 4.1289 and the lowest empty one at 4.5039 eV. Its core levels, by atom, are:

```
       N       E                     dE             d eps       ncg     rms          rms(c)
DAV:  11    -0.861080953457E+02   -0.39285E-06   -0.36118E-07  1792   0.115E-02
   1 F= -.86108095E+02 E0= -.86108095E+02  d E =-.122830E-15

the core state eigenenergies are
   1-  1s  -1044.2149  2s    -53.3675
   2-  1s  -9581.6680  2s  -1171.8256  2p  -1018.7424  3s   -130.4867  3p    -83.8724
   3-  1s  -9581.6680  2s  -1171.8256  2p  -1018.7424  3s   -130.4867  3p    -83.8724
   4-  1s  -9582.0558  2s  -1172.1879  2p  -1019.1059  3s   -130.8953  3p    -84.2835
   5-  1s  -9582.0558  2s  -1172.1879  2p  -1019.1059  3s   -130.8953  3p    -84.2835
   6-  1s -11780.2132  2s  -1500.8542  2p  -1319.1606  3s   -190.6535  3p   -133.2415
       3d    -38.2373
   7-  1s -11780.2132  2s  -1500.8542  2p  -1319.1606  3s   -190.6535  3p   -133.2415
       3d    -38.2373
   8-  1s -11780.8914  2s  -1501.5092  2p  -1319.8187  3s   -191.2684  3p   -133.8546
       3d    -38.8420
```

The ground state in LAK, on a 7×7×2 mesh, where the highest filled level is at 4.3618 and the lowest empty one at 4.9001 eV. Its core levels, by atom, are:

```
       N       E                     dE             d eps       ncg     rms          rms(c)
DAV:  12     0.945087441287E+02    0.50557E-06   -0.49393E-07  1792   0.225E-02
   1 F= 0.94508744E+02 E0= 0.94508744E+02  d E =-.455381E-18

the core state eigenenergies are
   1-  1s  -1045.8039  2s    -54.9418
   2-  1s  -9593.1882  2s  -1177.1612  2p  -1024.7978  3s   -132.9293  3p    -85.9495
   3-  1s  -9593.1882  2s  -1177.1612  2p  -1024.7978  3s   -132.9293  3p    -85.9495
   4-  1s  -9593.6508  2s  -1177.5967  2p  -1025.2343  3s   -133.3949  3p    -86.4170
   5-  1s  -9593.6508  2s  -1177.5967  2p  -1025.2343  3s   -133.3949  3p    -86.4170
   6-  1s -11793.6374  2s  -1507.4722  2p  -1326.5880  3s   -193.7208  3p   -135.9929
       3d    -40.1549
   7-  1s -11793.6374  2s  -1507.4722  2p  -1326.5880  3s   -193.7208  3p   -135.9929
       3d    -40.1549
   8-  1s -11794.3934  2s  -1508.2067  2p  -1327.3253  3s   -194.4157  3p   -136.6864
       3d    -40.8404
```

A level's depth is the highest filled level less its own energy:

| Site | Shell | Depth in r²SCAN (eV) | Depth in LAK (eV) |
| --- | --- | --- | --- |
| Na1 | 1s | 1048.344 | 1050.166 |
| Zn1 | 2p | 1022.871 | 1029.160 |
| Zn2 | 2p | 1023.235 | 1029.596 |
| As1 | 3d | 42.366 | 44.517 |
| As2 | 3d | 42.971 | 45.202 |

Its holes are made in a supercell of 56 atoms, in which a hole's images lie at least 10.9 Å away. The electron leaves the cell, whose charge a uniform background cancels.

The charge's images are screened by the electrons' permittivity, which r²SCAN gives, for independent particles and at zero frequency, as:

```
  frequency dependent      REAL DIELECTRIC FUNCTION (independent particle, no local field effects) density-density
     E(ev)        X           Y           Z          XY          YZ          ZX
  --------------------------------------------------------------------------------------------------------------
    0.000000   16.064891   16.064891   11.731247   -0.000000    0.000000    0.000000
```

With it, Ewald's sum for a point charge in this supercell gives 0.136 eV, which the images have taken off the hole's energy and is added back.

A hole in Na1's 1s shell, on a 3×3×2 mesh. The settings with the hole are below, and then the last cycles without it and with it.

```
ENCUT = 450
LREAL = Auto
NBANDS = 236
ISMEAR = 0
SIGMA = 0.03
NELECT = 454.0
METAGGA = R2SCAN
ICORELEVEL = 2
CLNT = 1
CLN = 1
CLL = 0
CLZ = 1

       N       E                     dE             d eps       ncg     rms          rms(c)
DAV:   7    -0.602941473230E+03   -0.94571E-05   -0.15248E-03  5355   0.177E-01    0.437E-02
DAV:   8    -0.602941490014E+03   -0.16784E-04   -0.31743E-04  5085   0.137E-01
   1 F= -.60294149E+03 E0= -.60294149E+03  d E =-.559099E-15

       N       E                     dE             d eps       ncg     rms          rms(c)
DAV:  10    -0.786975257258E+03   -0.27452E-03   -0.92994E-04  5280   0.140E-01    0.326E-02
DAV:  11    -0.786975273869E+03   -0.16611E-04   -0.12688E-04  3060   0.682E-02
   1 F= -.78697527E+03 E0= -.78697527E+03  d E =-.316978E-19
```

```
read from VASP's core state eigenenergies: Na1 1s -1045.3514
```

VASP's list of core levels for the supercell without the hole has it at -1045.3514 eV. So the hole adds (-786.975) − (-602.941) + (-1045.351) + 0.136 = -1229.250 eV to the level's depth.

A hole in Zn1's 2p shell, on a 3×3×2 mesh. The settings with the hole are below, and then the last cycles without it and with it.

```
ENCUT = 450
LREAL = Auto
NBANDS = 233
ISMEAR = 0
SIGMA = 0.03
METAGGA = R2SCAN
ICORELEVEL = 2
CLNT = 2
CLN = 2
CLL = 1
CLZ = 1
NELECT = 448.0

       N       E                     dE             d eps       ncg     rms          rms(c)
DAV:   7    -0.602958024320E+03   -0.35428E-03   -0.27865E-03  6270   0.446E-01    0.654E-02
DAV:   8    -0.602957986341E+03    0.37979E-04   -0.23853E-04  4155   0.179E-01
   1 F= -.60295799E+03 E0= -.60295799E+03  d E =-.374548E-18

       N       E                     dE             d eps       ncg     rms          rms(c)
DAV:  10    -0.917647466747E+03   -0.89385E-04   -0.73302E-04  5355   0.251E-01    0.374E-02
DAV:  11    -0.917647469459E+03   -0.27124E-05   -0.18322E-04  3630   0.817E-02
   1 F= -.91764747E+03 E0= -.91764747E+03  d E =-.256058E-11
```

```
read from VASP's core state eigenenergies: Zn1 2p -1019.8711
```

VASP's list of core levels for the supercell without the hole has it at -1019.8711 eV. So the hole adds (-917.647) − (-602.958) + (-1019.871) + 0.136 = -1334.425 eV to the level's depth.

A hole in Zn2's 2p shell, on a 3×3×2 mesh. The settings with the hole are below, and then the last cycles without it and with it.

```
ENCUT = 450
LREAL = Auto
NBANDS = 233
ISMEAR = 0
SIGMA = 0.03
METAGGA = R2SCAN
ICORELEVEL = 2
CLNT = 2
CLN = 2
CLL = 1
CLZ = 1
NELECT = 448.0

       N       E                     dE             d eps       ncg     rms          rms(c)
DAV:   7    -0.602958998291E+03   -0.31350E-03   -0.23336E-03  5265   0.317E-01    0.518E-02
DAV:   8    -0.602958981319E+03    0.16972E-04   -0.23803E-04  4095   0.147E-01
   1 F= -.60295898E+03 E0= -.60295898E+03  d E =-.316729E-18

       N       E                     dE             d eps       ncg     rms          rms(c)
DAV:  10    -0.917311140124E+03   -0.17600E-04   -0.12163E-03  5190   0.271E-01    0.565E-02
DAV:  11    -0.917311126720E+03    0.13405E-04   -0.17097E-04  3495   0.858E-02
   1 F= -.91731113E+03 E0= -.91731111E+03  d E =-.249613E-04
```

```
read from VASP's core state eigenenergies: Zn2 2p -1020.2408
```

VASP's list of core levels for the supercell without the hole has it at -1020.2408 eV. So the hole adds (-917.311) − (-602.959) + (-1020.241) + 0.136 = -1334.457 eV to the level's depth.

A hole in As1's 3d shell, on a 3×3×2 mesh. The settings with the hole are below, and then the last cycles without it and with it.

```
ENCUT = 450
LREAL = Auto
NBANDS = 233
ISMEAR = 0
SIGMA = 0.03
METAGGA = R2SCAN
ICORELEVEL = 2
CLNT = 3
CLN = 3
CLL = 2
CLZ = 1
NELECT = 448.0

       N       E                     dE             d eps       ncg     rms          rms(c)
DAV:   7    -0.602967843066E+03   -0.15867E-04   -0.14195E-03  5445   0.191E-01    0.408E-02
DAV:   8    -0.602967860272E+03   -0.17206E-04   -0.30263E-04  4920   0.138E-01
   1 F= -.60296786E+03 E0= -.60296786E+03  d E =-.331962E-18

       N       E                     dE             d eps       ncg     rms          rms(c)
DAV:  11    -0.634308466476E+03    0.46410E-04   -0.10032E-03  4740   0.113E-01    0.371E-02
DAV:  12    -0.634308479083E+03   -0.12607E-04   -0.20543E-04  3825   0.756E-02
   1 F= -.63430848E+03 E0= -.63430848E+03  d E =-.300899E-11
```

```
read from VASP's core state eigenenergies: As1 3d -39.3656
```

VASP's list of core levels for the supercell without the hole has it at -39.3656 eV. So the hole adds (-634.308) − (-602.968) + (-39.366) + 0.136 = -70.571 eV to the level's depth.

A hole in As2's 3d shell, on a 3×3×2 mesh. The settings with the hole are below, and then the last cycles without it and with it.

```
ENCUT = 450
LREAL = Auto
NBANDS = 233
ISMEAR = 0
SIGMA = 0.03
METAGGA = R2SCAN
ICORELEVEL = 2
CLNT = 3
CLN = 3
CLL = 2
CLZ = 1
NELECT = 448.0

       N       E                     dE             d eps       ncg     rms          rms(c)
DAV:   7    -0.602969180023E+03   -0.20468E-04   -0.14219E-03  5370   0.177E-01    0.407E-02
DAV:   8    -0.602969195429E+03   -0.15406E-04   -0.30469E-04  5040   0.137E-01
   1 F= -.60296920E+03 E0= -.60296920E+03  d E =-.319388E-18

       N       E                     dE             d eps       ncg     rms          rms(c)
DAV:  11    -0.633836341444E+03   -0.58064E-05   -0.42259E-03  5475   0.149E-01    0.783E-02
DAV:  12    -0.633836371251E+03   -0.29808E-04   -0.39635E-04  4620   0.109E-01
   1 F= -.63383637E+03 E0= -.63383636E+03  d E =-.126760E-04
```

```
read from VASP's core state eigenenergies: As2 3d -39.9871
```

VASP's list of core levels for the supercell without the hole has it at -39.9871 eV. So the hole adds (-633.836) − (-602.969) + (-39.987) + 0.136 = -70.719 eV to the level's depth.

| Site | Depth (eV) | Hole taken from | What it adds (eV) | Sum (eV) |
| --- | --- | --- | --- | --- |
| Na1 | 1048.344 | Na1 | -1229.250 | -180.906 |
| Zn1 | 1022.871 | Zn1 | -1334.425 | -311.554 |
| Zn2 | 1023.235 | Zn2 | -1334.457 | -311.223 |
| As1 | 42.366 | As1 | -70.571 | -28.204 |
| As2 | 42.971 | As2 | -70.719 | -27.748 |

### Na4Zn3Se5, a competing phase

Within 0.02 Å its space group is Pnma, and its cell of 48 atoms has these vectors in Å, which fix x, y and z: a₁ = (0.0000, -4.1098, 0.0000); a₂ = (-13.5096, 0.0000, 0.0000); a₃ = (0.0000, 0.0000, -19.1456). Each atom's number in VASP's tables for this cell (a supercell has its own), its site and its fractional coordinates are:

(This output is printed above, under “Field gradients at the nuclei of NaZn2AsSe, polymorph F1”.)

(This table is printed above, under “Field gradients at the nuclei of NaZn2AsSe, polymorph F1”.)

The ground state in r²SCAN, on a 6×2×2 mesh, where the highest filled level is at 1.7117 and the lowest empty one at 3.7903 eV. Its core levels, by atom, are:

```
       N       E                     dE             d eps       ncg     rms          rms(c)
DAV:  11    -0.501801959247E+03   -0.90382E-05   -0.26657E-05  6405   0.461E-02
   1 F= -.50180196E+03 E0= -.50180196E+03  d E =-.310002E-28

the core state eigenenergies are
   1-  1s  -1045.0206  2s    -54.2343
   2-  1s  -1045.0206  2s    -54.2343
   3-  1s  -1045.0206  2s    -54.2343
   4-  1s  -1045.0206  2s    -54.2343
   5-  1s  -1045.7250  2s    -54.8551
   6-  1s  -1045.7250  2s    -54.8551
   7-  1s  -1045.7250  2s    -54.8551
   8-  1s  -1045.7250  2s    -54.8551
   9-  1s  -1045.3769  2s    -54.5337
  10-  1s  -1045.3769  2s    -54.5337
  11-  1s  -1045.3769  2s    -54.5337
  12-  1s  -1045.3769  2s    -54.5337
  13-  1s  -1045.1505  2s    -54.3322
  14-  1s  -1045.1505  2s    -54.3322
  15-  1s  -1045.1505  2s    -54.3322
  16-  1s  -1045.1505  2s    -54.3322
  17-  1s  -9582.7647  2s  -1172.8848  2p  -1019.8022  3s   -131.6609  3p    -85.0529
  18-  1s  -9582.7647  2s  -1172.8848  2p  -1019.8022  3s   -131.6609  3p    -85.0529
  19-  1s  -9582.7647  2s  -1172.8848  2p  -1019.8022  3s   -131.6609  3p    -85.0529
  20-  1s  -9582.7647  2s  -1172.8848  2p  -1019.8022  3s   -131.6609  3p    -85.0529
  21-  1s  -9582.8694  2s  -1172.9936  2p  -1019.9110  3s   -131.7533  3p    -85.1444
  22-  1s  -9582.8694  2s  -1172.9936  2p  -1019.9110  3s   -131.7533  3p    -85.1444
  23-  1s  -9582.8694  2s  -1172.9936  2p  -1019.9110  3s   -131.7533  3p    -85.1444
  24-  1s  -9582.8694  2s  -1172.9936  2p  -1019.9110  3s   -131.7533  3p    -85.1444
  25-  1s  -9582.9616  2s  -1173.0975  2p  -1020.0142  3s   -131.8452  3p    -85.2357
  26-  1s  -9582.9616  2s  -1173.0975  2p  -1020.0142  3s   -131.8452  3p    -85.2357
  27-  1s  -9582.9616  2s  -1173.0975  2p  -1020.0142  3s   -131.8452  3p    -85.2357
  28-  1s  -9582.9616  2s  -1173.0975  2p  -1020.0142  3s   -131.8452  3p    -85.2357
  29-  1s -12569.8282  2s  -1623.8629  2p  -1431.7602  3s   -215.8715  3p   -154.5603
       3d    -52.8164
  30-  1s -12569.8282  2s  -1623.8629  2p  -1431.7602  3s   -215.8715  3p   -154.5603
       3d    -52.8164
  31-  1s -12569.8282  2s  -1623.8629  2p  -1431.7602  3s   -215.8715  3p   -154.5603
       3d    -52.8164
  32-  1s -12569.8282  2s  -1623.8629  2p  -1431.7602  3s   -215.8715  3p   -154.5603
       3d    -52.8164
  33-  1s -12569.2717  2s  -1623.3219  2p  -1431.2172  3s   -215.3544  3p   -154.0440
       3d    -52.3038
  34-  1s -12569.2717  2s  -1623.3219  2p  -1431.2172  3s   -215.3544  3p   -154.0440
       3d    -52.3038
  35-  1s -12569.2717  2s  -1623.3219  2p  -1431.2172  3s   -215.3544  3p   -154.0440
       3d    -52.3038
  36-  1s -12569.2717  2s  -1623.3219  2p  -1431.2172  3s   -215.3544  3p   -154.0440
       3d    -52.3038
  37-  1s -12569.5166  2s  -1623.5402  2p  -1431.4393  3s   -215.5203  3p   -154.2080
       3d    -52.4618
  38-  1s -12569.5166  2s  -1623.5402  2p  -1431.4393  3s   -215.5203  3p   -154.2080
       3d    -52.4618
  39-  1s -12569.5166  2s  -1623.5402  2p  -1431.4393  3s   -215.5203  3p   -154.2080
       3d    -52.4618
  40-  1s -12569.5166  2s  -1623.5402  2p  -1431.4393  3s   -215.5203  3p   -154.2080
       3d    -52.4618
  41-  1s -12569.2981  2s  -1623.3399  2p  -1431.2365  3s   -215.3534  3p   -154.0424
       3d    -52.3003
  42-  1s -12569.2981  2s  -1623.3399  2p  -1431.2365  3s   -215.3534  3p   -154.0424
       3d    -52.3003
  43-  1s -12569.2981  2s  -1623.3399  2p  -1431.2365  3s   -215.3534  3p   -154.0424
       3d    -52.3003
  44-  1s -12569.2981  2s  -1623.3399  2p  -1431.2365  3s   -215.3534  3p   -154.0424
       3d    -52.3003
  45-  1s -12569.8822  2s  -1623.9188  2p  -1431.8158  3s   -215.9327  3p   -154.6216
       3d    -52.8781
  46-  1s -12569.8822  2s  -1623.9188  2p  -1431.8158  3s   -215.9327  3p   -154.6216
       3d    -52.8781
  47-  1s -12569.8822  2s  -1623.9188  2p  -1431.8158  3s   -215.9327  3p   -154.6216
       3d    -52.8781
  48-  1s -12569.8822  2s  -1623.9188  2p  -1431.8158  3s   -215.9327  3p   -154.6216
       3d    -52.8781
```

The ground state in LAK, on a 6×2×2 mesh, where the highest filled level is at 1.8149 and the lowest empty one at 4.3091 eV. Its core levels, by atom, are:

```
       N       E                     dE             d eps       ncg     rms          rms(c)
DAV:  12     0.411754411742E+03    0.45270E-05   -0.58967E-06  4995   0.370E-02
   1 F= 0.41175441E+03 E0= 0.41175441E+03  d E =-.899235E-11

the core state eigenenergies are
   1-  1s  -1046.6816  2s    -55.8649
   2-  1s  -1046.6816  2s    -55.8649
   3-  1s  -1046.6816  2s    -55.8649
   4-  1s  -1046.6816  2s    -55.8649
   5-  1s  -1047.2958  2s    -56.4408
   6-  1s  -1047.2958  2s    -56.4408
   7-  1s  -1047.2958  2s    -56.4408
   8-  1s  -1047.2958  2s    -56.4408
   9-  1s  -1046.9926  2s    -56.1333
  10-  1s  -1046.9926  2s    -56.1333
  11-  1s  -1046.9926  2s    -56.1333
  12-  1s  -1046.9926  2s    -56.1333
  13-  1s  -1046.7344  2s    -55.8928
  14-  1s  -1046.7344  2s    -55.8928
  15-  1s  -1046.7344  2s    -55.8928
  16-  1s  -1046.7344  2s    -55.8928
  17-  1s  -9594.3794  2s  -1178.3141  2p  -1025.9506  3s   -134.1776  3p    -87.2032
  18-  1s  -9594.3794  2s  -1178.3141  2p  -1025.9506  3s   -134.1776  3p    -87.2032
  19-  1s  -9594.3794  2s  -1178.3141  2p  -1025.9506  3s   -134.1776  3p    -87.2032
  20-  1s  -9594.3794  2s  -1178.3141  2p  -1025.9506  3s   -134.1776  3p    -87.2032
  21-  1s  -9594.4939  2s  -1178.4318  2p  -1026.0685  3s   -134.2822  3p    -87.3070
  22-  1s  -9594.4939  2s  -1178.4318  2p  -1026.0685  3s   -134.2822  3p    -87.3070
  23-  1s  -9594.4939  2s  -1178.4318  2p  -1026.0685  3s   -134.2822  3p    -87.3070
  24-  1s  -9594.4939  2s  -1178.4318  2p  -1026.0685  3s   -134.2822  3p    -87.3070
  25-  1s  -9594.5713  2s  -1178.5209  2p  -1026.1568  3s   -134.3703  3p    -87.3951
  26-  1s  -9594.5713  2s  -1178.5209  2p  -1026.1568  3s   -134.3703  3p    -87.3951
  27-  1s  -9594.5713  2s  -1178.5209  2p  -1026.1568  3s   -134.3703  3p    -87.3951
  28-  1s  -9594.5713  2s  -1178.5209  2p  -1026.1568  3s   -134.3703  3p    -87.3951
  29-  1s -12584.0022  2s  -1631.0087  2p  -1439.7277  3s   -219.2134  3p   -157.6015
       3d    -55.0935
  30-  1s -12584.0022  2s  -1631.0087  2p  -1439.7277  3s   -219.2134  3p   -157.6015
       3d    -55.0935
  31-  1s -12584.0022  2s  -1631.0087  2p  -1439.7277  3s   -219.2134  3p   -157.6015
       3d    -55.0935
  32-  1s -12584.0022  2s  -1631.0087  2p  -1439.7277  3s   -219.2134  3p   -157.6015
       3d    -55.0935
  33-  1s -12583.4674  2s  -1630.4854  2p  -1439.2030  3s   -218.7077  3p   -157.0965
       3d    -54.5916
  34-  1s -12583.4674  2s  -1630.4854  2p  -1439.2030  3s   -218.7077  3p   -157.0965
       3d    -54.5916
  35-  1s -12583.4674  2s  -1630.4854  2p  -1439.2030  3s   -218.7077  3p   -157.0965
       3d    -54.5916
  36-  1s -12583.4674  2s  -1630.4854  2p  -1439.2030  3s   -218.7077  3p   -157.0965
       3d    -54.5916
  37-  1s -12583.6928  2s  -1630.6852  2p  -1439.4064  3s   -218.8560  3p   -157.2430
       3d    -54.7326
  38-  1s -12583.6928  2s  -1630.6852  2p  -1439.4064  3s   -218.8560  3p   -157.2430
       3d    -54.7326
  39-  1s -12583.6928  2s  -1630.6852  2p  -1439.4064  3s   -218.8560  3p   -157.2430
       3d    -54.7326
  40-  1s -12583.6928  2s  -1630.6852  2p  -1439.4064  3s   -218.8560  3p   -157.2430
       3d    -54.7326
  41-  1s -12583.4772  2s  -1630.4869  2p  -1439.2059  3s   -218.6900  3p   -157.0782
       3d    -54.5718
  42-  1s -12583.4772  2s  -1630.4869  2p  -1439.2059  3s   -218.6900  3p   -157.0782
       3d    -54.5718
  43-  1s -12583.4772  2s  -1630.4869  2p  -1439.2059  3s   -218.6900  3p   -157.0782
       3d    -54.5718
  44-  1s -12583.4772  2s  -1630.4869  2p  -1439.2059  3s   -218.6900  3p   -157.0782
       3d    -54.5718
  45-  1s -12584.0516  2s  -1631.0604  2p  -1439.7790  3s   -219.2707  3p   -157.6589
       3d    -55.1513
  46-  1s -12584.0516  2s  -1631.0604  2p  -1439.7790  3s   -219.2707  3p   -157.6589
       3d    -55.1513
  47-  1s -12584.0516  2s  -1631.0604  2p  -1439.7790  3s   -219.2707  3p   -157.6589
       3d    -55.1513
  48-  1s -12584.0516  2s  -1631.0604  2p  -1439.7790  3s   -219.2707  3p   -157.6589
       3d    -55.1513
```

A level's depth is the highest filled level less its own energy:

| Site | Shell | Depth in r²SCAN (eV) | Depth in LAK (eV) |
| --- | --- | --- | --- |
| Na1 | 1s | 1046.732 | 1048.496 |
| Na2 | 1s | 1047.437 | 1049.111 |
| Na3 | 1s | 1047.089 | 1048.808 |
| Na4 | 1s | 1046.862 | 1048.549 |
| Zn1 | 2p | 1021.514 | 1027.765 |
| Zn2 | 2p | 1021.623 | 1027.883 |
| Zn3 | 2p | 1021.726 | 1027.972 |
| Se1 | 3d | 54.528 | 56.908 |
| Se2 | 3d | 54.016 | 56.407 |
| Se3 | 3d | 54.173 | 56.547 |
| Se4 | 3d | 54.012 | 56.387 |
| Se5 | 3d | 54.590 | 56.966 |

Its holes are made in a supercell of 96 atoms, in which a hole's images lie at least 8.2 Å away. The electron leaves the cell, whose charge a uniform background cancels.

The charge's images are screened by the electrons' permittivity, which r²SCAN gives, for independent particles and at zero frequency, as:

```
  frequency dependent      REAL DIELECTRIC FUNCTION (independent particle, no local field effects) density-density
     E(ev)        X           Y           Z          XY          YZ          ZX
  --------------------------------------------------------------------------------------------------------------
    0.000000    5.440574    5.631085    5.446831   -0.000000    0.000000    0.000000
```

With it, Ewald's sum for a point charge in this supercell gives 0.225 eV, which the images have taken off the hole's energy and is added back.

A hole in Na1's 1s shell, on a 2×2×1 mesh. The settings with the hole are below, and then the last cycles without it and with it.

```
ENCUT = 450
LREAL = Auto
NBANDS = 298
ISMEAR = 0
SIGMA = 0.03
NELECT = 566.0
METAGGA = R2SCAN
ICORELEVEL = 2
CLNT = 1
CLN = 1
CLL = 0
CLZ = 1

       N       E                     dE             d eps       ncg     rms          rms(c)
DAV:   8    -0.100399379015E+04   -0.18223E-03   -0.49299E-04  2025   0.118E-01    0.323E-02
DAV:   9    -0.100399377346E+04    0.16683E-04   -0.22539E-04  1530   0.767E-02
   1 F= -.10039938E+04 E0= -.10039938E+04  d E =-.578441E-17

       N       E                     dE             d eps       ncg     rms          rms(c)
DAV:  10    -0.118773373298E+04    0.19087E-03   -0.40217E-04  2475   0.984E-02    0.583E-02
DAV:  11    -0.118773369629E+04    0.36688E-04   -0.33491E-04  2010   0.108E-01
   1 F= -.11877337E+04 E0= -.11877337E+04  d E =-.196997E-25
```

```
read from VASP's core state eigenenergies: Na1 1s -1045.4203
```

VASP's list of core levels for the supercell without the hole has it at -1045.4203 eV. So the hole adds (-1187.734) − (-1003.994) + (-1045.420) + 0.225 = -1228.936 eV to the level's depth.

A hole in Na2's 1s shell, on a 2×2×1 mesh. The settings with the hole are below, and then the last cycles without it and with it.

```
ENCUT = 450
LREAL = Auto
NBANDS = 298
ISMEAR = 0
SIGMA = 0.03
NELECT = 566.0
METAGGA = R2SCAN
ICORELEVEL = 2
CLNT = 1
CLN = 1
CLL = 0
CLZ = 1

       N       E                     dE             d eps       ncg     rms          rms(c)
DAV:   8    -0.100402817673E+04   -0.18887E-03   -0.64882E-04  2040   0.130E-01    0.361E-02
DAV:   9    -0.100402813524E+04    0.41488E-04   -0.24460E-04  1545   0.818E-02
   1 F= -.10040281E+04 E0= -.10040281E+04  d E =-.231748E-22

       N       E                     dE             d eps       ncg     rms          rms(c)
DAV:  11    -0.118683190388E+04   -0.22016E-03   -0.47333E-04  2610   0.880E-02    0.390E-02
DAV:  12    -0.118683184108E+04    0.62801E-04   -0.21139E-04  1875   0.803E-02
   1 F= -.11868318E+04 E0= -.11868318E+04  d E =-.117754E-31
```

```
read from VASP's core state eigenenergies: Na2 1s -1046.1213
```

VASP's list of core levels for the supercell without the hole has it at -1046.1213 eV. So the hole adds (-1186.832) − (-1004.028) + (-1046.121) + 0.225 = -1228.700 eV to the level's depth.

A hole in Na3's 1s shell, on a 2×2×1 mesh. The settings with the hole are below, and then the last cycles without it and with it.

```
ENCUT = 450
LREAL = Auto
NBANDS = 298
ISMEAR = 0
SIGMA = 0.03
NELECT = 566.0
METAGGA = R2SCAN
ICORELEVEL = 2
CLNT = 1
CLN = 1
CLL = 0
CLZ = 1

       N       E                     dE             d eps       ncg     rms          rms(c)
DAV:   8    -0.100401342817E+04   -0.18275E-03   -0.54855E-04  1995   0.118E-01    0.342E-02
DAV:   9    -0.100401338819E+04    0.39974E-04   -0.23426E-04  1545   0.841E-02
   1 F= -.10040134E+04 E0= -.10040134E+04  d E =-.110620E-12

       N       E                     dE             d eps       ncg     rms          rms(c)
DAV:  11    -0.118731480592E+04   -0.10936E-03   -0.47490E-04  2310   0.790E-02    0.495E-02
DAV:  12    -0.118731478393E+04    0.21995E-04   -0.90569E-05  1455   0.411E-02
   1 F= -.11873148E+04 E0= -.11873148E+04  d E =-.807539E-38
```

```
read from VASP's core state eigenenergies: Na3 1s -1045.7753
```

VASP's list of core levels for the supercell without the hole has it at -1045.7753 eV. So the hole adds (-1187.315) − (-1004.013) + (-1045.775) + 0.225 = -1228.852 eV to the level's depth.

A hole in Na4's 1s shell, on a 2×2×1 mesh. The settings with the hole are below, and then the last cycles without it and with it.

```
ENCUT = 450
LREAL = Auto
NBANDS = 298
ISMEAR = 0
SIGMA = 0.03
NELECT = 566.0
METAGGA = R2SCAN
ICORELEVEL = 2
CLNT = 1
CLN = 1
CLL = 0
CLZ = 1

       N       E                     dE             d eps       ncg     rms          rms(c)
DAV:   8    -0.100400925410E+04   -0.17592E-03   -0.53062E-04  2055   0.121E-01    0.338E-02
DAV:   9    -0.100400923435E+04    0.19750E-04   -0.20349E-04  1440   0.789E-02
   1 F= -.10040092E+04 E0= -.10040092E+04  d E =-.582451E-17

       N       E                     dE             d eps       ncg     rms          rms(c)
DAV:  10    -0.118759053242E+04    0.13021E-03   -0.21276E-04  2130   0.109E-01    0.784E-02
DAV:  11    -0.118759044922E+04    0.83197E-04   -0.77232E-04  2400   0.232E-01
   1 F= -.11875904E+04 E0= -.11875904E+04  d E =-.178955E-27
```

```
read from VASP's core state eigenenergies: Na4 1s -1045.5483
```

VASP's list of core levels for the supercell without the hole has it at -1045.5483 eV. So the hole adds (-1187.590) − (-1004.009) + (-1045.548) + 0.225 = -1228.905 eV to the level's depth.

A hole in Zn1's 2p shell, on a 2×2×1 mesh. The settings with the hole are below, and then the last cycles without it and with it.

```
ENCUT = 450
LREAL = Auto
NBANDS = 295
ISMEAR = 0
SIGMA = 0.03
METAGGA = R2SCAN
ICORELEVEL = 2
CLNT = 2
CLN = 2
CLL = 1
CLZ = 1
NELECT = 560.0

       N       E                     dE             d eps       ncg     rms          rms(c)
DAV:   8    -0.100403449796E+04   -0.13825E-03   -0.74761E-04  2190   0.158E-01    0.456E-02
DAV:   9    -0.100403448442E+04    0.13542E-04   -0.37363E-04  1950   0.895E-02
   1 F= -.10040345E+04 E0= -.10040345E+04  d E =-.113329E-17

       N       E                     dE             d eps       ncg     rms          rms(c)
DAV:  11    -0.131784191414E+04    0.20098E-04   -0.10372E-03  3015   0.977E-02    0.163E-01
DAV:  12    -0.131784184967E+04    0.64466E-04   -0.16124E-04  1695   0.986E-02
   1 F= -.13178418E+04 E0= -.13178418E+04  d E =-.198486E-12
```

```
read from VASP's core state eigenenergies: Zn1 2p -1020.2058
```

VASP's list of core levels for the supercell without the hole has it at -1020.2058 eV. So the hole adds (-1317.842) − (-1004.034) + (-1020.206) + 0.225 = -1333.789 eV to the level's depth.

A hole in Zn2's 2p shell, on a 2×2×1 mesh. The settings with the hole are below, and then the last cycles without it and with it.

```
ENCUT = 450
LREAL = Auto
NBANDS = 295
ISMEAR = 0
SIGMA = 0.03
METAGGA = R2SCAN
ICORELEVEL = 2
CLNT = 2
CLN = 2
CLL = 1
CLZ = 1
NELECT = 560.0

       N       E                     dE             d eps       ncg     rms          rms(c)
DAV:   8    -0.100403468551E+04   -0.12733E-03   -0.90529E-04  2910   0.171E-01    0.459E-02
DAV:   9    -0.100403465647E+04    0.29041E-04   -0.25137E-04  1590   0.807E-02
   1 F= -.10040347E+04 E0= -.10040347E+04  d E =-.642685E-19
the core state eigenenergies are
  33-  1s  -9583.2828  2s  -1173.3982  2p  -1020.3178  3s   -132.1194  3p    -85.5094

       N       E                     dE             d eps       ncg     rms          rms(c)
DAV:  16    -0.131777530652E+04    0.14533E-03   -0.43529E-04  2220   0.101E-01    0.685E-02
DAV:  17    -0.131777522310E+04    0.83420E-04   -0.34743E-04  2055   0.858E-02
   1 F= -.13177752E+04 E0= -.13177752E+04  d E =-.561464E-19
```

VASP's list of core levels for the supercell without the hole has it at -1020.3178 eV. So the hole adds (-1317.775) − (-1004.035) + (-1020.318) + 0.225 = -1333.834 eV to the level's depth.

A hole in Zn3's 2p shell, on a 2×2×1 mesh. The settings with the hole are below, and then the last cycles without it and with it.

```
ENCUT = 450
LREAL = Auto
NBANDS = 295
ISMEAR = 0
SIGMA = 0.03
METAGGA = R2SCAN
ICORELEVEL = 2
CLNT = 2
CLN = 2
CLL = 1
CLZ = 1
NELECT = 560.0

       N       E                     dE             d eps       ncg     rms          rms(c)
DAV:   8    -0.100403472647E+04   -0.12493E-03   -0.89544E-04  2460   0.176E-01    0.439E-02
DAV:   9    -0.100403468561E+04    0.40864E-04   -0.38811E-04  2040   0.920E-02
   1 F= -.10040347E+04 E0= -.10040347E+04  d E =-.199474E-17

       N       E                     dE             d eps       ncg     rms          rms(c)
DAV:  13    -0.131771364024E+04    0.27220E-03   -0.67475E-04  2940   0.197E-01    0.569E-02
DAV:  14    -0.131771360330E+04    0.36935E-04   -0.73265E-04  2475   0.110E-01
   1 F= -.13177136E+04 E0= -.13177136E+04  d E =-.528435E-15
```

```
read from VASP's core state eigenenergies: Zn3 2p -1020.4209
```

VASP's list of core levels for the supercell without the hole has it at -1020.4209 eV. So the hole adds (-1317.714) − (-1004.035) + (-1020.421) + 0.225 = -1333.875 eV to the level's depth.

A hole in Se2's 3d shell, on a 2×2×1 mesh. The settings with the hole are below, and then the last cycles without it and with it.

```
ENCUT = 450
LREAL = Auto
NBANDS = 295
ISMEAR = 0
SIGMA = 0.03
METAGGA = R2SCAN
ICORELEVEL = 2
CLNT = 3
CLN = 3
CLL = 2
CLZ = 1
NELECT = 560.0

       N       E                     dE             d eps       ncg     rms          rms(c)
DAV:   8    -0.100404120740E+04   -0.17942E-03   -0.46586E-04  2010   0.111E-01    0.315E-02
DAV:   9    -0.100404118387E+04    0.23525E-04   -0.20316E-04  1470   0.719E-02
   1 F= -.10040412E+04 E0= -.10040412E+04  d E =-.191051E-17

       N       E                     dE             d eps       ncg     rms          rms(c)
DAV:  14    -0.105205449222E+04    0.67530E-05   -0.11562E-03  3135   0.219E-01    0.476E-02
DAV:  15    -0.105205450576E+04   -0.13545E-04   -0.14437E-04  1500   0.393E-02
   1 F= -.10520545E+04 E0= -.10520545E+04  d E =-.304905E-12
```

```
read from VASP's core state eigenenergies: Se2 3d -52.6885
```

VASP's list of core levels for the supercell without the hole has it at -52.6885 eV. So the hole adds (-1052.055) − (-1004.041) + (-52.688) + 0.225 = -100.477 eV to the level's depth.

A hole in Se3's 3d shell, on a 2×2×1 mesh. The settings with the hole are below, and then the last cycles without it and with it.

```
ENCUT = 450
LREAL = Auto
NBANDS = 295
ISMEAR = 0
SIGMA = 0.03
METAGGA = R2SCAN
ICORELEVEL = 2
CLNT = 3
CLN = 3
CLL = 2
CLZ = 1
NELECT = 560.0

       N       E                     dE             d eps       ncg     rms          rms(c)
DAV:   8    -0.100403961255E+04   -0.17501E-03   -0.44730E-04  2010   0.108E-01    0.318E-02
DAV:   9    -0.100403959015E+04    0.22399E-04   -0.20267E-04  1470   0.729E-02
   1 F= -.10040396E+04 E0= -.10040396E+04  d E =-.224970E-17

       N       E                     dE             d eps       ncg     rms          rms(c)
DAV:  10    -0.105194601407E+04   -0.61123E-03   -0.87864E-03  2850   0.387E-01    0.171E-01
DAV:  11    -0.105194601817E+04   -0.40944E-05   -0.49411E-04  2235   0.960E-02
   1 F= -.10519460E+04 E0= -.10519460E+04  d E =-.804647E-18
```

```
read from VASP's core state eigenenergies: Se3 3d -52.8354
```

VASP's list of core levels for the supercell without the hole has it at -52.8354 eV. So the hole adds (-1051.946) − (-1004.040) + (-52.835) + 0.225 = -100.517 eV to the level's depth.

A hole in Se4's 3d shell, on a 2×2×1 mesh. The settings with the hole are below, and then the last cycles without it and with it.

```
ENCUT = 450
LREAL = Auto
NBANDS = 295
ISMEAR = 0
SIGMA = 0.03
METAGGA = R2SCAN
ICORELEVEL = 2
CLNT = 3
CLN = 3
CLL = 2
CLZ = 1
NELECT = 560.0

       N       E                     dE             d eps       ncg     rms          rms(c)
DAV:   8    -0.100404077579E+04   -0.18102E-03   -0.46023E-04  2010   0.112E-01    0.312E-02
DAV:   9    -0.100404075585E+04    0.19935E-04   -0.20513E-04  1485   0.743E-02
   1 F= -.10040408E+04 E0= -.10040408E+04  d E =-.292625E-17

       N       E                     dE             d eps       ncg     rms          rms(c)
DAV:  14    -0.105210953363E+04    0.71848E-05   -0.10498E-03  3000   0.177E-01    0.376E-02
DAV:  15    -0.105210954624E+04   -0.12614E-04   -0.13569E-04  1530   0.420E-02
   1 F= -.10521095E+04 E0= -.10521095E+04  d E =-.328189E-19
```

```
read from VASP's core state eigenenergies: Se4 3d -52.6878
```

VASP's list of core levels for the supercell without the hole has it at -52.6878 eV. So the hole adds (-1052.110) − (-1004.041) + (-52.688) + 0.225 = -100.532 eV to the level's depth.

A hole in Se5's 3d shell, on a 2×2×1 mesh. The settings with the hole are below, and then the last cycles without it and with it.

```
ENCUT = 450
LREAL = Auto
NBANDS = 295
ISMEAR = 0
SIGMA = 0.03
METAGGA = R2SCAN
ICORELEVEL = 2
CLNT = 3
CLN = 3
CLL = 2
CLZ = 1
NELECT = 560.0

       N       E                     dE             d eps       ncg     rms          rms(c)
DAV:   8    -0.100404064527E+04   -0.17653E-03   -0.44111E-04  2010   0.108E-01    0.312E-02
DAV:   9    -0.100404062846E+04    0.16808E-04   -0.19147E-04  1470   0.724E-02
   1 F= -.10040406E+04 E0= -.10040406E+04  d E =-.147864E-17

       N       E                     dE             d eps       ncg     rms          rms(c)
DAV:  14    -0.105158735846E+04   -0.22414E-03   -0.32400E-03  2640   0.207E-01    0.900E-02
DAV:  15    -0.105158736289E+04   -0.44266E-05   -0.28097E-04  2115   0.534E-02
   1 F= -.10515874E+04 E0= -.10515874E+04  d E =-.120689E-15
```

```
read from VASP's core state eigenenergies: Se5 3d -53.2545
```

VASP's list of core levels for the supercell without the hole has it at -53.2545 eV. So the hole adds (-1051.587) − (-1004.041) + (-53.255) + 0.225 = -100.577 eV to the level's depth.

| Site | Depth (eV) | Hole taken from | What it adds (eV) | Sum (eV) |
| --- | --- | --- | --- | --- |
| Na1 | 1046.732 | Na1 | -1228.936 | -182.203 |
| Na2 | 1047.437 | Na2 | -1228.700 | -181.264 |
| Na3 | 1047.089 | Na3 | -1228.852 | -181.764 |
| Na4 | 1046.862 | Na4 | -1228.905 | -182.043 |
| Zn1 | 1021.514 | Zn1 | -1333.789 | -312.275 |
| Zn2 | 1021.623 | Zn2 | -1333.834 | -312.211 |
| Zn3 | 1021.726 | Zn3 | -1333.875 | -312.149 |
| Se1 | 54.528 | Se5 | -100.577 | -46.049 |
| Se2 | 54.016 | Se2 | -100.477 | -46.462 |
| Se3 | 54.173 | Se3 | -100.517 | -46.344 |
| Se4 | 54.012 | Se4 | -100.532 | -46.520 |
| Se5 | 54.590 | Se5 | -100.577 | -45.987 |

### ZnSe, a competing phase

Within 0.02 Å its space group is F-43m, and its cell of 2 atoms has these vectors in Å, which fix x, y and z: a₁ = (0.0000, 2.8263, 2.8263); a₂ = (2.8263, 0.0000, 2.8263); a₃ = (2.8263, 2.8263, 0.0000). Each atom's number in VASP's tables for this cell (a supercell has its own), its site and its fractional coordinates are:

```
  1 Zn1   0.75000 0.75000 0.75000
  2 Se1   0.50000 0.50000 0.50000
```

| Site | Atoms in the cell | Neighbours (within 1.2 times either atom's nearest, as they are or scaled by covalent radii, with no atom but hydrogen between; a cation among anions lists only those) |
| --- | --- | --- |
| Zn1 | 1 | 4 Se at 2.45 Å |
| Se1 | 1 | 4 Zn at 2.45 Å |

The ground state in r²SCAN, on a 7×7×7 mesh, where the highest filled level is at 2.4097 and the lowest empty one at 4.2906 eV. Its core levels, by atom, are:

```
       N       E                     dE             d eps       ncg     rms          rms(c)
DAV:  10    -0.249076069654E+02    0.12255E-06   -0.53524E-09   400   0.555E-04
   1 F= -.24907607E+02 E0= -.24907607E+02  d E =-.140065E-22

the core state eigenenergies are
   1-  1s  -9582.2553  2s  -1172.3929  2p  -1019.3093  3s   -131.1476  3p    -84.5385
   2-  1s -12569.4545  2s  -1623.4876  2p  -1431.3847  3s   -215.5086  3p   -154.1976
       3d    -52.4534
```

The ground state in LAK, on a 7×7×7 mesh, where the highest filled level is at 2.6027 and the lowest empty one at 4.9634 eV. Its core levels, by atom, are:

```
       N       E                     dE             d eps       ncg     rms          rms(c)
DAV:  11     0.278735830122E+02    0.14780E-06   -0.18378E-09   368   0.111E-03
   1 F= 0.27873583E+02 E0= 0.27873583E+02  d E =-.647256E-17

the core state eigenenergies are
   1-  1s  -9593.7836  2s  -1177.7369  2p  -1025.3723  3s   -133.5932  3p    -86.6180
   2-  1s -12583.5388  2s  -1630.5494  2p  -1439.2672  3s   -218.7760  3p   -157.1646
       3d    -54.6558
```

A level's depth is the highest filled level less its own energy:

| Site | Shell | Depth in r²SCAN (eV) | Depth in LAK (eV) |
| --- | --- | --- | --- |
| Zn1 | 2p | 1021.719 | 1027.975 |
| Se1 | 3d | 54.863 | 57.258 |

Its holes are made in a supercell of 26 atoms, in which a hole's images lie at least 8.9 Å away. The electron leaves the cell, whose charge a uniform background cancels.

The charge's images are screened by the electrons' permittivity, which r²SCAN gives, for independent particles and at zero frequency, as:

```
  frequency dependent      REAL DIELECTRIC FUNCTION (independent particle, no local field effects) density-density
     E(ev)        X           Y           Z
  ------------------------------------------------
    0.000000    6.654398    6.654398    6.654398
```

Only the diagonal is shown and used.

With it, Ewald's sum for a point charge in this supercell gives 0.373 eV, which the images have taken off the hole's energy and is added back.

A hole in Zn1's 2p shell, on a 3×3×3 mesh. The settings with the hole are below, and then the last cycles without it and with it.

```
ENCUT = 450
LREAL = Auto
NBANDS = 125
ISMEAR = 0
SIGMA = 0.03
METAGGA = R2SCAN
ICORELEVEL = 2
CLNT = 1
CLN = 2
CLL = 1
CLZ = 1
NELECT = 234.0

       N       E                     dE             d eps       ncg     rms          rms(c)
DAV:   7    -0.323779654738E+03   -0.64555E-04   -0.30843E-04  2325   0.227E-01    0.260E-02
DAV:   8    -0.323779643436E+03    0.11302E-04   -0.33406E-05  1095   0.113E-01
   1 F= -.32377964E+03 E0= -.32377964E+03  d E =-.166774E-11

       N       E                     dE             d eps       ncg     rms          rms(c)
DAV:  11    -0.637832124522E+03   -0.34770E-04   -0.92870E-05  1440   0.500E-02    0.127E-02
DAV:  12    -0.637832111688E+03    0.12834E-04   -0.13512E-05  1080   0.425E-02
   1 F= -.63783211E+03 E0= -.63783211E+03  d E =-.621450E-15
```

```
read from VASP's core state eigenenergies: Zn1 2p -1020.3124
```

VASP's list of core levels for the supercell without the hole has it at -1020.3124 eV. So the hole adds (-637.832) − (-323.780) + (-1020.312) + 0.373 = -1333.992 eV to the level's depth.

A hole in Se1's 3d shell, on a 3×3×3 mesh. The settings with the hole are below, and then the last cycles without it and with it.

```
ENCUT = 450
LREAL = Auto
NBANDS = 125
ISMEAR = 0
SIGMA = 0.03
METAGGA = R2SCAN
ICORELEVEL = 2
CLNT = 2
CLN = 3
CLL = 2
CLZ = 1
NELECT = 234.0

       N       E                     dE             d eps       ncg     rms          rms(c)
DAV:   7    -0.323786615763E+03   -0.52195E-04   -0.48770E-04  1980   0.215E-01    0.355E-02
DAV:   8    -0.323786607244E+03    0.85188E-05   -0.70283E-05  1305   0.119E-01
   1 F= -.32378661E+03 E0= -.32378661E+03  d E =-.171574E-11

       N       E                     dE             d eps       ncg     rms          rms(c)
DAV:  10    -0.371396647713E+03   -0.37660E-04   -0.45617E-04  2085   0.986E-02    0.226E-02
DAV:  11    -0.371396650516E+03   -0.28032E-05   -0.82391E-05  1515   0.697E-02
   1 F= -.37139665E+03 E0= -.37139665E+03  d E =-.261301E-15
```

```
read from VASP's core state eigenenergies: Se1 3d -53.4969
```

VASP's list of core levels for the supercell without the hole has it at -53.4969 eV. So the hole adds (-371.397) − (-323.787) + (-53.497) + 0.373 = -100.734 eV to the level's depth.

| Site | Depth (eV) | Hole taken from | What it adds (eV) | Sum (eV) |
| --- | --- | --- | --- | --- |
| Zn1 | 1021.719 | Zn1 | -1333.992 | -312.273 |
| Se1 | 54.863 | Se1 | -100.734 | -45.871 |

### Shifts

The mean of Na's sums in NaZn4As3, weighted by atoms, is -180.906 eV. So Na1's line lies at -180.926 − (-180.906) = -0.02 eV from it. The column without the hole is the same difference of the depths alone, and the error bar is how much that changes in LAK.

| Element | Reference | Mean of its sums (eV) |
| --- | --- | --- |
| Na | NaZn4As3 | -180.906 |
| Zn | NaZn4As3 | -311.388 |
| As | NaZn4As3 | -28.052 |
| Se | Na4Zn3Se5 | -46.272 |

| Line | Phase | Site | Atoms | Reference | Shift (eV) | That shell's level, without the hole (eV) | Own hole |
| --- | --- | --- | --- | --- | --- | --- | --- |
| Na 1s | S4 | Na1 | 1 | NaZn4As3 | -0.02 ± 0.02 | -0.16 | yes |
| Na 1s | S4 | Na2 | 1 | NaZn4As3 | +0.31 ± 0.04 | +0.03 | yes |
| Na 1s | Na4Zn3Se5 | Na1 | 4 | NaZn4As3 | -1.30 ± 0.06 | -1.61 | yes |
| Na 1s | Na4Zn3Se5 | Na2 | 4 | NaZn4As3 | -0.36 ± 0.15 | -0.91 | yes |
| Na 1s | Na4Zn3Se5 | Na3 | 4 | NaZn4As3 | -0.86 ± 0.10 | -1.26 | yes |
| Na 1s | Na4Zn3Se5 | Na4 | 4 | NaZn4As3 | -1.14 ± 0.13 | -1.48 | yes |
| Zn 2p | S4 | Zn1 | 2 | NaZn4As3 | +0.14 ± 0.02 | -0.29 | yes |
| Zn 2p | S4 | Zn2 | 2 | NaZn4As3 | -0.14 ± 0.04 | -0.34 | yes |
| Zn 2p | NaZn4As3 | Zn1 | 2 | NaZn4As3 | -0.17 ± 0.04 | -0.18 | yes |
| Zn 2p | NaZn4As3 | Zn2 | 2 | NaZn4As3 | +0.17 ± 0.04 | +0.18 | yes |
| Zn 2p | Na4Zn3Se5 | Zn1 | 4 | NaZn4As3 | -0.89 ± 0.07 | -1.54 | yes |
| Zn 2p | Na4Zn3Se5 | Zn2 | 4 | NaZn4As3 | -0.82 ± 0.06 | -1.43 | yes |
| Zn 2p | Na4Zn3Se5 | Zn3 | 4 | NaZn4As3 | -0.76 ± 0.08 | -1.33 | yes |
| Zn 2p | ZnSe | Zn1 | 1 | NaZn4As3 | -0.89 ± 0.07 | -1.33 | yes |
| As 3d | S4 | As1 | 2 | NaZn4As3 | -0.15 ± 0.02 | -0.46 | yes |
| As 3d | NaZn4As3 | As1 | 2 | NaZn4As3 | -0.15 ± 0.03 | -0.20 | yes |
| As 3d | NaZn4As3 | As2 | 1 | NaZn4As3 | +0.30 ± 0.05 | +0.40 | yes |
| Se 3d | S4 | Se1 | 2 | Na4Zn3Se5 | +1.12 ± 0.07 | +1.43 | yes |
| Se 3d | Na4Zn3Se5 | Se1 | 4 | Na4Zn3Se5 | +0.22 ± <0.01 | +0.26 | no |
| Se 3d | Na4Zn3Se5 | Se2 | 4 | Na4Zn3Se5 | -0.19 ± 0.01 | -0.25 | yes |
| Se 3d | Na4Zn3Se5 | Se3 | 4 | Na4Zn3Se5 | -0.07 ± 0.01 | -0.09 | yes |
| Se 3d | Na4Zn3Se5 | Se4 | 4 | Na4Zn3Se5 | -0.25 ± <0.01 | -0.25 | yes |
| Se 3d | Na4Zn3Se5 | Se5 | 4 | Na4Zn3Se5 | +0.29 ± <0.01 | +0.33 | yes |
| Se 3d | ZnSe | Se1 | 1 | Na4Zn3Se5 | +0.40 ± 0.02 | +0.60 | yes |

The spacing of two elements' lines needs no valence top, and no correction for images while both holes stay compact, so its change from a competing phase is the surer mark. Its error bar is how much the same change, taken from the depths alone, differs in LAK.

| Lines | Phase | Competing phase | Difference of the mean sums (eV) | The same in the competing phase (eV) | Change (eV) |
| --- | --- | --- | --- | --- | --- |
| Zn 2p − Na 1s | S4 | NaZn4As3 | -130.629 | -130.482 | -0.15 ± <0.01 |
| Zn 2p − Na 1s | S4 | Na4Zn3Se5 | -130.629 | -130.393 | -0.24 ± 0.04 |
| As 3d − Na 1s | S4 | NaZn4As3 | 152.556 | 152.854 | -0.30 ± 0.01 |
| Se 3d − Na 1s | S4 | Na4Zn3Se5 | 135.607 | 135.546 | +0.06 ± 0.04 |
| As 3d − Zn 2p | S4 | NaZn4As3 | 283.184 | 283.336 | -0.15 ± 0.01 |
| Se 3d − Zn 2p | S4 | Na4Zn3Se5 | 266.236 | 265.940 | +0.30 ± 0.01 |
| Se 3d − Zn 2p | S4 | ZnSe | 266.236 | 266.402 | -0.17 ± 0.01 |

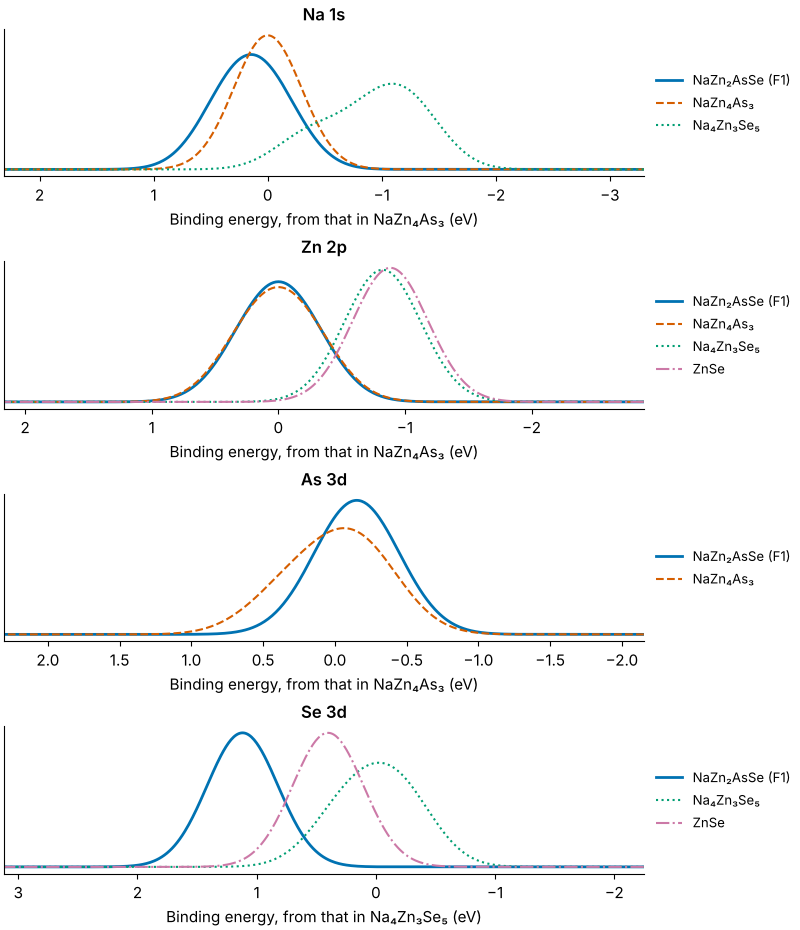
The core-level photoemission lines of NaZn2AsSe (F1) and of its competing phases, with a core hole, in r²SCAN. Each crystal's energies are counted from its own valence top, or Fermi level if it has no gap, so unless both are metals, an offset between two crystals' lines includes the difference between those zeros. Each panel's zero is the mean line of the phase that its axis names. Lines are drawn 0.7 eV wide, without spin–orbit partners or satellites.

### Wall times

Each is the whole time from the start to the converged result. Like runs can differ several times over from one machine to another.

```
VASP, r²SCAN, core levels, NaZn2AsSe (S4), 10 atoms, 500 eV, 7×7×2 k-points: 1 min on 16 virtual CPU cores
VASP, LAK, core levels, NaZn2AsSe (S4), 10 atoms, 500 eV, 7×7×2 k-points: 1.2 min on 16 virtual CPU cores (AMD EPYC)
VASP, r²SCAN, permittivity, NaZn2AsSe (S4), 10 atoms, 450 eV, 9×9×3 k-points: 1.9 min on 16 virtual CPU cores (AMD EPYC)
VASP, r²SCAN, ground state, a hole in Na1's 1s and its K edge, NaZn2AsSe (S4), 70 atoms, 450 eV, 3×3×2 k-points, then 1080 bands on 3×3×2: 17 min on 60 virtual CPU cores
VASP, r²SCAN, ground state, a hole in Na2's 1s and its K edge, NaZn2AsSe (S4), 70 atoms, 450 eV, 3×3×2 k-points, then 1080 bands on 3×3×2: 16 min on 60 virtual CPU cores
VASP, r²SCAN, ground state and a hole in Zn1's 2p, NaZn2AsSe (S4), 70 atoms, 450 eV, 3×3×2 k-points: 7 min on 60 virtual CPU cores
VASP, r²SCAN, ground state and a hole in Zn2's 2p, NaZn2AsSe (S4), 70 atoms, 450 eV, 3×3×2 k-points: 8 min on 60 virtual CPU cores
VASP, r²SCAN, ground state and a hole in As1's 3d, NaZn2AsSe (S4), 70 atoms, 450 eV, 3×3×2 k-points: 6 min on 60 virtual CPU cores
VASP, r²SCAN, ground state and a hole in Se1's 3d, NaZn2AsSe (S4), 70 atoms, 450 eV, 3×3×2 k-points: 5 min on 60 virtual CPU cores
VASP, r²SCAN, core levels, NaZn4As3, 8 atoms, 500 eV, 7×7×2 k-points: 1 min on 16 virtual CPU cores
VASP, LAK, core levels, NaZn4As3, 8 atoms, 500 eV, 7×7×2 k-points: 1.2 min on 16 virtual CPU cores (AMD EPYC)
VASP, r²SCAN, permittivity, NaZn4As3, 8 atoms, 450 eV, 9×10×3 k-points: 6.4 min on 16 virtual CPU cores (AMD EPYC)
VASP, r²SCAN, ground state, a hole in Na1's 1s and its K edge, NaZn4As3, 56 atoms, 450 eV, 3×3×2 k-points, then 900 bands on 3×3×3: 11 min on 60 virtual CPU cores
VASP, r²SCAN, ground state and a hole in Zn1's 2p, NaZn4As3, 56 atoms, 450 eV, 3×3×2 k-points: 4 min on 60 virtual CPU cores
VASP, r²SCAN, ground state and a hole in Zn2's 2p, NaZn4As3, 56 atoms, 450 eV, 3×3×2 k-points: 6 min on 60 virtual CPU cores
VASP, r²SCAN, ground state and a hole in As1's 3d, NaZn4As3, 56 atoms, 450 eV, 3×3×2 k-points: 5 min on 60 virtual CPU cores
VASP, r²SCAN, ground state and a hole in As2's 3d, NaZn4As3, 56 atoms, 450 eV, 3×3×2 k-points: 5 min on 60 virtual CPU cores
VASP, r²SCAN, core levels, Na4Zn3Se5, 48 atoms, 500 eV, 6×2×2 k-points: 14 min on 60 virtual CPU cores
VASP, LAK, core levels, Na4Zn3Se5, 48 atoms, 500 eV, 6×2×2 k-points: 8.9 min on 60 virtual CPU cores (Intel(R) Xeon(R) Processor)
VASP, r²SCAN, permittivity, Na4Zn3Se5, 48 atoms, 450 eV, 7×2×2 k-points: 12.2 min on 60 virtual CPU cores (Intel(R) Xeon(R) Processor)
VASP, r²SCAN, ground state, a hole in Na1's 1s and its K edge, Na4Zn3Se5, 96 atoms, 450 eV, 2×2×1 k-points, then 1500 bands on 3×2×2: 16 min on 60 virtual CPU cores
VASP, r²SCAN, ground state, a hole in Na2's 1s and its K edge, Na4Zn3Se5, 96 atoms, 450 eV, 2×2×1 k-points, then 1500 bands on 3×2×2: 30 min on 60 virtual CPU cores
VASP, r²SCAN, ground state, a hole in Na3's 1s and its K edge, Na4Zn3Se5, 96 atoms, 450 eV, 2×2×1 k-points, then 1500 bands on 3×2×2: 19 min on 60 virtual CPU cores
VASP, r²SCAN, ground state, a hole in Na4's 1s and its K edge, Na4Zn3Se5, 96 atoms, 450 eV, 2×2×1 k-points, then 1500 bands on 3×2×2: 19 min on 60 virtual CPU cores
VASP, r²SCAN, ground state and a hole in Zn1's 2p, Na4Zn3Se5, 96 atoms, 450 eV, 2×2×1 k-points: 7 min on 60 virtual CPU cores
VASP, r²SCAN, ground state and a hole in Zn2's 2p, Na4Zn3Se5, 96 atoms, 450 eV, 2×2×1 k-points: 8 min on 60 virtual CPU cores
VASP, r²SCAN, ground state and a hole in Zn3's 2p, Na4Zn3Se5, 96 atoms, 450 eV, 2×2×1 k-points: 7 min on 60 virtual CPU cores
VASP, r²SCAN, ground state and a hole in Se2's 3d, Na4Zn3Se5, 96 atoms, 450 eV, 2×2×1 k-points: 6 min on 60 virtual CPU cores
VASP, r²SCAN, ground state and a hole in Se3's 3d, Na4Zn3Se5, 96 atoms, 450 eV, 2×2×1 k-points: 5 min on 60 virtual CPU cores
VASP, r²SCAN, ground state and a hole in Se4's 3d, Na4Zn3Se5, 96 atoms, 450 eV, 2×2×1 k-points: 11 min on 60 virtual CPU cores
VASP, r²SCAN, ground state and a hole in Se5's 3d, Na4Zn3Se5, 96 atoms, 450 eV, 2×2×1 k-points: 6 min on 60 virtual CPU cores
VASP, r²SCAN, core levels, ZnSe, 2 atoms, 500 eV, 7×7×7 k-points: 1 min on 16 virtual CPU cores
VASP, LAK, core levels, ZnSe, 2 atoms, 500 eV, 7×7×7 k-points: 0.32 min on 16 virtual CPU cores (AMD EPYC)
VASP, r²SCAN, permittivity, ZnSe, 2 atoms, 450 eV, 8×8×8 k-points: 0.35 min on 16 virtual CPU cores (AMD EPYC)
VASP, r²SCAN, ground state and a hole in Zn1's 2p, ZnSe, 26 atoms, 450 eV, 3×3×3 k-points: 1 min on 60 virtual CPU cores
VASP, r²SCAN, ground state and a hole in Se1's 3d, ZnSe, 26 atoms, 450 eV, 3×3×3 k-points: 1 min on 60 virtual CPU cores
```

## Valence photoemission of NaZn2AsSe, polymorph F1

An X-ray ejects a valence electron from close to a nucleus, where its orbital is much as in the free atom. So the spectrum is the density of filled states, with each element's s, p, d and f parts weighted by that atomic shell's cross-section: I(E) = Σ (σ/s) × D(E), with s the share that is explained below. The weights fall at different rates as the photons harden, so two photon energies tell the orbitals apart.

The states are from r²SCAN, at a cutoff of 500 eV, on the structure that r²SCAN+rVV10 relaxed, and are repeated in LAK, a meta-GGA of another design, for an error bar. Their energies are Kohn–Sham levels, which put localised bands at too small a binding energy. Spin–orbit splitting, satellites, lifetimes and the angle of emission are left out. Spectra are broadened to 0.6 eV at half height.

A cross-section is for a whole electron, while D(E) counts only the part of each state that lies inside the atoms' spheres. So each cross-section is divided by the share of the free atom's orbital that lies inside the same sphere. That is rough where the share is small, as for a cation's empty outer shells.

Nothing bound by more than 34 eV is shown.

Ordering of polymorph F1: S4, P-3m1, 10 atoms, standing for orderings with 60% of the polymorph's weight at 300 K.

For reference, NaZn4As3, Na4Zn3Se5 and ZnSe are relaxed in the same way and put through the same calculation. They made up the lowest mixture of competing phases at 0 K in the learned potential of the structure search. DFT may favour another mixture, so a sample that split could hold other phases, with other spectra.

The cross-sections are calculated for free atoms in their ground configurations, in the Hartree–Fock–Slater model, without relativity. For each electron of a shell l they are σ = (4π²αω/3)[l R(l − 1)² + (l + 1) R(l + 1)²]/(2l + 1), with R the radial dipole integral to the continuum. Each orbital is given the cross-section of the element's outermost shell of that kind. Where the filled s or p shell beneath is in the valence too, states within 6 eV of that deep band's peak are given the deep shell's cross-section instead. A d or f part with no such shell in the valence is mostly the neighbours' tails, and gets no weight.

| Shell | Level in the free atom (eV) | Barns per electron at 1.5 keV | Barns per electron at 6 keV | Radius set for the sphere (Å) | Share inside it |
| --- | --- | --- | --- | --- | --- |
| Na 3s | -5.1 | 85.5 | 2.13 | 1.45 | 0.228 |
| Na 3p | -3.0 | 5.25 | 0.0344 | 1.45 | 0.0663 |
| Na 2p | -36.3 | 423 | 2.74 | 1.45 | 0.999 |
| Zn 4s | -8.4 | 408 | 22.3 | 1.22 | 0.432 |
| Zn 4p | -3.8 | 107 | 2.31 | 1.22 | 0.129 |
| Zn 3d | -17.1 | 1080 | 5.15 | 1.22 | 0.985 |
| As 4s | -17.4 | 904 | 52.7 | 1.19 | 0.734 |
| As 4p | -7.9 | 534 | 13.2 | 1.19 | 0.496 |
| Se 4s | -20.4 | 1070 | 63.6 | 1.2 | 0.805 |
| Se 4p | -9.6 | 695 | 18 | 1.2 | 0.602 |

### NaZn2AsSe, polymorph F1, ordering S4

In r²SCAN, on a 8×8×2 mesh, the highest filled level is at 3.0459 eV. The settings and the last cycles are below, and then, as a sample of VASP's projections, those of the highest filled band at the first k-point. The atoms are 2 Na, 4 Zn, 2 As, 2 Se, in that order.

```
ENCUT = 500
ISMEAR = 0
SIGMA = 0.03
METAGGA = R2SCAN
LORBIT = 1
RWIGS = 1.45 1.22 1.19 1.2

       N       E                     dE             d eps       ncg     rms          rms(c)
DAV:   9    -0.107782819371E+03    0.19841E-04   -0.77694E-06  1760   0.374E-02    0.243E-03
DAV:  10    -0.107782819128E+03    0.24355E-06   -0.33988E-06  1736   0.714E-02
   1 F= -.10778282E+03 E0= -.10778282E+03  d E =-.354860E-11

band    52 # energy    3.04591039 # occ.  2.00000000
ion      s     py     pz     px    dxy    dyz    dz2    dxz  x2-y2    tot
    1  0.000  0.001  0.000  0.002  0.000  0.000  0.000  0.000  0.000  0.003
    2  0.000  0.000  0.000  0.000  0.000  0.000  0.000  0.000  0.000  0.001
    3  0.000  0.000  0.000  0.001  0.000  0.001  0.000  0.003  0.000  0.007
    4  0.000  0.011  0.000  0.029  0.029  0.000  0.000  0.001  0.011  0.083
    5  0.000  0.011  0.000  0.029  0.029  0.000  0.000  0.001  0.011  0.083
    6  0.000  0.000  0.000  0.001  0.000  0.001  0.000  0.003  0.000  0.007
    7  0.000  0.053  0.000  0.137  0.001  0.000  0.000  0.000  0.000  0.192
    8  0.000  0.053  0.000  0.137  0.001  0.000  0.000  0.000  0.000  0.192
    9  0.000  0.004  0.000  0.009  0.000  0.000  0.000  0.000  0.000  0.013
   10  0.000  0.004  0.000  0.009  0.000  0.000  0.000  0.000  0.000  0.013
tot    0.000  0.137  0.000  0.357  0.062  0.003  0.000  0.009  0.024  0.592
```

In LAK, on a 8×8×2 mesh, the highest filled level is at 3.2542 eV. The settings and the last cycles are below, and then, as a sample of VASP's projections, those of the highest filled band at the first k-point. The atoms are 2 Na, 4 Zn, 2 As, 2 Se, in that order.

```
ENCUT = 500
ISMEAR = 0
SIGMA = 0.03
METAGGA = LAK
LORBIT = 1
RWIGS = 1.45 1.22 1.19 1.2

       N       E                     dE             d eps       ncg     rms          rms(c)
DAV:   9     0.106341865869E+03    0.22233E-04   -0.75075E-06  1760   0.431E-02    0.151E-03
DAV:  10     0.106341871207E+03    0.53379E-05   -0.40306E-06  1736   0.437E-02
   1 F= 0.10634187E+03 E0= 0.10634187E+03  d E =-.133105E-31

band    52 # energy    3.25423561 # occ.  2.00000000
ion      s     py     pz     px    dxy    dyz    dz2    dxz  x2-y2    tot
    1  0.000  0.000  0.000  0.002  0.000  0.000  0.000  0.000  0.000  0.003
    2  0.000  0.000  0.000  0.000  0.000  0.000  0.000  0.000  0.000  0.001
    3  0.000  0.000  0.000  0.001  0.000  0.001  0.000  0.004  0.000  0.007
    4  0.000  0.007  0.000  0.034  0.034  0.000  0.000  0.001  0.007  0.085
    5  0.000  0.007  0.000  0.034  0.034  0.000  0.000  0.001  0.007  0.085
    6  0.000  0.000  0.000  0.001  0.000  0.001  0.000  0.004  0.000  0.007
    7  0.000  0.033  0.000  0.153  0.001  0.000  0.000  0.000  0.000  0.188
    8  0.000  0.033  0.000  0.153  0.001  0.000  0.000  0.000  0.000  0.188
    9  0.000  0.002  0.000  0.010  0.000  0.000  0.000  0.000  0.000  0.013
   10  0.000  0.002  0.000  0.010  0.000  0.000  0.000  0.000  0.000  0.013
tot    0.000  0.087  0.000  0.399  0.072  0.002  0.000  0.011  0.016  0.587
```

The filled states of r²SCAN, per eV and atom, summed from VASP's projections with a Gaussian of standard deviation 0.15 eV, and the two spectra in barns per eV and atom, are below. Rows with next to no filled states are left out.

| Binding energy (eV) | Na s | Na p | Na d | Zn s | Zn p | Zn d | As s | As p | As d | Se s | Se p | At 1.5 keV | At 6 keV |
| --- | --- | --- | --- | --- | --- | --- | --- | --- | --- | --- | --- | --- | --- |
| -0.2 | 0.000 | 0.000 | 0.000 | 0.000 | 0.001 | 0.001 | 0.000 | 0.003 | 0.000 | 0.000 | 0.000 | 9.95 | 0.21 |
| 0.0 | 0.000 | 0.000 | 0.000 | 0.000 | 0.003 | 0.003 | 0.000 | 0.013 | 0.000 | 0.000 | 0.001 | 23.7 | 0.501 |
| 0.2 | 0.000 | 0.000 | 0.000 | 0.000 | 0.007 | 0.007 | 0.000 | 0.028 | 0.000 | 0.000 | 0.002 | 38.7 | 0.821 |
| 0.4 | 0.000 | 0.000 | 0.001 | 0.000 | 0.008 | 0.008 | 0.000 | 0.032 | 0.000 | 0.000 | 0.003 | 47.7 | 1.02 |
| 0.6 | 0.000 | 0.000 | 0.000 | 0.000 | 0.005 | 0.005 | 0.000 | 0.019 | 0.000 | 0.000 | 0.003 | 61.4 | 1.36 |
| 0.8 | 0.000 | 0.001 | 0.001 | 0.001 | 0.012 | 0.011 | 0.000 | 0.045 | 0.000 | 0.000 | 0.015 | 99.5 | 2.28 |
| 1.0 | 0.000 | 0.002 | 0.001 | 0.004 | 0.020 | 0.019 | 0.001 | 0.075 | 0.001 | 0.000 | 0.033 | 160 | 3.76 |
| 1.2 | 0.001 | 0.003 | 0.002 | 0.007 | 0.022 | 0.022 | 0.003 | 0.087 | 0.001 | 0.000 | 0.051 | 240 | 5.72 |
| 1.4 | 0.002 | 0.005 | 0.004 | 0.012 | 0.036 | 0.037 | 0.004 | 0.143 | 0.001 | 0.001 | 0.097 | 335 | 8.04 |
| 1.6 | 0.005 | 0.008 | 0.005 | 0.015 | 0.046 | 0.047 | 0.003 | 0.177 | 0.001 | 0.001 | 0.135 | 401 | 9.59 |
| 1.8 | 0.006 | 0.007 | 0.004 | 0.014 | 0.042 | 0.046 | 0.003 | 0.150 | 0.001 | 0.001 | 0.145 | 388 | 9.27 |
| 2.0 | 0.004 | 0.005 | 0.003 | 0.009 | 0.031 | 0.032 | 0.002 | 0.090 | 0.001 | 0.000 | 0.108 | 317 | 7.57 |
| 2.2 | 0.002 | 0.003 | 0.002 | 0.006 | 0.024 | 0.022 | 0.002 | 0.047 | 0.001 | 0.000 | 0.099 | 258 | 6.21 |
| 2.4 | 0.002 | 0.003 | 0.002 | 0.007 | 0.023 | 0.021 | 0.002 | 0.033 | 0.001 | 0.001 | 0.108 | 262 | 6.41 |
| 2.6 | 0.004 | 0.005 | 0.003 | 0.013 | 0.037 | 0.031 | 0.004 | 0.055 | 0.001 | 0.002 | 0.162 | 318 | 7.86 |
| 2.8 | 0.005 | 0.006 | 0.003 | 0.015 | 0.050 | 0.037 | 0.004 | 0.069 | 0.001 | 0.002 | 0.204 | 355 | 8.84 |
| 3.0 | 0.005 | 0.007 | 0.002 | 0.014 | 0.041 | 0.030 | 0.004 | 0.059 | 0.001 | 0.001 | 0.161 | 333 | 8.32 |
| 3.2 | 0.005 | 0.006 | 0.001 | 0.013 | 0.033 | 0.022 | 0.002 | 0.046 | 0.001 | 0.001 | 0.129 | 283 | 7.11 |
| 3.4 | 0.005 | 0.006 | 0.001 | 0.016 | 0.029 | 0.021 | 0.002 | 0.038 | 0.001 | 0.001 | 0.118 | 231 | 5.87 |
| 3.6 | 0.005 | 0.003 | 0.000 | 0.015 | 0.019 | 0.018 | 0.003 | 0.025 | 0.000 | 0.001 | 0.073 | 177 | 4.57 |
| 3.8 | 0.003 | 0.002 | 0.000 | 0.011 | 0.014 | 0.013 | 0.002 | 0.017 | 0.000 | 0.001 | 0.050 | 133 | 3.52 |
| 4.0 | 0.002 | 0.001 | 0.000 | 0.010 | 0.011 | 0.011 | 0.002 | 0.013 | 0.000 | 0.001 | 0.038 | 117 | 3.25 |
| 4.2 | 0.002 | 0.001 | 0.001 | 0.021 | 0.012 | 0.017 | 0.006 | 0.022 | 0.000 | 0.001 | 0.039 | 131 | 3.89 |
| 4.4 | 0.002 | 0.002 | 0.001 | 0.034 | 0.010 | 0.024 | 0.011 | 0.027 | 0.001 | 0.004 | 0.038 | 163 | 5.11 |
| 4.6 | 0.002 | 0.002 | 0.001 | 0.047 | 0.007 | 0.029 | 0.011 | 0.029 | 0.001 | 0.006 | 0.044 | 213 | 6.86 |
| 4.8 | 0.004 | 0.002 | 0.001 | 0.082 | 0.010 | 0.049 | 0.012 | 0.045 | 0.001 | 0.010 | 0.068 | 275 | 8.89 |
| 5.0 | 0.004 | 0.003 | 0.002 | 0.106 | 0.011 | 0.061 | 0.011 | 0.056 | 0.001 | 0.010 | 0.080 | 308 | 9.91 |
| 5.2 | 0.004 | 0.003 | 0.001 | 0.091 | 0.008 | 0.049 | 0.006 | 0.042 | 0.001 | 0.006 | 0.072 | 287 | 9.18 |
| 5.4 | 0.002 | 0.003 | 0.001 | 0.074 | 0.008 | 0.034 | 0.004 | 0.023 | 0.000 | 0.002 | 0.080 | 231 | 7.36 |
| 5.6 | 0.002 | 0.002 | 0.001 | 0.052 | 0.006 | 0.022 | 0.002 | 0.015 | 0.000 | 0.001 | 0.060 | 158 | 5.02 |
| 5.8 | 0.001 | 0.001 | 0.000 | 0.019 | 0.002 | 0.008 | 0.001 | 0.006 | 0.000 | 0.000 | 0.021 | 82.1 | 2.61 |
| 6.0 | 0.000 | 0.000 | 0.000 | 0.003 | 0.000 | 0.001 | 0.000 | 0.001 | 0.000 | 0.000 | 0.003 | 30.3 | 0.943 |
| 6.4 | 0.000 | 0.000 | 0.000 | 0.000 | 0.000 | 0.003 | 0.000 | 0.000 | 0.000 | 0.000 | 0.000 | 70.8 | 0.503 |
| 6.6 | 0.000 | 0.000 | 0.000 | 0.001 | 0.000 | 0.070 | 0.002 | 0.000 | 0.000 | 0.000 | 0.000 | 340 | 2.13 |
| 6.8 | 0.000 | 0.000 | 0.000 | 0.004 | 0.002 | 0.529 | 0.012 | 0.001 | 0.001 | 0.001 | 0.002 | 1140 | 6.58 |
| 7.0 | 0.001 | 0.001 | 0.000 | 0.009 | 0.003 | 2.002 | 0.015 | 0.005 | 0.002 | 0.004 | 0.006 | 2690 | 14.7 |
| 7.2 | 0.001 | 0.001 | 0.000 | 0.011 | 0.004 | 4.664 | 0.007 | 0.022 | 0.004 | 0.007 | 0.013 | 4500 | 24.1 |
| 7.4 | 0.002 | 0.001 | 0.000 | 0.019 | 0.005 | 6.141 | 0.005 | 0.049 | 0.005 | 0.006 | 0.034 | 5180 | 27.7 |
| 7.6 | 0.001 | 0.001 | 0.000 | 0.018 | 0.004 | 4.035 | 0.003 | 0.040 | 0.003 | 0.002 | 0.041 | 3970 | 21.5 |
| 7.8 | 0.000 | 0.000 | 0.000 | 0.005 | 0.001 | 0.917 | 0.001 | 0.010 | 0.001 | 0.000 | 0.013 | 1940 | 10.6 |
| 8.0 | 0.000 | 0.000 | 0.000 | 0.000 | 0.000 | 0.052 | 0.000 | 0.001 | 0.000 | 0.000 | 0.001 | 578 | 3.19 |
| 8.2 | 0.000 | 0.000 | 0.000 | 0.000 | 0.000 | 0.001 | 0.000 | 0.000 | 0.000 | 0.000 | 0.000 | 102 | 0.566 |
| 10.8 | 0.000 | 0.000 | 0.000 | 0.000 | 0.000 | 0.001 | 0.007 | 0.000 | 0.000 | 0.000 | 0.000 | 60.5 | 3.07 |
| 11.0 | 0.000 | 0.000 | 0.000 | 0.004 | 0.005 | 0.014 | 0.086 | 0.001 | 0.000 | 0.000 | 0.000 | 172 | 8.72 |
| 11.2 | 0.000 | 0.001 | 0.001 | 0.013 | 0.016 | 0.040 | 0.259 | 0.002 | 0.000 | 0.001 | 0.000 | 292 | 14.9 |
| 11.4 | 0.001 | 0.001 | 0.001 | 0.017 | 0.014 | 0.036 | 0.252 | 0.002 | 0.000 | 0.002 | 0.000 | 323 | 16.6 |
| 11.6 | 0.001 | 0.001 | 0.000 | 0.017 | 0.007 | 0.020 | 0.162 | 0.001 | 0.000 | 0.003 | 0.000 | 263 | 13.7 |
| 11.8 | 0.001 | 0.001 | 0.000 | 0.016 | 0.004 | 0.012 | 0.116 | 0.001 | 0.000 | 0.003 | 0.000 | 182 | 9.6 |
| 12.0 | 0.001 | 0.000 | 0.000 | 0.011 | 0.002 | 0.006 | 0.068 | 0.000 | 0.000 | 0.002 | 0.000 | 110 | 5.85 |
| 12.2 | 0.000 | 0.000 | 0.000 | 0.004 | 0.000 | 0.002 | 0.021 | 0.000 | 0.000 | 0.001 | 0.000 | 51.6 | 2.77 |
| 12.4 | 0.000 | 0.000 | 0.000 | 0.000 | 0.000 | 0.000 | 0.002 | 0.000 | 0.000 | 0.000 | 0.000 | 16.9 | 0.911 |
| 13.0 | 0.000 | 0.000 | 0.000 | 0.000 | 0.000 | 0.000 | 0.000 | 0.000 | 0.000 | 0.004 | 0.000 | 65.7 | 3.8 |
| 13.2 | 0.000 | 0.000 | 0.000 | 0.001 | 0.001 | 0.003 | 0.000 | 0.000 | 0.000 | 0.089 | 0.000 | 210 | 12.1 |
| 13.4 | 0.000 | 0.001 | 0.001 | 0.004 | 0.006 | 0.010 | 0.001 | 0.000 | 0.000 | 0.371 | 0.000 | 392 | 22.7 |
| 13.6 | 0.001 | 0.002 | 0.001 | 0.008 | 0.006 | 0.009 | 0.001 | 0.000 | 0.000 | 0.422 | 0.001 | 452 | 26.2 |
| 13.8 | 0.001 | 0.001 | 0.000 | 0.009 | 0.003 | 0.004 | 0.002 | 0.000 | 0.000 | 0.246 | 0.000 | 346 | 20.1 |
| 14.0 | 0.001 | 0.000 | 0.000 | 0.006 | 0.001 | 0.001 | 0.001 | 0.000 | 0.000 | 0.109 | 0.000 | 188 | 11 |
| 14.2 | 0.000 | 0.000 | 0.000 | 0.001 | 0.000 | 0.000 | 0.000 | 0.000 | 0.000 | 0.023 | 0.000 | 74 | 4.33 |
| 14.4 | 0.000 | 0.000 | 0.000 | 0.000 | 0.000 | 0.000 | 0.000 | 0.000 | 0.000 | 0.002 | 0.000 | 19.8 | 1.16 |
| 24.6 | 0.000 | 0.031 | 0.000 | 0.000 | 0.000 | 0.000 | 0.000 | 0.000 | 0.000 | 0.000 | 0.000 | 127 | 0.824 |
| 24.8 | 0.000 | 0.585 | 0.000 | 0.000 | 0.000 | 0.000 | 0.000 | 0.000 | 0.000 | 0.000 | 0.000 | 392 | 2.54 |
| 25.0 | 0.000 | 2.268 | 0.000 | 0.000 | 0.000 | 0.000 | 0.000 | 0.000 | 0.000 | 0.000 | 0.000 | 690 | 4.47 |
| 25.2 | 0.000 | 2.350 | 0.000 | 0.000 | 0.000 | 0.000 | 0.000 | 0.000 | 0.000 | 0.000 | 0.000 | 701 | 4.54 |
| 25.4 | 0.000 | 0.659 | 0.000 | 0.000 | 0.000 | 0.000 | 0.000 | 0.000 | 0.000 | 0.000 | 0.000 | 411 | 2.66 |
| 25.6 | 0.000 | 0.039 | 0.000 | 0.000 | 0.000 | 0.000 | 0.000 | 0.000 | 0.000 | 0.000 | 0.000 | 138 | 0.894 |

The peaks at 1.5 keV are below. A peak's place in LAK is the energy that has the same share of the electrons above it.

| Phase | Binding energy (eV) | In LAK (eV) | Height (b/eV per atom) | Made of |
| --- | --- | --- | --- | --- |
| S4 | 1.7 ± <0.1 | 1.7 | 405 | As p 39%, Se p 36%, Zn d 11% |
| S4 | 2.8 ± <0.1 | 2.8 | 355 | Se p 56%, As p 18% |
| S4 | 5.0 ± 0.1 | 4.9 | 308 | Zn s 28%, Se p 27%, Zn d 18%, As p 16% |
| S4 | 7.4 ± <0.1 | 7.4 | 5180 | Zn d 98% |
| S4 | 11.4 ± 0.1 | 11.3 | 323 | As s 81%, Zn d 10% |
| S4 | 13.6 ± <0.1 | 13.6 | 452 | Se s 96% |
| S4 | 25.1 ± 0.3 | 25.4 | 745 | Na p 100% |

### NaZn4As3, a competing phase

In r²SCAN, on a 8×8×3 mesh, the highest filled level is at 3.4459 eV. The settings and the last cycles are below, and then, as a sample of VASP's projections, those of the highest filled band at the first k-point. The atoms are 1 Na, 4 Zn, 3 As, in that order.

```
ENCUT = 500
ISMEAR = 0
SIGMA = 0.03
METAGGA = R2SCAN
LORBIT = 1
RWIGS = 1.45 1.22 1.19

       N       E                     dE             d eps       ncg     rms          rms(c)
DAV:   9    -0.862069099197E+02    0.84487E-05   -0.68258E-05  7760   0.172E-01    0.482E-03
DAV:  10    -0.862069038660E+02    0.60537E-05   -0.22076E-06  4272   0.760E-02
   1 F= -.86206904E+02 E0= -.86206904E+02  d E =-.462581E-14

band    50 # energy    3.44591304 # occ.  2.00000000
ion      s     py     pz     px    dxy    dyz    dz2    dxz  x2-y2    tot
    1  0.000  0.003  0.000  0.001  0.000  0.000  0.000  0.000  0.000  0.003
    2  0.000  0.020  0.000  0.005  0.006  0.003  0.000  0.001  0.022  0.057
    3  0.000  0.020  0.000  0.005  0.006  0.003  0.000  0.001  0.022  0.057
    4  0.000  0.001  0.000  0.000  0.001  0.008  0.000  0.002  0.005  0.017
    5  0.000  0.001  0.000  0.000  0.001  0.008  0.000  0.002  0.005  0.017
    6  0.000  0.129  0.000  0.035  0.000  0.000  0.000  0.000  0.000  0.165
    7  0.000  0.129  0.000  0.035  0.000  0.000  0.000  0.000  0.000  0.165
    8  0.000  0.079  0.000  0.022  0.000  0.000  0.000  0.000  0.000  0.101
tot    0.000  0.382  0.000  0.104  0.015  0.021  0.000  0.006  0.056  0.585
```

In LAK, on a 8×8×3 mesh, the highest filled level is at 3.6824 eV. The settings and the last cycles are below, and then, as a sample of VASP's projections, those of the highest filled band at the first k-point. The atoms are 1 Na, 4 Zn, 3 As, in that order.

```
ENCUT = 500
ISMEAR = 0
SIGMA = 0.03
METAGGA = LAK
LORBIT = 1
RWIGS = 1.45 1.22 1.19

       N       E                     dE             d eps       ncg     rms          rms(c)
DAV:  11     0.943730213572E+02    0.82286E-05   -0.50320E-06  4000   0.868E-02    0.850E-04
DAV:  12     0.943730258284E+02    0.44711E-05   -0.42431E-06  3826   0.257E-02
   1 F= 0.94373026E+02 E0= 0.94373026E+02  d E =-.131838E-17

band    50 # energy    3.68235626 # occ.  2.00000000
ion      s     py     pz     px    dxy    dyz    dz2    dxz  x2-y2    tot
    1  0.000  0.001  0.000  0.002  0.000  0.000  0.000  0.000  0.000  0.003
    2  0.000  0.007  0.000  0.019  0.021  0.001  0.000  0.003  0.008  0.059
    3  0.000  0.007  0.000  0.019  0.021  0.001  0.000  0.003  0.008  0.059
    4  0.000  0.000  0.000  0.001  0.005  0.003  0.000  0.007  0.002  0.018
    5  0.000  0.000  0.000  0.001  0.005  0.003  0.000  0.007  0.002  0.018
    6  0.000  0.045  0.000  0.116  0.001  0.000  0.000  0.000  0.000  0.162
    7  0.000  0.045  0.000  0.116  0.001  0.000  0.000  0.000  0.000  0.162
    8  0.000  0.027  0.000  0.071  0.000  0.000  0.000  0.000  0.000  0.098
tot    0.000  0.133  0.000  0.345  0.052  0.008  0.000  0.020  0.020  0.579
```

The filled states of r²SCAN, per eV and atom, summed from VASP's projections with a Gaussian of standard deviation 0.15 eV, and the two spectra in barns per eV and atom, are below. Rows with next to no filled states are left out.

| Binding energy (eV) | Na p | Zn s | Zn p | Zn d | As s | As p | As d | At 1.5 keV | At 6 keV |
| --- | --- | --- | --- | --- | --- | --- | --- | --- | --- |
| -0.2 | 0.000 | 0.000 | 0.000 | 0.001 | 0.000 | 0.002 | 0.000 | 8.8 | 0.186 |
| 0.0 | 0.000 | 0.000 | 0.002 | 0.003 | 0.000 | 0.013 | 0.000 | 23.8 | 0.506 |
| 0.2 | 0.000 | 0.000 | 0.005 | 0.007 | 0.000 | 0.033 | 0.000 | 46.5 | 0.997 |
| 0.4 | 0.000 | 0.000 | 0.007 | 0.010 | 0.000 | 0.049 | 0.000 | 74.6 | 1.61 |
| 0.6 | 0.001 | 0.001 | 0.012 | 0.014 | 0.000 | 0.069 | 0.000 | 111 | 2.44 |
| 0.8 | 0.001 | 0.004 | 0.018 | 0.022 | 0.000 | 0.107 | 0.001 | 157 | 3.47 |
| 1.0 | 0.002 | 0.005 | 0.023 | 0.029 | 0.001 | 0.139 | 0.001 | 201 | 4.5 |
| 1.2 | 0.003 | 0.006 | 0.033 | 0.033 | 0.003 | 0.158 | 0.001 | 235 | 5.3 |
| 1.4 | 0.003 | 0.008 | 0.038 | 0.035 | 0.004 | 0.168 | 0.001 | 250 | 5.71 |
| 1.6 | 0.003 | 0.007 | 0.039 | 0.032 | 0.004 | 0.155 | 0.001 | 250 | 5.76 |
| 1.8 | 0.003 | 0.009 | 0.043 | 0.031 | 0.004 | 0.151 | 0.002 | 245 | 5.68 |
| 2.0 | 0.004 | 0.008 | 0.046 | 0.029 | 0.003 | 0.149 | 0.002 | 237 | 5.53 |
| 2.2 | 0.003 | 0.009 | 0.045 | 0.025 | 0.003 | 0.134 | 0.002 | 224 | 5.34 |
| 2.4 | 0.003 | 0.014 | 0.039 | 0.022 | 0.005 | 0.114 | 0.002 | 220 | 5.4 |
| 2.6 | 0.004 | 0.018 | 0.044 | 0.026 | 0.007 | 0.131 | 0.002 | 231 | 5.82 |
| 2.8 | 0.004 | 0.021 | 0.050 | 0.027 | 0.007 | 0.143 | 0.002 | 243 | 6.26 |
| 3.0 | 0.003 | 0.029 | 0.047 | 0.027 | 0.009 | 0.131 | 0.002 | 239 | 6.36 |
| 3.2 | 0.003 | 0.032 | 0.038 | 0.024 | 0.011 | 0.110 | 0.002 | 218 | 6.03 |
| 3.4 | 0.003 | 0.030 | 0.032 | 0.021 | 0.012 | 0.094 | 0.002 | 186 | 5.32 |
| 3.6 | 0.002 | 0.023 | 0.018 | 0.015 | 0.009 | 0.058 | 0.001 | 156 | 4.67 |
| 3.8 | 0.001 | 0.034 | 0.013 | 0.020 | 0.011 | 0.051 | 0.001 | 153 | 4.77 |
| 4.0 | 0.002 | 0.055 | 0.016 | 0.033 | 0.017 | 0.072 | 0.001 | 160 | 5.09 |
| 4.2 | 0.001 | 0.040 | 0.011 | 0.025 | 0.012 | 0.051 | 0.001 | 143 | 4.58 |
| 4.4 | 0.001 | 0.025 | 0.006 | 0.017 | 0.007 | 0.029 | 0.001 | 125 | 3.99 |
| 4.6 | 0.001 | 0.039 | 0.008 | 0.026 | 0.010 | 0.041 | 0.001 | 142 | 4.51 |
| 4.8 | 0.001 | 0.054 | 0.009 | 0.036 | 0.014 | 0.054 | 0.001 | 194 | 6.15 |
| 5.0 | 0.002 | 0.088 | 0.016 | 0.062 | 0.022 | 0.089 | 0.001 | 252 | 7.92 |
| 5.2 | 0.002 | 0.095 | 0.017 | 0.073 | 0.021 | 0.095 | 0.001 | 270 | 8.35 |
| 5.4 | 0.001 | 0.077 | 0.012 | 0.061 | 0.014 | 0.073 | 0.001 | 229 | 6.98 |
| 5.6 | 0.001 | 0.043 | 0.007 | 0.036 | 0.007 | 0.041 | 0.001 | 165 | 4.94 |
| 5.8 | 0.000 | 0.031 | 0.007 | 0.028 | 0.005 | 0.032 | 0.000 | 120 | 3.49 |
| 6.0 | 0.000 | 0.028 | 0.007 | 0.027 | 0.004 | 0.029 | 0.000 | 94.1 | 2.67 |
| 6.2 | 0.000 | 0.022 | 0.005 | 0.023 | 0.002 | 0.022 | 0.000 | 70.2 | 1.94 |
| 6.4 | 0.000 | 0.010 | 0.002 | 0.010 | 0.001 | 0.009 | 0.000 | 53.2 | 1.19 |
| 6.6 | 0.000 | 0.003 | 0.001 | 0.006 | 0.000 | 0.002 | 0.000 | 114 | 1.1 |
| 6.8 | 0.000 | 0.001 | 0.001 | 0.102 | 0.004 | 0.001 | 0.000 | 460 | 2.95 |
| 7.0 | 0.000 | 0.004 | 0.003 | 0.754 | 0.019 | 0.003 | 0.001 | 1420 | 8.2 |
| 7.2 | 0.001 | 0.009 | 0.005 | 2.619 | 0.023 | 0.012 | 0.002 | 3010 | 16.5 |
| 7.4 | 0.001 | 0.014 | 0.006 | 4.948 | 0.013 | 0.038 | 0.005 | 4480 | 23.9 |
| 7.6 | 0.001 | 0.016 | 0.006 | 4.744 | 0.012 | 0.047 | 0.005 | 5040 | 26.7 |
| 7.8 | 0.001 | 0.017 | 0.006 | 4.701 | 0.013 | 0.044 | 0.005 | 4690 | 25 |
| 8.0 | 0.000 | 0.025 | 0.005 | 3.569 | 0.006 | 0.050 | 0.003 | 3540 | 19.2 |
| 8.2 | 0.000 | 0.017 | 0.003 | 1.382 | 0.002 | 0.032 | 0.001 | 1960 | 10.9 |
| 8.4 | 0.000 | 0.003 | 0.000 | 0.184 | 0.000 | 0.005 | 0.000 | 725 | 4.15 |
| 8.6 | 0.000 | 0.000 | 0.000 | 0.006 | 0.000 | 0.000 | 0.000 | 168 | 0.989 |
| 11.0 | 0.000 | 0.001 | 0.001 | 0.003 | 0.017 | 0.000 | 0.000 | 110 | 5.56 |
| 11.2 | 0.001 | 0.006 | 0.010 | 0.029 | 0.171 | 0.001 | 0.000 | 283 | 14.3 |
| 11.4 | 0.002 | 0.017 | 0.023 | 0.064 | 0.398 | 0.003 | 0.000 | 445 | 22.6 |
| 11.6 | 0.002 | 0.020 | 0.018 | 0.048 | 0.340 | 0.003 | 0.000 | 480 | 24.6 |
| 11.8 | 0.001 | 0.022 | 0.013 | 0.034 | 0.283 | 0.002 | 0.000 | 419 | 21.8 |
| 12.0 | 0.001 | 0.022 | 0.010 | 0.024 | 0.234 | 0.001 | 0.000 | 329 | 17.3 |
| 12.2 | 0.000 | 0.019 | 0.005 | 0.012 | 0.146 | 0.001 | 0.000 | 230 | 12.3 |
| 12.4 | 0.000 | 0.013 | 0.003 | 0.005 | 0.083 | 0.001 | 0.000 | 149 | 8.12 |
| 12.6 | 0.000 | 0.012 | 0.001 | 0.002 | 0.062 | 0.000 | 0.000 | 100 | 5.56 |
| 12.8 | 0.000 | 0.011 | 0.001 | 0.001 | 0.050 | 0.000 | 0.000 | 70.9 | 3.98 |
| 13.0 | 0.000 | 0.007 | 0.000 | 0.000 | 0.030 | 0.000 | 0.000 | 43.9 | 2.49 |
| 13.2 | 0.000 | 0.002 | 0.000 | 0.000 | 0.007 | 0.000 | 0.000 | 19.8 | 1.13 |
| 24.6 | 0.001 | 0.000 | 0.000 | 0.000 | 0.000 | 0.000 | 0.000 | 40 | 0.259 |
| 24.8 | 0.093 | 0.000 | 0.000 | 0.000 | 0.000 | 0.000 | 0.000 | 171 | 1.1 |
| 25.0 | 1.030 | 0.000 | 0.000 | 0.000 | 0.000 | 0.000 | 0.000 | 393 | 2.54 |
| 25.2 | 1.935 | 0.000 | 0.000 | 0.000 | 0.000 | 0.000 | 0.000 | 489 | 3.16 |
| 25.4 | 0.615 | 0.000 | 0.000 | 0.000 | 0.000 | 0.000 | 0.000 | 329 | 2.13 |
| 25.6 | 0.033 | 0.000 | 0.000 | 0.000 | 0.000 | 0.000 | 0.000 | 119 | 0.772 |

The peaks at 1.5 keV are below. A peak's place in LAK is the energy that has the same share of the electrons above it.

| Phase | Binding energy (eV) | In LAK (eV) | Height (b/eV per atom) | Made of |
| --- | --- | --- | --- | --- |
| NaZn4As3 | 1.5 ± <0.1 | 1.5 | 251 | As p 68%, Zn d 14%, Zn p 13% |
| NaZn4As3 | 2.9 ± <0.1 | 2.9 | 243 | As p 58%, Zn p 16%, Zn d 12% |
| NaZn4As3 | 5.2 ± <0.1 | 5.2 | 270 | As p 33%, Zn s 29%, Zn d 25% |
| NaZn4As3 | 7.6 ± <0.1 | 7.6 | 5040 | Zn d 98% |
| NaZn4As3 | 11.6 ± 0.1 | 11.5 | 480 | As s 82%, Zn d 10% |
| NaZn4As3 | 25.2 ± 0.3 | 25.5 | 489 | Na p 100% |

### Na4Zn3Se5, a competing phase

In r²SCAN, on a 7×2×2 mesh, the highest filled level is at 1.7117 eV. The settings and the last cycles are below, and then, as a sample of VASP's projections, those of the highest filled band at the first k-point. The atoms are 16 Na, 12 Zn, 20 Se, in that order.

```
ENCUT = 500
ISMEAR = 0
SIGMA = 0.03
METAGGA = R2SCAN
LORBIT = 1
RWIGS = 1.45 1.22 1.2

       N       E                     dE             d eps       ncg     rms          rms(c)
DAV:   8    -0.501809912305E+03    0.24188E-03   -0.83896E-04  9405   0.538E-01    0.107E-02
DAV:   9    -0.501809949518E+03   -0.37213E-04   -0.40552E-04  7095   0.119E-01
   1 F= -.50180995E+03 E0= -.50180995E+03  d E =-.201110E-11

band   188 # energy    1.71169952 # occ.  2.00000000
ion      s     py     pz     px    dxy    dyz    dz2    dxz  x2-y2    tot
    1  0.000  0.002  0.000  0.000  0.002  0.000  0.000  0.000  0.000  0.004
    2  0.000  0.002  0.000  0.000  0.002  0.000  0.000  0.000  0.000  0.004
    3  0.000  0.002  0.000  0.000  0.002  0.000  0.000  0.000  0.000  0.004
    4  0.000  0.002  0.000  0.000  0.002  0.000  0.000  0.000  0.000  0.004
    5  0.000  0.000  0.000  0.000  0.000  0.000  0.000  0.000  0.000  0.000
    6  0.000  0.000  0.000  0.000  0.000  0.000  0.000  0.000  0.000  0.000
    7  0.000  0.000  0.000  0.000  0.000  0.000  0.000  0.000  0.000  0.000
    8  0.000  0.000  0.000  0.000  0.000  0.000  0.000  0.000  0.000  0.000
    9  0.000  0.000  0.000  0.000  0.000  0.000  0.000  0.000  0.000  0.000
   10  0.000  0.000  0.000  0.000  0.000  0.000  0.000  0.000  0.000  0.000
   11  0.000  0.000  0.000  0.000  0.000  0.000  0.000  0.000  0.000  0.000
   12  0.000  0.000  0.000  0.000  0.000  0.000  0.000  0.000  0.000  0.000
   13  0.000  0.002  0.000  0.000  0.000  0.001  0.000  0.000  0.000  0.003
   14  0.000  0.002  0.000  0.000  0.000  0.001  0.000  0.000  0.000  0.003
   15  0.000  0.002  0.000  0.000  0.000  0.001  0.000  0.000  0.000  0.003
   16  0.000  0.002  0.000  0.000  0.000  0.001  0.000  0.000  0.000  0.003
   17  0.000  0.000  0.000  0.000  0.000  0.002  0.000  0.000  0.000  0.003
   18  0.000  0.000  0.000  0.000  0.000  0.002  0.000  0.000  0.000  0.003
   19  0.000  0.000  0.000  0.000  0.000  0.002  0.000  0.000  0.000  0.003
   20  0.000  0.000  0.000  0.000  0.000  0.002  0.000  0.000  0.000  0.003
   21  0.000  0.000  0.000  0.000  0.003  0.002  0.000  0.000  0.000  0.005
   22  0.000  0.000  0.000  0.000  0.003  0.002  0.000  0.000  0.000  0.005
   23  0.000  0.000  0.000  0.000  0.003  0.002  0.000  0.000  0.000  0.005
   24  0.000  0.000  0.000  0.000  0.003  0.002  0.000  0.000  0.000  0.005
   25  0.000  0.000  0.000  0.000  0.000  0.005  0.000  0.000  0.000  0.005
   26  0.000  0.000  0.000  0.000  0.000  0.005  0.000  0.000  0.000  0.005
   27  0.000  0.000  0.000  0.000  0.000  0.005  0.000  0.000  0.000  0.005
   28  0.000  0.000  0.000  0.000  0.000  0.005  0.000  0.000  0.000  0.005
   29  0.000  0.017  0.000  0.000  0.000  0.000  0.000  0.000  0.000  0.017
   30  0.000  0.017  0.000  0.000  0.000  0.000  0.000  0.000  0.000  0.017
   31  0.000  0.017  0.000  0.000  0.000  0.000  0.000  0.000  0.000  0.017
   32  0.000  0.017  0.000  0.000  0.000  0.000  0.000  0.000  0.000  0.017
   33  0.000  0.090  0.000  0.000  0.000  0.000  0.000  0.000  0.000  0.090
   34  0.000  0.090  0.000  0.000  0.000  0.000  0.000  0.000  0.000  0.090
   35  0.000  0.090  0.000  0.000  0.000  0.000  0.000  0.000  0.000  0.090
   36  0.000  0.090  0.000  0.000  0.000  0.000  0.000  0.000  0.000  0.090
   37  0.000  0.012  0.000  0.000  0.000  0.000  0.000  0.000  0.000  0.012
   38  0.000  0.012  0.000  0.000  0.000  0.000  0.000  0.000  0.000  0.012
   39  0.000  0.012  0.000  0.000  0.000  0.000  0.000  0.000  0.000  0.012
   40  0.000  0.012  0.000  0.000  0.000  0.000  0.000  0.000  0.000  0.012
   41  0.000  0.001  0.000  0.000  0.000  0.000  0.000  0.000  0.000  0.001
   42  0.000  0.001  0.000  0.000  0.000  0.000  0.000  0.000  0.000  0.001
   43  0.000  0.001  0.000  0.000  0.000  0.000  0.000  0.000  0.000  0.001
   44  0.000  0.001  0.000  0.000  0.000  0.000  0.000  0.000  0.000  0.001
   45  0.000  0.012  0.000  0.000  0.000  0.000  0.000  0.000  0.000  0.012
   46  0.000  0.012  0.000  0.000  0.000  0.000  0.000  0.000  0.000  0.012
   47  0.000  0.012  0.000  0.000  0.000  0.000  0.000  0.000  0.000  0.012
   48  0.000  0.012  0.000  0.000  0.000  0.000  0.000  0.000  0.000  0.012
tot    0.000  0.541  0.000  0.000  0.023  0.040  0.000  0.000  0.000  0.604
```

In LAK, on a 7×2×2 mesh, the highest filled level is at 1.8150 eV. The settings and the last cycles are below, and then, as a sample of VASP's projections, those of the highest filled band at the first k-point. The atoms are 16 Na, 12 Zn, 20 Se, in that order.

```
ENCUT = 500
ISMEAR = 0
SIGMA = 0.03
METAGGA = LAK
LORBIT = 1
RWIGS = 1.45 1.22 1.2

       N       E                     dE             d eps       ncg     rms          rms(c)
DAV:   9     0.411748185567E+03    0.17446E-03   -0.46188E-04  8025   0.172E-01    0.924E-03
DAV:  10     0.411748206828E+03    0.21262E-04   -0.45711E-05  5835   0.668E-02
   1 F= 0.41174821E+03 E0= 0.41174821E+03  d E =-.104523E-12

band   188 # energy    1.81499873 # occ.  2.00000000
ion      s     py     pz     px    dxy    dyz    dz2    dxz  x2-y2    tot
    1  0.000  0.002  0.000  0.000  0.001  0.000  0.000  0.000  0.000  0.003
    2  0.000  0.002  0.000  0.000  0.001  0.000  0.000  0.000  0.000  0.003
    3  0.000  0.002  0.000  0.000  0.001  0.000  0.000  0.000  0.000  0.003
    4  0.000  0.002  0.000  0.000  0.001  0.000  0.000  0.000  0.000  0.003
    5  0.000  0.000  0.000  0.000  0.000  0.000  0.000  0.000  0.000  0.000
    6  0.000  0.000  0.000  0.000  0.000  0.000  0.000  0.000  0.000  0.000
    7  0.000  0.000  0.000  0.000  0.000  0.000  0.000  0.000  0.000  0.000
    8  0.000  0.000  0.000  0.000  0.000  0.000  0.000  0.000  0.000  0.000
    9  0.000  0.000  0.000  0.000  0.000  0.000  0.000  0.000  0.000  0.000
   10  0.000  0.000  0.000  0.000  0.000  0.000  0.000  0.000  0.000  0.000
   11  0.000  0.000  0.000  0.000  0.000  0.000  0.000  0.000  0.000  0.000
   12  0.000  0.000  0.000  0.000  0.000  0.000  0.000  0.000  0.000  0.000
   13  0.000  0.002  0.000  0.000  0.000  0.001  0.000  0.000  0.000  0.003
   14  0.000  0.002  0.000  0.000  0.000  0.001  0.000  0.000  0.000  0.003
   15  0.000  0.002  0.000  0.000  0.000  0.001  0.000  0.000  0.000  0.003
   16  0.000  0.002  0.000  0.000  0.000  0.001  0.000  0.000  0.000  0.003
   17  0.000  0.001  0.000  0.000  0.001  0.003  0.000  0.000  0.000  0.004
   18  0.000  0.001  0.000  0.000  0.001  0.003  0.000  0.000  0.000  0.004
   19  0.000  0.001  0.000  0.000  0.001  0.003  0.000  0.000  0.000  0.004
   20  0.000  0.001  0.000  0.000  0.001  0.003  0.000  0.000  0.000  0.004
   21  0.000  0.000  0.000  0.000  0.003  0.003  0.000  0.000  0.000  0.006
   22  0.000  0.000  0.000  0.000  0.003  0.003  0.000  0.000  0.000  0.006
   23  0.000  0.000  0.000  0.000  0.003  0.003  0.000  0.000  0.000  0.006
   24  0.000  0.000  0.000  0.000  0.003  0.003  0.000  0.000  0.000  0.006
   25  0.000  0.000  0.000  0.000  0.000  0.005  0.000  0.000  0.000  0.005
   26  0.000  0.000  0.000  0.000  0.000  0.005  0.000  0.000  0.000  0.005
   27  0.000  0.000  0.000  0.000  0.000  0.005  0.000  0.000  0.000  0.005
   28  0.000  0.000  0.000  0.000  0.000  0.005  0.000  0.000  0.000  0.005
   29  0.000  0.019  0.000  0.000  0.000  0.000  0.000  0.000  0.000  0.019
   30  0.000  0.019  0.000  0.000  0.000  0.000  0.000  0.000  0.000  0.019
   31  0.000  0.019  0.000  0.000  0.000  0.000  0.000  0.000  0.000  0.019
   32  0.000  0.019  0.000  0.000  0.000  0.000  0.000  0.000  0.000  0.019
   33  0.000  0.079  0.000  0.000  0.000  0.000  0.000  0.000  0.000  0.079
   34  0.000  0.079  0.000  0.000  0.000  0.000  0.000  0.000  0.000  0.079
   35  0.000  0.079  0.000  0.000  0.000  0.000  0.000  0.000  0.000  0.079
   36  0.000  0.079  0.000  0.000  0.000  0.000  0.000  0.000  0.000  0.079
   37  0.000  0.015  0.000  0.000  0.000  0.000  0.000  0.000  0.000  0.015
   38  0.000  0.015  0.000  0.000  0.000  0.000  0.000  0.000  0.000  0.015
   39  0.000  0.015  0.000  0.000  0.000  0.000  0.000  0.000  0.000  0.015
   40  0.000  0.015  0.000  0.000  0.000  0.000  0.000  0.000  0.000  0.015
   41  0.000  0.003  0.000  0.000  0.000  0.000  0.000  0.000  0.000  0.003
   42  0.000  0.003  0.000  0.000  0.000  0.000  0.000  0.000  0.000  0.003
   43  0.000  0.003  0.000  0.000  0.000  0.000  0.000  0.000  0.000  0.003
   44  0.000  0.003  0.000  0.000  0.000  0.000  0.000  0.000  0.000  0.003
   45  0.000  0.014  0.000  0.000  0.000  0.000  0.000  0.000  0.000  0.014
   46  0.000  0.014  0.000  0.000  0.000  0.000  0.000  0.000  0.000  0.014
   47  0.000  0.014  0.000  0.000  0.000  0.000  0.000  0.000  0.000  0.014
   48  0.000  0.014  0.000  0.000  0.000  0.000  0.000  0.000  0.000  0.014
tot    0.000  0.537  0.000  0.000  0.021  0.046  0.000  0.000  0.000  0.604
```

The filled states of r²SCAN, per eV and atom, summed from VASP's projections with a Gaussian of standard deviation 0.15 eV, and the two spectra in barns per eV and atom, are below. Rows with next to no filled states are left out.

| Binding energy (eV) | Na s | Na p | Na d | Zn s | Zn p | Zn d | Se s | Se p | At 1.5 keV | At 6 keV |
| --- | --- | --- | --- | --- | --- | --- | --- | --- | --- | --- |
| -0.4 | 0.000 | 0.000 | 0.000 | 0.000 | 0.000 | 0.000 | 0.000 | 0.001 | 11.7 | 0.283 |
| -0.2 | 0.000 | 0.000 | 0.000 | 0.000 | 0.000 | 0.001 | 0.000 | 0.013 | 46.7 | 1.13 |
| 0.0 | 0.000 | 0.002 | 0.002 | 0.000 | 0.001 | 0.007 | 0.000 | 0.080 | 121 | 2.95 |
| 0.2 | 0.001 | 0.005 | 0.004 | 0.000 | 0.004 | 0.016 | 0.000 | 0.178 | 227 | 5.5 |
| 0.4 | 0.002 | 0.008 | 0.007 | 0.000 | 0.009 | 0.024 | 0.001 | 0.266 | 340 | 8.26 |
| 0.6 | 0.003 | 0.010 | 0.008 | 0.001 | 0.016 | 0.031 | 0.001 | 0.343 | 447 | 10.9 |
| 0.8 | 0.006 | 0.013 | 0.009 | 0.002 | 0.024 | 0.038 | 0.002 | 0.434 | 530 | 12.9 |
| 1.0 | 0.008 | 0.015 | 0.009 | 0.002 | 0.027 | 0.038 | 0.002 | 0.456 | 558 | 13.7 |
| 1.2 | 0.009 | 0.015 | 0.007 | 0.003 | 0.029 | 0.035 | 0.003 | 0.405 | 526 | 12.9 |
| 1.4 | 0.009 | 0.015 | 0.005 | 0.003 | 0.028 | 0.031 | 0.003 | 0.334 | 462 | 11.4 |
| 1.6 | 0.010 | 0.014 | 0.004 | 0.004 | 0.027 | 0.027 | 0.003 | 0.287 | 396 | 9.79 |
| 1.8 | 0.010 | 0.010 | 0.003 | 0.006 | 0.024 | 0.022 | 0.003 | 0.232 | 340 | 8.46 |
| 2.0 | 0.009 | 0.007 | 0.003 | 0.007 | 0.023 | 0.020 | 0.004 | 0.192 | 308 | 7.69 |
| 2.2 | 0.009 | 0.009 | 0.002 | 0.007 | 0.029 | 0.023 | 0.004 | 0.208 | 303 | 7.56 |
| 2.4 | 0.010 | 0.010 | 0.002 | 0.006 | 0.031 | 0.025 | 0.004 | 0.220 | 301 | 7.48 |
| 2.6 | 0.013 | 0.009 | 0.002 | 0.006 | 0.026 | 0.022 | 0.004 | 0.191 | 278 | 6.9 |
| 2.8 | 0.016 | 0.008 | 0.002 | 0.004 | 0.024 | 0.020 | 0.003 | 0.171 | 229 | 5.73 |
| 3.0 | 0.010 | 0.005 | 0.001 | 0.003 | 0.014 | 0.011 | 0.002 | 0.101 | 164 | 4.23 |
| 3.2 | 0.002 | 0.002 | 0.001 | 0.011 | 0.004 | 0.005 | 0.005 | 0.045 | 111 | 3.17 |
| 3.4 | 0.002 | 0.001 | 0.001 | 0.018 | 0.002 | 0.006 | 0.007 | 0.048 | 93.2 | 2.96 |
| 3.6 | 0.001 | 0.001 | 0.001 | 0.018 | 0.002 | 0.007 | 0.006 | 0.041 | 104 | 3.42 |
| 3.8 | 0.003 | 0.002 | 0.001 | 0.034 | 0.003 | 0.014 | 0.009 | 0.065 | 134 | 4.46 |
| 4.0 | 0.004 | 0.002 | 0.001 | 0.048 | 0.003 | 0.019 | 0.010 | 0.082 | 168 | 5.59 |
| 4.2 | 0.003 | 0.002 | 0.001 | 0.055 | 0.003 | 0.021 | 0.009 | 0.085 | 195 | 6.48 |
| 4.4 | 0.003 | 0.003 | 0.001 | 0.070 | 0.005 | 0.023 | 0.008 | 0.107 | 210 | 6.99 |
| 4.6 | 0.003 | 0.004 | 0.001 | 0.072 | 0.005 | 0.021 | 0.007 | 0.105 | 191 | 6.38 |
| 4.8 | 0.002 | 0.002 | 0.001 | 0.043 | 0.002 | 0.013 | 0.003 | 0.060 | 132 | 4.41 |
| 5.0 | 0.000 | 0.001 | 0.000 | 0.015 | 0.001 | 0.005 | 0.001 | 0.021 | 65.2 | 2.18 |
| 5.2 | 0.000 | 0.000 | 0.000 | 0.002 | 0.000 | 0.000 | 0.000 | 0.002 | 23.3 | 0.738 |
| 5.6 | 0.000 | 0.000 | 0.000 | 0.000 | 0.000 | 0.004 | 0.000 | 0.000 | 165 | 0.917 |
| 5.8 | 0.000 | 0.000 | 0.000 | 0.000 | 0.000 | 0.159 | 0.001 | 0.001 | 735 | 3.98 |
| 6.0 | 0.000 | 0.000 | 0.000 | 0.001 | 0.000 | 1.475 | 0.010 | 0.011 | 1950 | 10.5 |
| 6.2 | 0.001 | 0.001 | 0.000 | 0.005 | 0.001 | 3.744 | 0.015 | 0.042 | 3200 | 17.3 |
| 6.4 | 0.002 | 0.001 | 0.000 | 0.009 | 0.002 | 3.897 | 0.007 | 0.076 | 3330 | 18.1 |
| 6.6 | 0.001 | 0.001 | 0.000 | 0.006 | 0.001 | 1.897 | 0.001 | 0.052 | 2230 | 12.2 |
| 6.8 | 0.000 | 0.000 | 0.000 | 0.001 | 0.000 | 0.317 | 0.000 | 0.010 | 940 | 5.2 |
| 7.0 | 0.000 | 0.000 | 0.000 | 0.000 | 0.000 | 0.013 | 0.000 | 0.000 | 244 | 1.36 |
| 11.4 | 0.000 | 0.000 | 0.000 | 0.000 | 0.000 | 0.000 | 0.006 | 0.000 | 77.4 | 4.46 |
| 11.6 | 0.000 | 0.001 | 0.001 | 0.000 | 0.001 | 0.003 | 0.102 | 0.000 | 255 | 14.7 |
| 11.8 | 0.001 | 0.003 | 0.002 | 0.002 | 0.006 | 0.013 | 0.435 | 0.001 | 509 | 29.4 |
| 12.0 | 0.002 | 0.005 | 0.002 | 0.007 | 0.009 | 0.016 | 0.604 | 0.001 | 661 | 38.2 |
| 12.2 | 0.002 | 0.004 | 0.001 | 0.008 | 0.007 | 0.011 | 0.447 | 0.001 | 631 | 36.4 |
| 12.4 | 0.002 | 0.002 | 0.001 | 0.007 | 0.006 | 0.009 | 0.357 | 0.000 | 535 | 30.9 |
| 12.6 | 0.001 | 0.002 | 0.000 | 0.010 | 0.005 | 0.008 | 0.353 | 0.000 | 442 | 25.6 |
| 12.8 | 0.001 | 0.001 | 0.000 | 0.011 | 0.002 | 0.004 | 0.236 | 0.000 | 318 | 18.5 |
| 13.0 | 0.001 | 0.000 | 0.000 | 0.007 | 0.001 | 0.001 | 0.106 | 0.000 | 177 | 10.3 |
| 13.2 | 0.000 | 0.000 | 0.000 | 0.001 | 0.000 | 0.000 | 0.019 | 0.000 | 69.4 | 4.05 |
| 13.4 | 0.000 | 0.000 | 0.000 | 0.000 | 0.000 | 0.000 | 0.001 | 0.000 | 17.8 | 1.04 |
| 23.2 | 0.000 | 0.016 | 0.000 | 0.000 | 0.000 | 0.000 | 0.000 | 0.000 | 107 | 0.695 |
| 23.4 | 0.000 | 0.416 | 0.000 | 0.000 | 0.000 | 0.000 | 0.000 | 0.000 | 374 | 2.42 |
| 23.6 | 0.000 | 2.196 | 0.000 | 0.000 | 0.000 | 0.000 | 0.000 | 0.000 | 762 | 4.93 |
| 23.8 | 0.000 | 2.973 | 0.000 | 0.000 | 0.000 | 0.000 | 0.000 | 0.000 | 969 | 6.27 |
| 24.0 | 0.000 | 1.988 | 0.000 | 0.000 | 0.000 | 0.000 | 0.000 | 0.000 | 864 | 5.59 |
| 24.2 | 0.000 | 1.568 | 0.000 | 0.000 | 0.000 | 0.000 | 0.000 | 0.000 | 610 | 3.95 |
| 24.4 | 0.000 | 0.668 | 0.000 | 0.000 | 0.000 | 0.000 | 0.000 | 0.000 | 333 | 2.16 |
| 24.6 | 0.000 | 0.057 | 0.000 | 0.000 | 0.000 | 0.000 | 0.000 | 0.000 | 122 | 0.788 |
| 24.8 | 0.000 | 0.001 | 0.000 | 0.000 | 0.000 | 0.000 | 0.000 | 0.000 | 26.4 | 0.171 |

The peaks at 1.5 keV are below. A peak's place in LAK is the energy that has the same share of the electrons above it.

| Phase | Binding energy (eV) | In LAK (eV) | Height (b/eV per atom) | Made of |
| --- | --- | --- | --- | --- |
| Na4Zn3Se5 | 1.0 ± <0.1 | 1.0 | 558 | Se p 87% |
| Na4Zn3Se5 | 4.4 ± 0.1 | 4.3 | 210 | Se p 53%, Zn s 28%, Zn d 11% |
| Na4Zn3Se5 | 6.3 ± 0.1 | 6.2 | 3450 | Zn d 98% |
| Na4Zn3Se5 | 12.1 ± 0.1 | 12.0 | 663 | Se s 96% |
| Na4Zn3Se5 | 23.8 ± 0.2 | 24.0 | 969 | Na p 100% |

### ZnSe, a competing phase

In r²SCAN, on a 8×8×8 mesh, the highest filled level is at 2.4090 eV. The settings and the last cycles are below, and then, as a sample of VASP's projections, those of the highest filled band at the first k-point. The atoms are 1 Zn, 1 Se, in that order.

```
ENCUT = 500
ISMEAR = 0
SIGMA = 0.03
METAGGA = R2SCAN
LORBIT = 1
RWIGS = 1.22 1.2

       N       E                     dE             d eps       ncg     rms          rms(c)
DAV:   8    -0.249085755657E+02   -0.31936E-05   -0.10460E-07   800   0.393E-03    0.493E-04
DAV:   9    -0.249085752196E+02    0.34610E-06   -0.43215E-08   608   0.249E-03
   1 F= -.24908575E+02 E0= -.24908575E+02  d E =-.178020E-26

band     9 # energy    2.40896103 # occ.  2.00000000
ion      s     py     pz     px    dxy    dyz    dz2    dxz  x2-y2    tot
    1  0.000  0.001  0.025  0.000  0.107  0.002  0.000  0.006  0.000  0.141
    2  0.000  0.027  0.492  0.008  0.001  0.000  0.000  0.000  0.000  0.527
tot    0.000  0.028  0.517  0.008  0.107  0.002  0.000  0.006  0.000  0.668
```

In LAK, on a 8×8×8 mesh, the highest filled level is at 2.6018 eV. The settings and the last cycles are below, and then, as a sample of VASP's projections, those of the highest filled band at the first k-point. The atoms are 1 Zn, 1 Se, in that order.

```
ENCUT = 500
ISMEAR = 0
SIGMA = 0.03
METAGGA = LAK
LORBIT = 1
RWIGS = 1.22 1.2

       N       E                     dE             d eps       ncg     rms          rms(c)
DAV:   6     0.278728735544E+02   -0.55307E-04   -0.10265E-04  1264   0.129E-01    0.633E-03
DAV:   7     0.278728720807E+02   -0.14736E-05   -0.53627E-06  1136   0.230E-02
   1 F= 0.27872872E+02 E0= 0.27872872E+02  d E =-.510285E-20

band     9 # energy    2.60175148 # occ.  2.00000000
ion      s     py     pz     px    dxy    dyz    dz2    dxz  x2-y2    tot
    1  0.000  0.004  0.017  0.007  0.073  0.030  0.000  0.016  0.000  0.146
    2  0.000  0.069  0.320  0.129  0.001  0.000  0.000  0.000  0.000  0.518
tot    0.000  0.072  0.337  0.136  0.074  0.030  0.000  0.016  0.000  0.665
```

The filled states of r²SCAN, per eV and atom, summed from VASP's projections with a Gaussian of standard deviation 0.15 eV, and the two spectra in barns per eV and atom, are below. Rows with next to no filled states are left out.

| Binding energy (eV) | Zn s | Zn p | Zn d | Se s | Se p | Se d | At 1.5 keV | At 6 keV |
| --- | --- | --- | --- | --- | --- | --- | --- | --- |
| -0.2 | 0.000 | 0.000 | 0.001 | 0.000 | 0.007 | 0.000 | 29.1 | 0.653 |
| 0.0 | 0.000 | 0.003 | 0.010 | 0.000 | 0.046 | 0.000 | 74.7 | 1.68 |
| 0.2 | 0.000 | 0.007 | 0.020 | 0.000 | 0.096 | 0.000 | 137 | 3.08 |
| 0.4 | 0.000 | 0.013 | 0.027 | 0.000 | 0.135 | 0.000 | 213 | 4.83 |
| 0.6 | 0.001 | 0.021 | 0.038 | 0.000 | 0.195 | 0.001 | 316 | 7.2 |
| 0.8 | 0.003 | 0.040 | 0.060 | 0.001 | 0.322 | 0.002 | 430 | 9.89 |
| 1.0 | 0.004 | 0.048 | 0.066 | 0.002 | 0.359 | 0.002 | 510 | 11.9 |
| 1.2 | 0.010 | 0.051 | 0.067 | 0.006 | 0.362 | 0.002 | 552 | 13 |
| 1.4 | 0.010 | 0.059 | 0.069 | 0.005 | 0.385 | 0.002 | 573 | 13.5 |
| 1.6 | 0.011 | 0.065 | 0.068 | 0.003 | 0.394 | 0.003 | 569 | 13.4 |
| 1.8 | 0.008 | 0.063 | 0.059 | 0.002 | 0.355 | 0.003 | 532 | 12.6 |
| 2.0 | 0.006 | 0.058 | 0.047 | 0.002 | 0.305 | 0.002 | 494 | 11.8 |
| 2.2 | 0.014 | 0.055 | 0.052 | 0.006 | 0.294 | 0.002 | 485 | 11.7 |
| 2.4 | 0.024 | 0.062 | 0.066 | 0.008 | 0.329 | 0.003 | 483 | 11.9 |
| 2.6 | 0.025 | 0.052 | 0.060 | 0.010 | 0.277 | 0.002 | 434 | 10.7 |
| 2.8 | 0.016 | 0.035 | 0.044 | 0.006 | 0.180 | 0.001 | 355 | 8.71 |
| 3.0 | 0.013 | 0.038 | 0.046 | 0.005 | 0.187 | 0.001 | 281 | 6.88 |
| 3.2 | 0.012 | 0.020 | 0.029 | 0.005 | 0.102 | 0.001 | 212 | 5.32 |
| 3.4 | 0.022 | 0.007 | 0.029 | 0.009 | 0.058 | 0.000 | 164 | 4.41 |
| 3.6 | 0.028 | 0.006 | 0.035 | 0.011 | 0.059 | 0.001 | 149 | 4.2 |
| 3.8 | 0.028 | 0.004 | 0.034 | 0.009 | 0.052 | 0.001 | 149 | 4.28 |
| 4.0 | 0.029 | 0.005 | 0.033 | 0.008 | 0.053 | 0.001 | 175 | 5.05 |
| 4.2 | 0.052 | 0.007 | 0.053 | 0.011 | 0.086 | 0.001 | 245 | 7.16 |
| 4.4 | 0.085 | 0.009 | 0.073 | 0.014 | 0.131 | 0.002 | 351 | 10.5 |
| 4.6 | 0.148 | 0.011 | 0.089 | 0.011 | 0.206 | 0.004 | 448 | 13.8 |
| 4.8 | 0.183 | 0.013 | 0.088 | 0.009 | 0.252 | 0.004 | 445 | 13.9 |
| 5.0 | 0.089 | 0.010 | 0.037 | 0.004 | 0.136 | 0.002 | 313 | 9.88 |
| 5.2 | 0.029 | 0.005 | 0.010 | 0.002 | 0.051 | 0.000 | 156 | 4.91 |
| 5.4 | 0.007 | 0.001 | 0.001 | 0.000 | 0.012 | 0.000 | 77.6 | 1.9 |
| 5.6 | 0.001 | 0.000 | 0.005 | 0.000 | 0.002 | 0.000 | 188 | 1.49 |
| 5.8 | 0.001 | 0.000 | 0.162 | 0.003 | 0.001 | 0.000 | 831 | 4.79 |
| 6.0 | 0.007 | 0.002 | 1.440 | 0.016 | 0.009 | 0.002 | 2490 | 13.7 |
| 6.2 | 0.017 | 0.003 | 4.946 | 0.019 | 0.031 | 0.007 | 4860 | 26.4 |
| 6.4 | 0.023 | 0.006 | 7.014 | 0.006 | 0.117 | 0.011 | 6370 | 35 |
| 6.6 | 0.027 | 0.010 | 6.309 | 0.001 | 0.229 | 0.009 | 5750 | 32.4 |
| 6.8 | 0.014 | 0.004 | 2.619 | 0.000 | 0.117 | 0.003 | 3470 | 20.1 |
| 7.0 | 0.002 | 0.000 | 0.265 | 0.000 | 0.013 | 0.000 | 1310 | 7.76 |
| 7.2 | 0.000 | 0.000 | 0.006 | 0.000 | 0.000 | 0.000 | 295 | 1.76 |
| 12.2 | 0.000 | 0.000 | 0.000 | 0.002 | 0.000 | 0.000 | 78.8 | 4.46 |
| 12.4 | 0.000 | 0.002 | 0.004 | 0.074 | 0.000 | 0.000 | 312 | 17.7 |
| 12.6 | 0.005 | 0.015 | 0.026 | 0.528 | 0.000 | 0.000 | 725 | 41.1 |
| 12.8 | 0.018 | 0.027 | 0.045 | 0.996 | 0.001 | 0.000 | 1040 | 58.9 |
| 13.0 | 0.024 | 0.018 | 0.029 | 0.768 | 0.001 | 0.000 | 973 | 55.5 |
| 13.2 | 0.022 | 0.008 | 0.011 | 0.416 | 0.001 | 0.000 | 670 | 38.5 |
| 13.4 | 0.017 | 0.003 | 0.004 | 0.230 | 0.000 | 0.000 | 387 | 22.4 |
| 13.6 | 0.011 | 0.001 | 0.001 | 0.118 | 0.000 | 0.000 | 199 | 11.6 |
| 13.8 | 0.004 | 0.000 | 0.000 | 0.036 | 0.000 | 0.000 | 85.3 | 4.98 |
| 14.0 | 0.000 | 0.000 | 0.000 | 0.004 | 0.000 | 0.000 | 26.6 | 1.56 |

The peaks at 1.5 keV are below. A peak's place in LAK is the energy that has the same share of the electrons above it.

| Phase | Binding energy (eV) | In LAK (eV) | Height (b/eV per atom) | Made of |
| --- | --- | --- | --- | --- |
| ZnSe | 1.5 ± <0.1 | 1.5 | 575 | Se p 76%, Zn d 13% |
| ZnSe | 4.7 ± 0.1 | 4.6 | 465 | Se p 49%, Zn s 28%, Zn d 18% |
| ZnSe | 6.4 ± 0.1 | 6.3 | 6370 | Zn d 97% |
| ZnSe | 12.9 ± <0.1 | 12.9 | 1050 | Se s 94% |

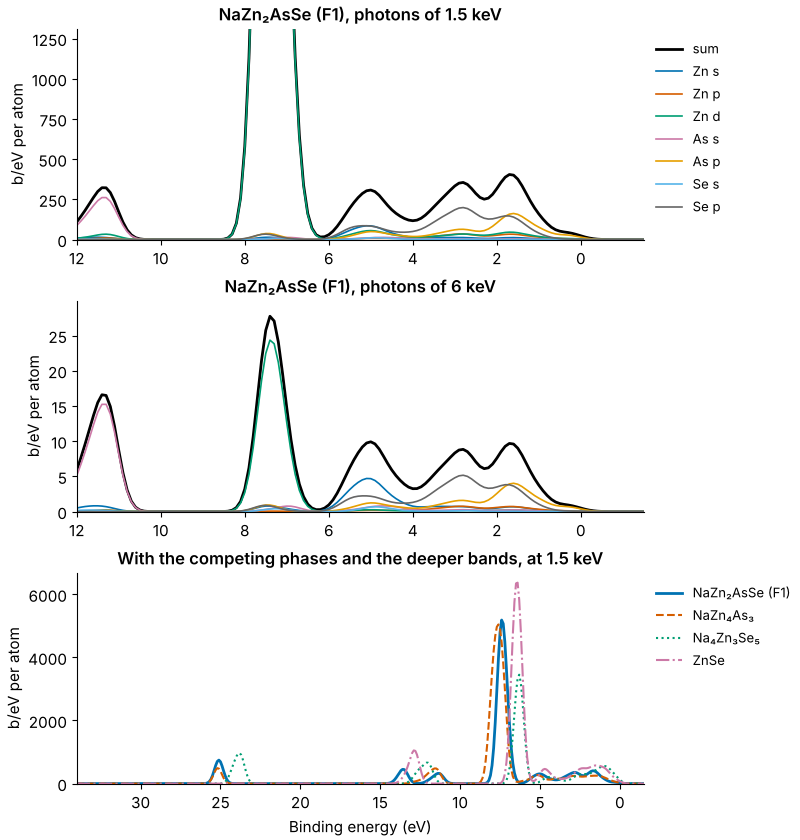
The valence photoemission of NaZn2AsSe (F1) in r²SCAN without spin–orbit coupling, by orbital at two photon energies, and beside its competing phases. Each crystal's energies are counted from its own valence top, or Fermi level if it has no gap, and lines are drawn 0.6 eV wide. The first two panels are scaled to the upper band, so a deeper peak may run off them.

### Wall times

Each is the whole time from the start to the converged result. Like runs can differ several times over from one machine to another.

```
VASP, r²SCAN, valence states, NaZn2AsSe (S4), 10 atoms, 500 eV, 8×8×2 k-points: 1.6 min on 16 virtual CPU cores (AMD EPYC)
VASP, LAK, valence states, NaZn2AsSe (S4), 10 atoms, 500 eV, 8×8×2 k-points: 1.3 min on 16 virtual CPU cores (AMD EPYC)
VASP, r²SCAN, valence states, NaZn4As3, 8 atoms, 500 eV, 8×8×3 k-points: 1.8 min on 16 virtual CPU cores (AMD EPYC)
VASP, LAK, valence states, NaZn4As3, 8 atoms, 500 eV, 8×8×3 k-points: 2.5 min on 16 virtual CPU cores (AMD EPYC)
VASP, r²SCAN, valence states, Na4Zn3Se5, 48 atoms, 500 eV, 7×2×2 k-points: 4.6 min on 60 virtual CPU cores (AMD EPYC)
VASP, LAK, valence states, Na4Zn3Se5, 48 atoms, 500 eV, 7×2×2 k-points: 13.7 min on 60 virtual CPU cores (Intel(R) Xeon(R) Processor)
VASP, r²SCAN, valence states, ZnSe, 2 atoms, 500 eV, 8×8×8 k-points: 0.15 min on 16 virtual CPU cores (Intel(R) Xeon(R) Processor)
VASP, LAK, valence states, ZnSe, 2 atoms, 500 eV, 8×8×8 k-points: 0.23 min on 16 virtual CPU cores (AMD EPYC)
```

## X-ray absorption at the K edges of NaZn2AsSe, polymorph F1

At a K edge an X-ray lifts a 1s electron into the empty states that have p character at the same atom. The edge's place follows the atom's charge, and its shape the neighbours' arrangement, so it is a fingerprint of the site that needs no long-range order. An electron-loss spectrum at small angles has the same shape.

The hole pulls those states down, so it is put in. For each absorbing site a supercell is converged in r²SCAN at a cutoff of 450 eV, with the atoms held and one electron taken from that atom's 1s shell. With that density held, many more bands are found on a mesh at least as fine, and VASP sums the dipole transitions into the imaginary permittivity ε₂. It prints that multiplied by the factor CH_AMPLIFICATION, and the cross-section is σ = ωε₂V/c, with V the supercell's volume.

A transition's energy is the cost of making the hole, plus the empty level's own energy, which in a metal is counted from the Fermi level. That holds a constant of the absorber's PAW file, so only differences between crystals have meaning. The absorbing atom can have a fuller PAW file than the others, with its hole or without, so one supercell's energy and count of electrons can differ from one absorbing element to the next. The holes are made on sites that are picked to differ in the ground state's core levels and in neighbours, and each stands for the sites that are most like it in both. Quadrupole transitions, spin–orbit coupling, vibrations, multiplets and the hole's lifetime are left out.

Ordering of polymorph F1: S4, P-3m1, 10 atoms, standing for orderings with 60% of the polymorph's weight at 300 K.

For reference, NaZn4As3, Na4Zn3Se5 and ZnSe are relaxed in the same way and put through the same calculation. They made up the lowest mixture of competing phases at 0 K in the learned potential of the structure search. DFT may favour another mixture, so a sample that split could hold other phases, with other spectra.

### NaZn2AsSe, polymorph F1, ordering S4

Within 0.02 Å its space group is P-3m1, and its cell of 10 atoms has these vectors in Å, which fix x, y and z: a₁ = (4.1008, 0.0000, 0.0000); a₂ = (-2.0504, 3.5514, 0.0000); a₃ = (0.0000, 0.0000, 14.4611). Each atom's number in VASP's tables for this cell (a supercell has its own), its site and its fractional coordinates are:

(This output is printed above, under “Field gradients at the nuclei of NaZn2AsSe, polymorph F1”.)

(This table is printed above, under “Field gradients at the nuclei of NaZn2AsSe, polymorph F1”.)

Its holes are made in a supercell of 70 atoms, in which a hole's images lie at least 10.8 Å away. The electron leaves the cell, whose charge a uniform background cancels.

With this electronic permittivity, from r²SCAN for independent particles, the images' energy is 0.207 eV.

(This output is printed above, under “Core-level photoemission of NaZn2AsSe, polymorph F1”.)

A hole in Na1's 1s shell, on a 3×3×2 mesh. The settings with the hole are below, and then the last cycles without it and with it.

(This output is printed above, under “Core-level photoemission of NaZn2AsSe, polymorph F1”.)

The transitions use 1080 bands on a 3×3×2 mesh, and are amplified 40000 times. These are VASP's rows round the strongest, with the energy in eV on its own scale and ε₂ along xx, yy and zz, cut of the off-diagonal columns, which aren't used:

```
   1044.368937714555      0.097367046592      0.086091378332      0.298491390406
   1044.394046968815      0.133727008788      0.116570965943      0.310078654322
   1044.419156223075      0.178069773540      0.171606961117      0.312472585569
   1044.444265477334      0.216065611758      0.228562119020      0.280654110914
   1044.469374731594      0.295551765194      0.275050204556      0.204465405449
   1044.494483985854      0.447704449930      0.325434333248      0.142906262973
   1044.519593240113      0.563145681608      0.372641977569      0.138376590012
   1044.544702494373      0.504445110517      0.367696239303      0.173114058482
   1044.569811748633      0.333435065147      0.293220138037      0.205891815070
   1044.594921002892      0.212939806916      0.198638192085      0.207220275051
   1044.620030257152      0.178456207907      0.139119162209      0.195112738377
   1044.645139511412      0.166390850301      0.124064948036      0.194504743531
   1044.670248765671      0.149895576034      0.141824963447      0.190435156959
```

In the strongest row the mean of xx, yy and zz is 0.358, so before any further broadening σ = 1044.5 eV × (0.358/40000) × 1474 Å³/(ħc = 1973.3 eV Å) = 0.699 Mb, as 1 Å² is 100 Mb. The table's scale differs from the bands' by a constant, and on theirs that row is at 10.77 eV.

With the PAW file's arbitrary constant, the hole changes the energy by (-938.018) − (-754.309) = -183.709 eV, and the lowest empty level is at 3.424 eV. So on the scale with that constant, which isn't the photon's energy, the transitions begin at -180.285 eV. This site stands for Na1.

A hole in Na2's 1s shell, on a 3×3×2 mesh. The settings with the hole are below, and then the last cycles without it and with it.

(This output is printed above, under “Core-level photoemission of NaZn2AsSe, polymorph F1”.)

The transitions use 1080 bands on a 3×3×2 mesh, and are amplified 40000 times. These are VASP's rows round the strongest, with the energy in eV on its own scale and ε₂ along xx, yy and zz, cut of the off-diagonal columns, which aren't used:

```
   1041.516257452023      0.227382526227      0.335380625373      0.185617714415
   1041.541420081426      0.221223756618      0.270866475088      0.185134248317
   1041.566582710830      0.217206728825      0.186217848530      0.160648980020
   1041.591745340234      0.242714036519      0.123939160794      0.146321753566
   1041.616907969638      0.317312618007      0.126440625947      0.153197651047
   1041.642070599042      0.384833524605      0.187475081298      0.169277058654
   1041.667233228445      0.367488507496      0.258677174627      0.176249777059
   1041.692395857849      0.297029562492      0.292204324845      0.163769212601
   1041.717558487253      0.256668612206      0.276519465586      0.142070364678
   1041.742721116656      0.249886258663      0.228791978861      0.124748725174
   1041.767883746060      0.236849534633      0.173275702656      0.109413284868
   1041.793046375464      0.200658777626      0.137218850328      0.086101011050
   1041.818209004868      0.150289553209      0.131260922746      0.058498838540
```

In the strongest row the mean of xx, yy and zz is 0.267, so before any further broadening σ = 1041.7 eV × (0.267/40000) × 1474 Å³/(ħc = 1973.3 eV Å) = 0.52 Mb, as 1 Å² is 100 Mb. The table's scale differs from the bands' by a constant, and on theirs that row is at 7.92 eV.

With the PAW file's arbitrary constant, the hole changes the energy by (-937.689) − (-754.313) = -183.376 eV, and the lowest empty level is at 3.216 eV. So on the scale with that constant, which isn't the photon's energy, the transitions begin at -180.160 eV. This site stands for Na2.

A hole in Zn1's 1s shell, on a 3×3×2 mesh. The settings with the hole are below, and then the last cycles without it and with it.

```
ENCUT = 450
LREAL = Auto
NBANDS = 263
ISMEAR = 0
SIGMA = 0.03
METAGGA = R2SCAN
ICORELEVEL = 2
CLNT = 2
CLN = 1
CLL = 0
CLZ = 1
NELECT = 504.0

       N       E                     dE             d eps       ncg     rms          rms(c)
DAV:   8    -0.754328836879E+03   -0.72729E-04   -0.55092E-04  5730   0.166E-01    0.270E-02
DAV:   9    -0.754328833857E+03    0.30215E-05   -0.19033E-04  3420   0.898E-02
   1 F= -.75432883E+03 E0= -.75432883E+03  d E =-.448688E-17

       N       E                     dE             d eps       ncg     rms          rms(c)
DAV:  12    -0.850981513311E+03    0.76133E-04   -0.30117E-04  5280   0.240E-01    0.318E-02
DAV:  13    -0.850981529585E+03   -0.16273E-04   -0.38079E-04  5280   0.697E-02
   1 F= -.85098153E+03 E0= -.85098153E+03  d E =-.161900E-10
```

The transitions use 1080 bands on a 3×3×2 mesh, and are amplified 4e+06 times. These are VASP's rows round the strongest, with the energy in eV on its own scale and ε₂ along xx, yy and zz, cut of the off-diagonal columns, which aren't used:

```
   9532.283474124761      0.260142627685      0.332840745347      0.160585684802
   9532.307518648015      0.259146683586      0.294480895599      0.129590969058
   9532.331563171267      0.341890283159      0.314650805808      0.147837164012
   9532.355607694521      0.464972377015      0.390937327882      0.197781767456
   9532.379652217773      0.579611344013      0.550445535617      0.264816182763
   9532.403696741027      0.669869396051      0.754987701983      0.318521772619
   9532.427741264279      0.718816876477      0.873870610450      0.321510281953
   9532.451785787533      0.712331478525      0.830923955311      0.291733375927
   9532.475830310785      0.664436317604      0.728955280754      0.273245939816
   9532.499874834039      0.636174298281      0.736634048081      0.261980057613
   9532.523919357291      0.671768729037      0.845691802426      0.233965928580
   9532.547963880545      0.698831891402      0.850756435451      0.192762892738
   9532.572008403797      0.616493660127      0.644777990414      0.151474656193
```

In the strongest row the mean of xx, yy and zz is 0.638, so before any further broadening σ = 9532.4 eV × (0.638/4e+06) × 1474 Å³/(ħc = 1973.3 eV Å) = 0.114 Mb, as 1 Å² is 100 Mb. The table's scale differs from the bands' by a constant, and on theirs that row is at 7.48 eV.

With the PAW file's arbitrary constant, the hole changes the energy by (-850.982) − (-754.329) = -96.653 eV, and the lowest empty level is at 3.054 eV. So on the scale with that constant, which isn't the photon's energy, the transitions begin at -93.599 eV. This site stands for Zn1.

A hole in Zn2's 1s shell, on a 3×3×2 mesh. The settings with the hole are below, and then the last cycles without it and with it.

```
ENCUT = 450
LREAL = Auto
NBANDS = 263
ISMEAR = 0
SIGMA = 0.03
METAGGA = R2SCAN
ICORELEVEL = 2
CLNT = 2
CLN = 1
CLL = 0
CLZ = 1
NELECT = 504.0

       N       E                     dE             d eps       ncg     rms          rms(c)
DAV:   8    -0.754327225922E+03   -0.78336E-04   -0.36824E-04  5115   0.142E-01    0.297E-02
DAV:   9    -0.754327217892E+03    0.80293E-05   -0.22300E-04  3645   0.900E-02
   1 F= -.75432722E+03 E0= -.75432722E+03  d E =-.408578E-18

       N       E                     dE             d eps       ncg     rms          rms(c)
DAV:  10    -0.851328241737E+03   -0.21740E-03   -0.27099E-03  6105   0.247E-01    0.747E-02
DAV:  11    -0.851328238315E+03    0.34216E-05   -0.26068E-04  4965   0.823E-02
   1 F= -.85132824E+03 E0= -.85132824E+03  d E =-.815807E-13
```

The transitions use 1080 bands on a 3×3×2 mesh, and are amplified 4e+06 times. These are VASP's rows round the strongest, with the energy in eV on its own scale and ε₂ along xx, yy and zz, cut of the off-diagonal columns, which aren't used:

```
   9529.204217203631      0.000120293779      0.000078968085      0.382431692187
   9529.228251419538      0.000867080382      0.000654523473      0.161235578785
   9529.252285635444      0.004323477355      0.003809806985      0.231226533766
   9529.276319851351      0.014673826490      0.014594696632      0.701027772522
   9529.300354067258      0.034425956668      0.036790352149      1.653448366264
   9529.324388283165      0.056155278443      0.061014131080      2.727156117886
   9529.348422499072      0.063301697593      0.066502877920      3.125655517772
   9529.372456714978      0.049533982275      0.047965630411      2.476380208041
   9529.396490930885      0.032152216927      0.025558460239      1.353250948763
   9529.420525146792      0.036462731102      0.021344986603      0.547049858066
   9529.444559362699      0.073484286695      0.047859308242      0.316251759187
   9529.468593578606      0.132990979700      0.114876825327      0.522069454507
   9529.492627794512      0.193113085769      0.212862950569      0.897910794644
```

In the strongest row the mean of xx, yy and zz is 1.09, so before any further broadening σ = 9529.3 eV × (1.09/4e+06) × 1474 Å³/(ħc = 1973.3 eV Å) = 0.193 Mb, as 1 Å² is 100 Mb. The table's scale differs from the bands' by a constant, and on theirs that row is at 4.40 eV.

With the PAW file's arbitrary constant, the hole changes the energy by (-851.328) − (-754.327) = -97.001 eV, and the lowest empty level is at 3.460 eV. So on the scale with that constant, which isn't the photon's energy, the transitions begin at -93.541 eV. This site stands for Zn2.

A hole in As1's 1s shell, on a 3×3×2 mesh. The settings with the hole are below, and then the last cycles without it and with it.

```
ENCUT = 450
LREAL = Auto
NBANDS = 263
ISMEAR = 0
SIGMA = 0.03
METAGGA = R2SCAN
ICORELEVEL = 2
CLNT = 3
CLN = 1
CLL = 0
CLZ = 1
NELECT = 504.0

       N       E                     dE             d eps       ncg     rms          rms(c)
DAV:   8    -0.754337314799E+03   -0.11495E-03   -0.56504E-04  5865   0.194E-01    0.255E-02
DAV:   9    -0.754337311539E+03    0.32608E-05   -0.96848E-05  3150   0.865E-02
   1 F= -.75433731E+03 E0= -.75433731E+03  d E =-.502983E-17
the core state eigenenergies are
  43-  1s -11781.4806  2s  -1502.1288  2p  -1320.4341  3s   -191.9440  3p   -134.5325
       3d    -39.5304

       N       E                     dE             d eps       ncg     rms          rms(c)
DAV:  17    -0.439895340709E+03    0.14592E-03   -0.51214E-04  5115   0.672E-02    0.477E-02
DAV:  18    -0.439895359473E+03   -0.18764E-04   -0.30736E-04  4725   0.327E-02
   1 F= -.43989536E+03 E0= -.43989536E+03  d E =-.445109E-18
```

The transitions use 1080 bands on a 3×3×2 mesh, and are amplified 5e+06 times. These are VASP's rows round the strongest, with the energy in eV on its own scale and ε₂ along xx, yy and zz, cut of the off-diagonal columns, which aren't used:

```
  11723.409796596110      0.055722108397      0.056822976388      0.228251705569
  11723.433902757037      0.057382750253      0.059369584803      0.279181006194
  11723.458008917964      0.089776701331      0.087419203134      0.386916736578
  11723.482115078888      0.171136115783      0.162520292541      0.466147902315
  11723.506221239815      0.310532415686      0.296284376926      0.458679638286
  11723.530327400742      0.463587624859      0.436433248265      0.405509235599
  11723.554433561669      0.538872364809      0.495069001432      0.390760979817
  11723.578539722594      0.501076496574      0.459494213435      0.452532990765
  11723.602645883520      0.415092028977      0.409571149752      0.544669296938
  11723.626752044447      0.367242141273      0.426709643669      0.576128103710
  11723.650858205372      0.387948951365      0.501041338239      0.512608273206
  11723.674964366299      0.426597130548      0.521435171012      0.408411135005
  11723.699070527226      0.403053969328      0.423617688211      0.330776420892
```

In the strongest row the mean of xx, yy and zz is 0.475, so before any further broadening σ = 11723.6 eV × (0.475/5e+06) × 1474 Å³/(ħc = 1973.3 eV Å) = 0.0832 Mb, as 1 Å² is 100 Mb. The table's scale differs from the bands' by a constant, and on theirs that row is at 5.46 eV.

With the PAW file's arbitrary constant, the hole changes the energy by (-439.895) − (-754.337) = 314.442 eV, and the lowest empty level is at 3.458 eV. So on the scale with that constant, which isn't the photon's energy, the transitions begin at 317.900 eV. This site stands for As1.

A hole in Se1's 1s shell, on a 3×3×2 mesh. The settings with the hole are below, and then the last cycles without it and with it.

```
ENCUT = 450
LREAL = Auto
NBANDS = 263
ISMEAR = 0
SIGMA = 0.03
METAGGA = R2SCAN
ICORELEVEL = 2
CLNT = 4
CLN = 1
CLL = 0
CLZ = 1
NELECT = 504.0

       N       E                     dE             d eps       ncg     rms          rms(c)
DAV:   8    -0.754335375170E+03   -0.10515E-03   -0.55400E-04  5880   0.196E-01    0.249E-02
DAV:   9    -0.754335374143E+03    0.10269E-05   -0.92148E-05  3150   0.803E-02
   1 F= -.75433537E+03 E0= -.75433537E+03  d E =-.552837E-17

       N       E                     dE             d eps       ncg     rms          rms(c)
DAV:  12    -0.449623167550E+03   -0.12509E-03   -0.25691E-03  6000   0.185E-01    0.463E-02
DAV:  13    -0.449623187334E+03   -0.19784E-04   -0.45093E-04  5385   0.886E-02
   1 F= -.44962319E+03 E0= -.44962319E+03  d E =-.289003E-15
```

The transitions use 1080 bands on a 3×3×2 mesh, and are amplified 6e+06 times. These are VASP's rows round the strongest, with the energy in eV on its own scale and ε₂ along xx, yy and zz, cut of the off-diagonal columns, which aren't used:

```
  12508.152794483101      0.066277271762      0.071360835412      0.004407419352
  12508.177012263448      0.061176232059      0.080209283743      0.019316941345
  12508.201230043793      0.143678405833      0.184111048925      0.059579751361
  12508.225447824139      0.311558241975      0.344446498007      0.130771360637
  12508.249665604484      0.534351096973      0.489809123736      0.211922757034
  12508.273883384831      0.717905086754      0.593573135972      0.268560341326
  12508.298101165177      0.766989520537      0.689497619721      0.281785254352
  12508.322318945522      0.676815724525      0.727601617277      0.251007734342
  12508.346536725869      0.511595349602      0.605562313288      0.190113045820
  12508.370754506213      0.349799813798      0.390468301876      0.129392615226
  12508.394972286560      0.267047591985      0.255978431768      0.102037846610
  12508.419190066907      0.286150432209      0.248442831570      0.122431918816
  12508.443407847251      0.340532382442      0.293621657875      0.180540827812
```

In the strongest row the mean of xx, yy and zz is 0.579, so before any further broadening σ = 12508.3 eV × (0.579/6e+06) × 1474 Å³/(ħc = 1973.3 eV Å) = 0.0902 Mb, as 1 Å² is 100 Mb. The table's scale differs from the bands' by a constant, and on theirs that row is at 4.76 eV.

With the PAW file's arbitrary constant, the hole changes the energy by (-449.623) − (-754.335) = 304.712 eV, and the lowest empty level is at 3.182 eV. So on the scale with that constant, which isn't the photon's energy, the transitions begin at 307.894 eV. This site stands for Se1.

### NaZn4As3, a competing phase

Within 0.02 Å its space group is R-3m, and its cell of 8 atoms has these vectors in Å, which fix x, y and z: a₁ = (-2.0651, 3.5768, 0.0000); a₂ = (2.0651, 3.5768, 0.0000); a₃ = (-2.0651, -1.1923, -10.7211). Each atom's number in VASP's tables for this cell (a supercell has its own), its site and its fractional coordinates are:

```
  1 Na1   0.50000 0.00000 0.50000
  2 Zn1   0.09151 0.81699 0.72548
  3 Zn1   0.90849 0.18301 0.27452
  4 Zn2   0.30061 0.39877 0.09816
  5 Zn2   0.69939 0.60123 0.90184
  6 As1   0.22521 0.54957 0.32436
  7 As1   0.77479 0.45043 0.67564
  8 As2   0.00000 0.00000 0.00000
```

(This table is printed above, under “Field gradients at the nuclei of NaZn2AsSe, polymorph F1”.)

Its holes are made in a supercell of 56 atoms, in which a hole's images lie at least 10.9 Å away. The electron leaves the cell, whose charge a uniform background cancels.

With this electronic permittivity, from r²SCAN for independent particles, the images' energy is 0.136 eV.

(This output is printed above, under “Core-level photoemission of NaZn2AsSe, polymorph F1”.)

A hole in Na1's 1s shell, on a 3×3×2 mesh. The settings with the hole are below, and then the last cycles without it and with it.

(This output is printed above, under “Core-level photoemission of NaZn2AsSe, polymorph F1”.)

The transitions use 900 bands on a 3×3×3 mesh, and are amplified 40000 times. These are VASP's rows round the strongest, with the energy in eV on its own scale and ε₂ along xx, yy and zz, cut of the off-diagonal columns, which aren't used:

```
   1044.780335513185      0.138733044162      0.082337293060      0.194536520697
   1044.805759382549      0.128875597535      0.076597959757      0.191576430838
   1044.831183251913      0.131026408543      0.116066826778      0.162801750893
   1044.856607121277      0.163855883992      0.202680060977      0.162141084859
   1044.882030990641      0.218826072843      0.308548387984      0.196838228441
   1044.907454860005      0.272234220017      0.398429563099      0.223109876726
   1044.932878729368      0.305877432429      0.455470588655      0.220073060902
   1044.958302598732      0.309638095839      0.452015888324      0.209636778436
   1044.983726468096      0.298243374580      0.388163237661      0.206293244841
   1045.009150337460      0.299950120139      0.331234517866      0.209223436352
   1045.034574206824      0.327701121421      0.311061799335      0.211797328417
   1045.059998076188      0.365873893320      0.286353840508      0.190768788362
   1045.085421945552      0.373750793846      0.246666847021      0.144082482291
```

In the strongest row the mean of xx, yy and zz is 0.327, so before any further broadening σ = 1044.9 eV × (0.327/40000) × 1109 Å³/(ħc = 1973.3 eV Å) = 0.48 Mb, as 1 Å² is 100 Mb. The table's scale differs from the bands' by a constant, and on theirs that row is at 11.19 eV.

With the PAW file's arbitrary constant, the hole changes the energy by (-786.975) − (-602.941) = -184.034 eV, and the lowest empty level is at 3.433 eV. So on the scale with that constant, which isn't the photon's energy, the transitions begin at -180.601 eV. This site stands for Na1.

A hole in Zn1's 1s shell, on a 3×3×2 mesh. The settings with the hole are below, and then the last cycles without it and with it.

```
ENCUT = 450
LREAL = Auto
NBANDS = 233
ISMEAR = 0
SIGMA = 0.03
METAGGA = R2SCAN
ICORELEVEL = 2
CLNT = 2
CLN = 1
CLL = 0
CLZ = 1
NELECT = 448.0

       N       E                     dE             d eps       ncg     rms          rms(c)
DAV:   7    -0.602958024320E+03   -0.35428E-03   -0.27865E-03  6270   0.446E-01    0.654E-02
DAV:   8    -0.602957986341E+03    0.37980E-04   -0.23853E-04  4155   0.179E-01
   1 F= -.60295799E+03 E0= -.60295799E+03  d E =-.374548E-18

       N       E                     dE             d eps       ncg     rms          rms(c)
DAV:  10    -0.700321274169E+03   -0.20851E-04   -0.74092E-04  5235   0.215E-01    0.416E-02
DAV:  11    -0.700321280886E+03   -0.67162E-05   -0.27446E-04  4695   0.102E-01
   1 F= -.70032128E+03 E0= -.70032128E+03  d E =-.710694E-17
```

The transitions use 900 bands on a 3×3×3 mesh, and are amplified 4e+06 times. These are VASP's rows round the strongest, with the energy in eV on its own scale and ε₂ along xx, yy and zz, cut of the off-diagonal columns, which aren't used:

```
   9529.103424192101      0.016461841984      0.009847178887      0.575529963387
   9529.127517610572      0.018640379711      0.012136886721      0.821530323412
   9529.151611029043      0.018633404101      0.012377564523      1.056375455603
   9529.175704447513      0.019106212077      0.011983926667      1.226464660513
   9529.199797865984      0.018592214301      0.013254999689      1.355850779986
   9529.223891284455      0.015380031852      0.015343810941      1.526123804959
   9529.247984702926      0.011453841025      0.015473013968      1.710599386021
   9529.272078121397      0.008652328057      0.012952759397      1.707066955445
   9529.296171539867      0.006882805677      0.009696123153      1.431658255658
   9529.320264958338      0.005803360414      0.007616466919      1.031988947388
   9529.344358376809      0.005265366587      0.006726937512      0.671866968233
   9529.368451795281      0.004867081722      0.005650069357      0.406891223964
   9529.392545213750      0.004628850811      0.004205224999      0.236468163045
```

In the strongest row the mean of xx, yy and zz is 0.579, so before any further broadening σ = 9529.2 eV × (0.579/4e+06) × 1109 Å³/(ħc = 1973.3 eV Å) = 0.0775 Mb, as 1 Å² is 100 Mb. The table's scale differs from the bands' by a constant, and on theirs that row is at 4.30 eV.

With the PAW file's arbitrary constant, the hole changes the energy by (-700.321) − (-602.958) = -97.363 eV, and the lowest empty level is at 3.442 eV. So on the scale with that constant, which isn't the photon's energy, the transitions begin at -93.922 eV. This site stands for Zn1.

A hole in Zn2's 1s shell, on a 3×3×2 mesh. The settings with the hole are below, and then the last cycles without it and with it.

```
ENCUT = 450
LREAL = Auto
NBANDS = 233
ISMEAR = 0
SIGMA = 0.03
METAGGA = R2SCAN
ICORELEVEL = 2
CLNT = 2
CLN = 1
CLL = 0
CLZ = 1
NELECT = 448.0

       N       E                     dE             d eps       ncg     rms          rms(c)
DAV:   7    -0.602958998291E+03   -0.31350E-03   -0.23336E-03  5265   0.317E-01    0.518E-02
DAV:   8    -0.602958981319E+03    0.16971E-04   -0.23803E-04  4095   0.147E-01
   1 F= -.60295898E+03 E0= -.60295898E+03  d E =-.316729E-18

       N       E                     dE             d eps       ncg     rms          rms(c)
DAV:  10    -0.699962970471E+03   -0.85100E-04   -0.12212E-03  5220   0.228E-01    0.545E-02
DAV:  11    -0.699962982084E+03   -0.11613E-04   -0.21480E-04  4245   0.692E-02
   1 F= -.69996298E+03 E0= -.69996287E+03  d E =-.218659E-03
```

The transitions use 900 bands on a 3×3×3 mesh, and are amplified 4e+06 times. These are VASP's rows round the strongest, with the energy in eV on its own scale and ε₂ along xx, yy and zz, cut of the off-diagonal columns, which aren't used:

```
   9531.524233982815      0.505694523162      0.452839141228      0.442582259090
   9531.548330716154      0.474965435376      0.437273086771      0.487075454522
   9531.572427449491      0.460712917783      0.405289956336      0.472837129085
   9531.596524182831      0.530152920913      0.455029286171      0.425193882847
   9531.620620916168      0.648679831661      0.670568823007      0.413957957561
   9531.644717649506      0.713058309253      0.954299816041      0.444403718914
   9531.668814382845      0.670998546550      1.027799316437      0.479747336152
   9531.692911116183      0.556925139960      0.792244046560      0.539662776299
   9531.717007849522      0.432631172598      0.484599231176      0.648259086893
   9531.741104582859      0.372916883376      0.335503909773      0.746043704216
   9531.765201316197      0.441508838956      0.356646973505      0.765413802962
   9531.789298049536      0.592567442589      0.457709589172      0.718754445888
   9531.813394782874      0.689677682330      0.553916163518      0.655250149131
```

In the strongest row the mean of xx, yy and zz is 0.726, so before any further broadening σ = 9531.7 eV × (0.726/4e+06) × 1109 Å³/(ħc = 1973.3 eV Å) = 0.0972 Mb, as 1 Å² is 100 Mb. The table's scale differs from the bands' by a constant, and on theirs that row is at 6.72 eV.

With the PAW file's arbitrary constant, the hole changes the energy by (-699.963) − (-602.959) = -97.004 eV, and the lowest empty level is at 3.179 eV. So on the scale with that constant, which isn't the photon's energy, the transitions begin at -93.825 eV. This site stands for Zn2.

A hole in As1's 1s shell, on a 3×3×2 mesh. The settings with the hole are below, and then the last cycles without it and with it.

```
ENCUT = 450
LREAL = Auto
NBANDS = 233
ISMEAR = 0
SIGMA = 0.03
METAGGA = R2SCAN
ICORELEVEL = 2
CLNT = 3
CLN = 1
CLL = 0
CLZ = 1
NELECT = 448.0

       N       E                     dE             d eps       ncg     rms          rms(c)
DAV:   7    -0.602967843066E+03   -0.15867E-04   -0.14195E-03  5445   0.191E-01    0.408E-02
DAV:   8    -0.602967860272E+03   -0.17206E-04   -0.30263E-04  4920   0.138E-01
   1 F= -.60296786E+03 E0= -.60296786E+03  d E =-.331962E-18

       N       E                     dE             d eps       ncg     rms          rms(c)
DAV:  16    -0.288838183649E+03    0.85417E-04   -0.41252E-04  5490   0.213E-01    0.488E-02
DAV:  17    -0.288838198203E+03   -0.14554E-04   -0.11011E-04  2865   0.323E-02
   1 F= -.28883820E+03 E0= -.28883820E+03  d E =-.903639E-16
```

The transitions use 900 bands on a 3×3×3 mesh, and are amplified 5e+06 times. These are VASP's rows round the strongest, with the energy in eV on its own scale and ε₂ along xx, yy and zz, cut of the off-diagonal columns, which aren't used:

```
  11723.306325094514      0.464409146112      0.355879026423      0.275009350622
  11723.330476121941      0.495869579128      0.318198670642      0.268099199012
  11723.354627149369      0.507303545477      0.338817331842      0.272709987802
  11723.378778176795      0.484830087056      0.421945601849      0.290757345535
  11723.402929204223      0.473912196604      0.555473156517      0.319801339761
  11723.427080231650      0.528533188868      0.658403006977      0.382497979769
  11723.451231259078      0.620522366184      0.657509321977      0.454522470499
  11723.475382286504      0.652750349945      0.583948157610      0.468139777879
  11723.499533313930      0.558297988165      0.493494183608      0.401014963786
  11723.523684341359      0.380198464109      0.392737106462      0.289996294058
  11723.547835368785      0.230264025073      0.288699697216      0.195026222004
  11723.571986396213      0.168540462742      0.215190833184      0.157754023903
  11723.596137423639      0.166657798615      0.185205601757      0.167088371681
```

In the strongest row the mean of xx, yy and zz is 0.578, so before any further broadening σ = 11723.5 eV × (0.578/5e+06) × 1109 Å³/(ħc = 1973.3 eV Å) = 0.0761 Mb, as 1 Å² is 100 Mb. The table's scale differs from the bands' by a constant, and on theirs that row is at 5.36 eV.

With the PAW file's arbitrary constant, the hole changes the energy by (-288.838) − (-602.968) = 314.130 eV, and the lowest empty level is at 3.409 eV. So on the scale with that constant, which isn't the photon's energy, the transitions begin at 317.539 eV. This site stands for As1.

A hole in As2's 1s shell, on a 3×3×2 mesh. The settings with the hole are below, and then the last cycles without it and with it.

```
ENCUT = 450
LREAL = Auto
NBANDS = 233
ISMEAR = 0
SIGMA = 0.03
METAGGA = R2SCAN
ICORELEVEL = 2
CLNT = 3
CLN = 1
CLL = 0
CLZ = 1
NELECT = 448.0

       N       E                     dE             d eps       ncg     rms          rms(c)
DAV:   7    -0.602969180022E+03   -0.20467E-04   -0.14219E-03  5370   0.177E-01    0.407E-02
DAV:   8    -0.602969195429E+03   -0.15407E-04   -0.30469E-04  5040   0.137E-01
   1 F= -.60296920E+03 E0= -.60296920E+03  d E =-.319388E-18

       N       E                     dE             d eps       ncg     rms          rms(c)
DAV:  13    -0.288312938489E+03   -0.33295E-03   -0.19304E-03  5235   0.166E-01    0.323E-01
DAV:  14    -0.288312927934E+03    0.10554E-04   -0.28434E-05  2880   0.162E-02
   1 F= -.28831293E+03 E0= -.28831288E+03  d E =-.924482E-04
```

The transitions use 900 bands on a 3×3×3 mesh, and are amplified 5e+06 times. These are VASP's rows round the strongest, with the energy in eV on its own scale and ε₂ along xx, yy and zz, cut of the off-diagonal columns, which aren't used:

```
  11724.586485018297      0.349068552402      0.318301220469      1.420392101776
  11724.610638524213      0.291533426732      0.293188020463      1.341987729323
  11724.634792030129      0.244649452635      0.274468065450      1.320023014716
  11724.658945536044      0.255294621474      0.315882177370      1.444353010741
  11724.683099041962      0.367991818589      0.433119653076      1.783886953315
  11724.707252547878      0.560715093925      0.592924471954      2.156264808524
  11724.731406053794      0.748799857197      0.728400642107      2.123023514255
  11724.755559559710      0.868299226068      0.797074087729      1.601045340628
  11724.779713065625      0.917250875094      0.825175698421      1.014592748850
  11724.803866571541      0.919649575270      0.843797411060      0.700877842697
  11724.828020077457      0.867738647058      0.821170621361      0.648070752302
  11724.852173583375      0.769958141453      0.754736569826      0.792481495512
  11724.876327089290      0.698828451097      0.705599271584      1.107821766259
```

In the strongest row the mean of xx, yy and zz is 1.2, so before any further broadening σ = 11724.7 eV × (1.2/5e+06) × 1109 Å³/(ħc = 1973.3 eV Å) = 0.158 Mb, as 1 Å² is 100 Mb. The table's scale differs from the bands' by a constant, and on theirs that row is at 6.64 eV.

With the PAW file's arbitrary constant, the hole changes the energy by (-288.313) − (-602.969) = 314.656 eV, and the lowest empty level is at 3.062 eV. So on the scale with that constant, which isn't the photon's energy, the transitions begin at 317.719 eV. This site stands for As2.

### Na4Zn3Se5, a competing phase

Within 0.02 Å its space group is Pnma, and its cell of 48 atoms has these vectors in Å, which fix x, y and z: a₁ = (0.0000, -4.1098, 0.0000); a₂ = (-13.5096, 0.0000, 0.0000); a₃ = (0.0000, 0.0000, -19.1456). Each atom's number in VASP's tables for this cell (a supercell has its own), its site and its fractional coordinates are:

(This output is printed above, under “Field gradients at the nuclei of NaZn2AsSe, polymorph F1”.)

(This table is printed above, under “Field gradients at the nuclei of NaZn2AsSe, polymorph F1”.)

Its holes are made in a supercell of 96 atoms, in which a hole's images lie at least 8.2 Å away. The electron leaves the cell, whose charge a uniform background cancels.

With this electronic permittivity, from r²SCAN for independent particles, the images' energy is 0.225 eV.

(This output is printed above, under “Core-level photoemission of NaZn2AsSe, polymorph F1”.)

A hole in Na1's 1s shell, on a 2×2×1 mesh. The settings with the hole are below, and then the last cycles without it and with it.

(This output is printed above, under “Core-level photoemission of NaZn2AsSe, polymorph F1”.)

The transitions use 1500 bands on a 3×2×2 mesh, and are amplified 40000 times. These are VASP's rows round the strongest, with the energy in eV on its own scale and ε₂ along xx, yy and zz, cut of the off-diagonal columns, which aren't used:

```
   1038.528710903501      0.023791118679      0.027810014907      0.176109329594
   1038.553904424937      0.033045701125      0.017328093029      0.218378403499
   1038.579097946374      0.040642792375      0.025898144925      0.204560930699
   1038.604291467811      0.046995961208      0.045619078165      0.184133425468
   1038.629484989248      0.049380698169      0.069068138844      0.207778234651
   1038.654678510684      0.047088785694      0.099354340929      0.257483154245
   1038.679872032121      0.044155855041      0.135240383040      0.265031351772
   1038.705065553558      0.041206868244      0.148490026810      0.202750991477
   1038.730259074995      0.036168790293      0.114243613738      0.122791143077
   1038.755452596431      0.030023674814      0.058473319013      0.074377496612
   1038.780646117868      0.024156085588      0.022457969963      0.053249484982
   1038.805839639305      0.017285176814      0.011626706675      0.038166848834
   1038.831033160742      0.010146689521      0.013008561407      0.027173762235
```

In the strongest row the mean of xx, yy and zz is 0.148, so before any further broadening σ = 1038.7 eV × (0.148/40000) × 2126 Å³/(ħc = 1973.3 eV Å) = 0.414 Mb, as 1 Å² is 100 Mb. The table's scale differs from the bands' by a constant, and on theirs that row is at 4.93 eV.

With the PAW file's arbitrary constant, the hole changes the energy by (-1187.734) − (-1003.994) = -183.740 eV, and the lowest empty level is at 3.336 eV. So on the scale with that constant, which isn't the photon's energy, the transitions begin at -180.404 eV. This site stands for Na1.

A hole in Na2's 1s shell, on a 2×2×1 mesh. The settings with the hole are below, and then the last cycles without it and with it.

(This output is printed above, under “Core-level photoemission of NaZn2AsSe, polymorph F1”.)

The transitions use 1500 bands on a 3×2×2 mesh, and are amplified 40000 times. These are VASP's rows round the strongest, with the energy in eV on its own scale and ε₂ along xx, yy and zz, cut of the off-diagonal columns, which aren't used:

```
   1038.622808052954      0.093256747280      0.097824333703      0.088791600889
   1038.648100082085      0.057710801690      0.067007133785      0.059049060416
   1038.673392111215      0.031960775115      0.060214085643      0.048232063347
   1038.698684140345      0.031683439017      0.114960081234      0.096791709664
   1038.723976169475      0.053375108658      0.215581594921      0.204455138355
   1038.749268198605      0.078632807792      0.282511936438      0.299837727803
   1038.774560227736      0.101615455054      0.278328008659      0.296102301087
   1038.799852256866      0.127218822028      0.248884504064      0.205400464572
   1038.825144285996      0.140363587019      0.224876478563      0.121455127544
   1038.850436315126      0.125273919483      0.208993264430      0.099714989365
   1038.875728344256      0.101124879639      0.203857566389      0.125743081209
   1038.901020373387      0.095909631057      0.182089465204      0.161854624229
   1038.926312402517      0.104035413263      0.127877082576      0.196096939385
```

In the strongest row the mean of xx, yy and zz is 0.225, so before any further broadening σ = 1038.8 eV × (0.225/40000) × 2126 Å³/(ħc = 1973.3 eV Å) = 0.631 Mb, as 1 Å² is 100 Mb. The table's scale differs from the bands' by a constant, and on theirs that row is at 5.03 eV.

With the PAW file's arbitrary constant, the hole changes the energy by (-1186.832) − (-1004.028) = -182.804 eV, and the lowest empty level is at 2.664 eV. So on the scale with that constant, which isn't the photon's energy, the transitions begin at -180.140 eV. This site stands for Na2.

A hole in Na3's 1s shell, on a 2×2×1 mesh. The settings with the hole are below, and then the last cycles without it and with it.

(This output is printed above, under “Core-level photoemission of NaZn2AsSe, polymorph F1”.)

The transitions use 1500 bands on a 3×2×2 mesh, and are amplified 40000 times. These are VASP's rows round the strongest, with the energy in eV on its own scale and ε₂ along xx, yy and zz, cut of the off-diagonal columns, which aren't used:

```
   1041.183021933467      0.140273371054      0.053423438592      0.094562516871
   1041.208251919478      0.125429584241      0.051626004033      0.098791087690
   1041.233481905488      0.093068921152      0.057134111247      0.096679435510
   1041.258711891498      0.066876562540      0.086217259695      0.090067469877
   1041.283941877509      0.067460097351      0.145219629390      0.088476225149
   1041.309171863519      0.091135481652      0.196617637584      0.090114115144
   1041.334401849530      0.116403673447      0.193575427681      0.082793830268
   1041.359631835540      0.128354843660      0.157988064264      0.073192174386
   1041.384861821551      0.127990455761      0.140362967395      0.079970715447
   1041.410091807561      0.118356584412      0.134638230271      0.099599667493
   1041.435321793572      0.102693928194      0.115598236080      0.107063349258
   1041.460551779582      0.093883488273      0.093228000210      0.091693569084
   1041.485781765592      0.099535791981      0.082647592865      0.068653349681
```

In the strongest row the mean of xx, yy and zz is 0.131, so before any further broadening σ = 1041.3 eV × (0.131/40000) × 2126 Å³/(ħc = 1973.3 eV Å) = 0.367 Mb, as 1 Å² is 100 Mb. The table's scale differs from the bands' by a constant, and on theirs that row is at 7.59 eV.

With the PAW file's arbitrary constant, the hole changes the energy by (-1187.315) − (-1004.013) = -183.301 eV, and the lowest empty level is at 3.079 eV. So on the scale with that constant, which isn't the photon's energy, the transitions begin at -180.223 eV. This site stands for Na3.

A hole in Na4's 1s shell, on a 2×2×1 mesh. The settings with the hole are below, and then the last cycles without it and with it.

(This output is printed above, under “Core-level photoemission of NaZn2AsSe, polymorph F1”.)

The transitions use 1500 bands on a 3×2×2 mesh, and are amplified 40000 times. These are VASP's rows round the strongest, with the energy in eV on its own scale and ε₂ along xx, yy and zz, cut of the off-diagonal columns, which aren't used:

```
   1039.100651628217      0.051770782308      0.007292155668      0.048067583990
   1039.125855088637      0.077667399710      0.016885184144      0.051195392221
   1039.151058549057      0.117967106835      0.036529253931      0.066235171487
   1039.176262009477      0.137639566564      0.063942724184      0.080840058885
   1039.201465469898      0.145639885313      0.089524151064      0.099649829892
   1039.226668930318      0.173827261626      0.096044044252      0.131392019995
   1039.251872390738      0.198588060480      0.077343178231      0.159070901878
   1039.277075851158      0.174866862021      0.050214513948      0.156113710757
   1039.302279311578      0.122878869803      0.032731236658      0.126891294741
   1039.327482771998      0.091521669803      0.026748848986      0.099033537731
   1039.352686232419      0.090091553300      0.024244668027      0.091443807522
   1039.377889692839      0.102278651678      0.021083294886      0.104703270085
   1039.403093153259      0.115887468906      0.020078040828      0.121971347990
```

In the strongest row the mean of xx, yy and zz is 0.145, so before any further broadening σ = 1039.3 eV × (0.145/40000) × 2126 Å³/(ħc = 1973.3 eV Å) = 0.406 Mb, as 1 Å² is 100 Mb. The table's scale differs from the bands' by a constant, and on theirs that row is at 5.50 eV.

With the PAW file's arbitrary constant, the hole changes the energy by (-1187.590) − (-1004.009) = -183.581 eV, and the lowest empty level is at 3.247 eV. So on the scale with that constant, which isn't the photon's energy, the transitions begin at -180.334 eV. This site stands for Na4.

A hole in Zn1's 1s shell, on a 2×2×1 mesh. The settings with the hole are below, and then the last cycles without it and with it.

```
ENCUT = 450
LREAL = Auto
NBANDS = 295
ISMEAR = 0
SIGMA = 0.03
METAGGA = R2SCAN
ICORELEVEL = 2
CLNT = 2
CLN = 1
CLL = 0
CLZ = 1
NELECT = 560.0

       N       E                     dE             d eps       ncg     rms          rms(c)
DAV:   8    -0.100403449797E+04   -0.13825E-03   -0.74761E-04  2190   0.158E-01    0.456E-02
DAV:   9    -0.100403448442E+04    0.13542E-04   -0.37363E-04  1950   0.895E-02
   1 F= -.10040345E+04 E0= -.10040345E+04  d E =-.113329E-17

       N       E                     dE             d eps       ncg     rms          rms(c)
DAV:  10    -0.110046144679E+04   -0.23955E-03   -0.46072E-03  2835   0.316E-01    0.128E-01
DAV:  11    -0.110046143977E+04    0.70268E-05   -0.38915E-04  2205   0.650E-02
   1 F= -.11004614E+04 E0= -.11004614E+04  d E =-.130193E-20
```

The transitions use 1500 bands on a 3×2×2 mesh, and are amplified 4e+06 times. These are VASP's rows round the strongest, with the energy in eV on its own scale and ε₂ along xx, yy and zz, cut of the off-diagonal columns, which aren't used:

```
   9529.736138331476      0.368387633658      0.506504411507      0.122327993997
   9529.760201626130      0.603928630138      0.373782514056      0.186189842960
   9529.784264920785      0.741656618496      0.353679586176      0.239076893140
   9529.808328215440      0.741859713420      0.414213763540      0.267067614673
   9529.832391510094      0.698176887786      0.578145609836      0.318000837086
   9529.856454804749      0.650371935498      0.789336834783      0.412871924904
   9529.880518099402      0.582915271817      0.848431777838      0.493271271935
   9529.904581394057      0.525634771629      0.671412700166      0.513711218079
   9529.928644688713      0.469361581466      0.434099174388      0.492857963202
   9529.952707983366      0.379223293635      0.308650032565      0.458741428809
   9529.976771278021      0.328599366818      0.284906784194      0.421085394384
   9530.000834572675      0.417101684679      0.289241414111      0.380243445806
   9530.024897867330      0.560946044926      0.285373117207      0.341982231302
```

In the strongest row the mean of xx, yy and zz is 0.642, so before any further broadening σ = 9529.9 eV × (0.642/4e+06) × 2126 Å³/(ħc = 1973.3 eV Å) = 0.165 Mb, as 1 Å² is 100 Mb. The table's scale differs from the bands' by a constant, and on theirs that row is at 4.94 eV.

With the PAW file's arbitrary constant, the hole changes the energy by (-1100.461) − (-1004.034) = -96.427 eV, and the lowest empty level is at 2.879 eV. So on the scale with that constant, which isn't the photon's energy, the transitions begin at -93.548 eV. This site stands for Zn1.

A hole in Zn2's 1s shell, on a 2×2×1 mesh. The settings with the hole are below, and then the last cycles without it and with it.

```
ENCUT = 450
LREAL = Auto
NBANDS = 295
ISMEAR = 0
SIGMA = 0.03
METAGGA = R2SCAN
ICORELEVEL = 2
CLNT = 2
CLN = 1
CLL = 0
CLZ = 1
NELECT = 560.0

       N       E                     dE             d eps       ncg     rms          rms(c)
DAV:   8    -0.100403468552E+04   -0.12733E-03   -0.90529E-04  2910   0.171E-01    0.459E-02
DAV:   9    -0.100403465647E+04    0.29042E-04   -0.25137E-04  1590   0.807E-02
   1 F= -.10040347E+04 E0= -.10040347E+04  d E =-.642685E-19
the core state eigenenergies are
  33-  1s  -9583.2828  2s  -1173.3982  2p  -1020.3178  3s   -132.1194  3p    -85.5094

       N       E                     dE             d eps       ncg     rms          rms(c)
DAV:  17    -0.110040217703E+04    0.12672E-03   -0.18665E-04  1785   0.735E-02    0.424E-02
DAV:  18    -0.110040216452E+04    0.12504E-04   -0.46674E-04  2220   0.686E-02
   1 F= -.11004022E+04 E0= -.11004022E+04  d E =-.142715E-12
```

The transitions use 1500 bands on a 3×2×2 mesh, and are amplified 4e+06 times. These are VASP's rows round the strongest, with the energy in eV on its own scale and ε₂ along xx, yy and zz, cut of the off-diagonal columns, which aren't used:

```
   9529.749686774720      0.666497326652      0.334431714793      0.215544586311
   9529.773751014844      0.795263127097      0.381270213298      0.147925255655
   9529.797815254969      0.850079458097      0.440941222685      0.213950284215
   9529.821879495094      0.854812685672      0.507233265709      0.320007516561
   9529.845943735218      0.774411245186      0.636363499119      0.403853104261
   9529.870007975342      0.651980374947      0.836511127258      0.450685710213
   9529.894072215466      0.543389587485      1.019620144814      0.441355137133
   9529.918136455590      0.444802941315      1.159910103895      0.393373284572
   9529.942200695714      0.362844715275      1.245454697099      0.370723186528
   9529.966264935840      0.297249296314      1.143667703080      0.372096372669
   9529.990329175964      0.224346266740      0.859269057885      0.353917981164
   9530.014393416088      0.148127046545      0.612654035207      0.327549800311
   9530.038457656212      0.093087170826      0.527267000698      0.306380384757
```

In the strongest row the mean of xx, yy and zz is 0.668, so before any further broadening σ = 9529.9 eV × (0.668/4e+06) × 2126 Å³/(ħc = 1973.3 eV Å) = 0.171 Mb, as 1 Å² is 100 Mb. The table's scale differs from the bands' by a constant, and on theirs that row is at 4.95 eV.

With the PAW file's arbitrary constant, the hole changes the energy by (-1100.402) − (-1004.035) = -96.368 eV, and the lowest empty level is at 2.825 eV. So on the scale with that constant, which isn't the photon's energy, the transitions begin at -93.542 eV. This site stands for Zn2.

A hole in Zn3's 1s shell, on a 2×2×1 mesh. The settings with the hole are below, and then the last cycles without it and with it.

```
ENCUT = 450
LREAL = Auto
NBANDS = 295
ISMEAR = 0
SIGMA = 0.03
METAGGA = R2SCAN
ICORELEVEL = 2
CLNT = 2
CLN = 1
CLL = 0
CLZ = 1
NELECT = 560.0

       N       E                     dE             d eps       ncg     rms          rms(c)
DAV:   8    -0.100403472647E+04   -0.12493E-03   -0.89544E-04  2460   0.176E-01    0.439E-02
DAV:   9    -0.100403468561E+04    0.40865E-04   -0.38811E-04  2040   0.920E-02
   1 F= -.10040347E+04 E0= -.10040347E+04  d E =-.199474E-17

       N       E                     dE             d eps       ncg     rms          rms(c)
DAV:  15    -0.110035414094E+04   -0.18098E-04   -0.11027E-03  2730   0.127E-01    0.753E-02
DAV:  16    -0.110035413872E+04    0.22252E-05   -0.13089E-04  1575   0.411E-02
   1 F= -.11003541E+04 E0= -.11003541E+04  d E =-.209993E-17
```

The transitions use 1500 bands on a 3×2×2 mesh, and are amplified 4e+06 times. These are VASP's rows round the strongest, with the energy in eV on its own scale and ε₂ along xx, yy and zz, cut of the off-diagonal columns, which aren't used:

```
   9529.571712542185      0.193976455591      0.004034120234      0.041965276805
   9529.595777752940      0.389600195085      0.012532884235      0.063561867454
   9529.619842963697      0.742994906881      0.029753337713      0.102088903072
   9529.643908174452      1.148936497999      0.054790993084      0.160289587370
   9529.667973385207      1.463203622839      0.097175099457      0.249509172640
   9529.692038595962      1.627179990314      0.174286081923      0.382192152275
   9529.716103806717      1.542556872922      0.269621251614      0.526120657192
   9529.740169017472      1.189797657197      0.330325871976      0.604793650925
   9529.764234228227      0.782373016715      0.329270603316      0.585467583841
   9529.788299438982      0.499498665861      0.308818505871      0.507155974564
   9529.812364649737      0.329513349746      0.349097266963      0.400313655673
   9529.836429860492      0.214081823144      0.463303128987      0.272968986813
   9529.860495071247      0.133506181811      0.568849609166      0.156150058943
```

In the strongest row the mean of xx, yy and zz is 0.779, so before any further broadening σ = 9529.7 eV × (0.779/4e+06) × 2126 Å³/(ħc = 1973.3 eV Å) = 0.2 Mb, as 1 Å² is 100 Mb. The table's scale differs from the bands' by a constant, and on theirs that row is at 4.77 eV.

With the PAW file's arbitrary constant, the hole changes the energy by (-1100.354) − (-1004.035) = -96.319 eV, and the lowest empty level is at 2.831 eV. So on the scale with that constant, which isn't the photon's energy, the transitions begin at -93.488 eV. This site stands for Zn3.

A hole in Se2's 1s shell, on a 2×2×1 mesh. The settings with the hole are below, and then the last cycles without it and with it.

```
ENCUT = 450
LREAL = Auto
NBANDS = 295
ISMEAR = 0
SIGMA = 0.03
METAGGA = R2SCAN
ICORELEVEL = 2
CLNT = 3
CLN = 1
CLL = 0
CLZ = 1
NELECT = 560.0

       N       E                     dE             d eps       ncg     rms          rms(c)
DAV:   8    -0.100404120740E+04   -0.17942E-03   -0.46586E-04  2010   0.111E-01    0.315E-02
DAV:   9    -0.100404118387E+04    0.23525E-04   -0.20316E-04  1470   0.719E-02
   1 F= -.10040412E+04 E0= -.10040412E+04  d E =-.191051E-17

       N       E                     dE             d eps       ncg     rms          rms(c)
DAV:  14    -0.699459319551E+03   -0.70966E-04   -0.12587E-03  2655   0.144E-01    0.656E-02
DAV:  15    -0.699459314247E+03    0.53039E-05   -0.71936E-05  1470   0.357E-02
   1 F= -.69945931E+03 E0= -.69945931E+03  d E =-.229899E-14
```

The transitions use 1500 bands on a 3×2×2 mesh, and are amplified 6e+06 times. These are VASP's rows round the strongest, with the energy in eV on its own scale and ε₂ along xx, yy and zz, cut of the off-diagonal columns, which aren't used:

```
  12507.901843157044      0.043773405247      0.000065541101      0.084260921756
  12507.926073863200      0.027116998762      0.000010585549      0.067183800606
  12507.950304569356      0.045971071276      0.000030469415      0.070701602855
  12507.974535275514      0.166102015961      0.000124478354      0.111848128017
  12507.998765981671      0.471701059022      0.000322521808      0.210654016790
  12508.022996687827      0.915678210978      0.000526942534      0.349642549782
  12508.047227393983      1.224215805324      0.000568994411      0.439045157217
  12508.071458100139      1.138432854856      0.000595174668      0.398440272490
  12508.095688806297      0.739258940028      0.001365078726      0.263811164863
  12508.119919512454      0.351421665132      0.003950812300      0.144745414408
  12508.144150218610      0.161308730566      0.008254033041      0.094136005621
  12508.168380924766      0.115372645957      0.011600799719      0.086515811424
  12508.192611630922      0.107240201131      0.010975156257      0.089184724712
```

In the strongest row the mean of xx, yy and zz is 0.555, so before any further broadening σ = 12508.0 eV × (0.555/6e+06) × 2126 Å³/(ħc = 1973.3 eV Å) = 0.125 Mb, as 1 Å² is 100 Mb. The table's scale differs from the bands' by a constant, and on theirs that row is at 4.51 eV.

With the PAW file's arbitrary constant, the hole changes the energy by (-699.459) − (-1004.041) = 304.582 eV, and the lowest empty level is at 3.280 eV. So on the scale with that constant, which isn't the photon's energy, the transitions begin at 307.862 eV. This site stands for Se2.

A hole in Se3's 1s shell, on a 2×2×1 mesh. The settings with the hole are below, and then the last cycles without it and with it.

```
ENCUT = 450
LREAL = Auto
NBANDS = 295
ISMEAR = 0
SIGMA = 0.03
METAGGA = R2SCAN
ICORELEVEL = 2
CLNT = 3
CLN = 1
CLL = 0
CLZ = 1
NELECT = 560.0

       N       E                     dE             d eps       ncg     rms          rms(c)
DAV:   8    -0.100403961255E+04   -0.17501E-03   -0.44730E-04  2010   0.108E-01    0.318E-02
DAV:   9    -0.100403959015E+04    0.22400E-04   -0.20267E-04  1470   0.729E-02
   1 F= -.10040396E+04 E0= -.10040396E+04  d E =-.224970E-17

       N       E                     dE             d eps       ncg     rms          rms(c)
DAV:  11    -0.699279476184E+03   -0.96616E-04   -0.25181E-03  2640   0.114E-01    0.167E-01
DAV:  12    -0.699279404140E+03    0.72045E-04   -0.19529E-04  1935   0.169E-01
   1 F= -.69927940E+03 E0= -.69927940E+03  d E =-.733592E-11
```

The transitions use 1500 bands on a 3×2×2 mesh, and are amplified 6e+06 times. These are VASP's rows round the strongest, with the energy in eV on its own scale and ε₂ along xx, yy and zz, cut of the off-diagonal columns, which aren't used:

```
  12507.413396931001      0.004662535159      0.169486489175      0.032001349561
  12507.437625690804      0.012355822425      0.454568011513      0.067456397151
  12507.461854450607      0.021590563414      0.787964893673      0.103556794563
  12507.486083210410      0.026276417500      0.917252527053      0.115743945224
  12507.510311970213      0.028625792624      0.843261420093      0.110086330250
  12507.534540730016      0.039300821499      0.867231910143      0.121972346449
  12507.558769489819      0.055779634488      1.012282490480      0.146200109087
  12507.582998249622      0.058596590398      0.938416233399      0.134819381232
  12507.607227009426      0.042584402326      0.577054057567      0.083231652971
  12507.631455769229      0.027270147066      0.225432070317      0.036349098905
  12507.655684529032      0.026950167558      0.055470870161      0.017288398698
  12507.679913288835      0.034094973546      0.008582009676      0.013818181322
  12507.704142048638      0.035544425172      0.000834368199      0.011879091639
```

In the strongest row the mean of xx, yy and zz is 0.405, so before any further broadening σ = 12507.6 eV × (0.405/6e+06) × 2126 Å³/(ħc = 1973.3 eV Å) = 0.0909 Mb, as 1 Å² is 100 Mb. The table's scale differs from the bands' by a constant, and on theirs that row is at 4.02 eV.

With the PAW file's arbitrary constant, the hole changes the energy by (-699.279) − (-1004.040) = 304.760 eV, and the lowest empty level is at 3.054 eV. So on the scale with that constant, which isn't the photon's energy, the transitions begin at 307.814 eV. This site stands for Se3.

A hole in Se4's 1s shell, on a 2×2×1 mesh. The settings with the hole are below, and then the last cycles without it and with it.

```
ENCUT = 450
LREAL = Auto
NBANDS = 295
ISMEAR = 0
SIGMA = 0.03
METAGGA = R2SCAN
ICORELEVEL = 2
CLNT = 3
CLN = 1
CLL = 0
CLZ = 1
NELECT = 560.0

       N       E                     dE             d eps       ncg     rms          rms(c)
DAV:   8    -0.100404077579E+04   -0.18102E-03   -0.46023E-04  2010   0.112E-01    0.312E-02
DAV:   9    -0.100404075585E+04    0.19935E-04   -0.20513E-04  1485   0.743E-02
   1 F= -.10040408E+04 E0= -.10040408E+04  d E =-.292625E-17

       N       E                     dE             d eps       ncg     rms          rms(c)
DAV:  14    -0.699490313941E+03   -0.28067E-03   -0.10900E-02  2565   0.183E-01    0.174E-01
DAV:  15    -0.699490316223E+03   -0.22821E-05   -0.72065E-04  2625   0.132E-01
   1 F= -.69949032E+03 E0= -.69949032E+03  d E =-.127603E-10
```

The transitions use 1500 bands on a 3×2×2 mesh, and are amplified 6e+06 times. These are VASP's rows round the strongest, with the energy in eV on its own scale and ε₂ along xx, yy and zz, cut of the off-diagonal columns, which aren't used:

```
  12508.023352879802      0.023087641747      0.000023598813      0.029440788156
  12508.047580318036      0.024286627057      0.000211843531      0.030417583258
  12508.071807756271      0.061494219372      0.001210466817      0.059317344661
  12508.096035194505      0.220111960942      0.004451559735      0.178127228684
  12508.120262632739      0.575034013163      0.010737451588      0.451155829544
  12508.144490070976      0.988053626659      0.017507652805      0.804502738773
  12508.168717509210      1.111994419355      0.020081258684      0.974363021454
  12508.192944947445      0.831330084208      0.016766129029      0.801087230154
  12508.217172385679      0.424826010274      0.010238911175      0.455899761307
  12508.241399823914      0.157315345971      0.004444285224      0.194386438280
  12508.265627262148      0.050111759652      0.001336685559      0.082161425454
  12508.289854700382      0.023928099390      0.000406589127      0.047997502390
  12508.314082138617      0.028269239996      0.000643977216      0.033468350240
```

In the strongest row the mean of xx, yy and zz is 0.702, so before any further broadening σ = 12508.2 eV × (0.702/6e+06) × 2126 Å³/(ħc = 1973.3 eV Å) = 0.158 Mb, as 1 Å² is 100 Mb. The table's scale differs from the bands' by a constant, and on theirs that row is at 4.63 eV.

With the PAW file's arbitrary constant, the hole changes the energy by (-699.490) − (-1004.041) = 304.550 eV, and the lowest empty level is at 3.293 eV. So on the scale with that constant, which isn't the photon's energy, the transitions begin at 307.843 eV. This site stands for Se4.

A hole in Se5's 1s shell, on a 2×2×1 mesh. The settings with the hole are below, and then the last cycles without it and with it.

```
ENCUT = 450
LREAL = Auto
NBANDS = 295
ISMEAR = 0
SIGMA = 0.03
METAGGA = R2SCAN
ICORELEVEL = 2
CLNT = 3
CLN = 1
CLL = 0
CLZ = 1
NELECT = 560.0

       N       E                     dE             d eps       ncg     rms          rms(c)
DAV:   8    -0.100404064527E+04   -0.17653E-03   -0.44111E-04  2010   0.108E-01    0.312E-02
DAV:   9    -0.100404062846E+04    0.16808E-04   -0.19147E-04  1470   0.724E-02
   1 F= -.10040406E+04 E0= -.10040406E+04  d E =-.147864E-17

       N       E                     dE             d eps       ncg     rms          rms(c)
DAV:  11    -0.698963015253E+03    0.24199E-03   -0.15049E-02  2595   0.250E-01    0.338E-01
DAV:  12    -0.698963066159E+03   -0.50906E-04   -0.90166E-04  2685   0.138E-01
   1 F= -.69896307E+03 E0= -.69896307E+03  d E =-.227347E-12
```

The transitions use 1500 bands on a 3×2×2 mesh, and are amplified 6e+06 times. These are VASP's rows round the strongest, with the energy in eV on its own scale and ε₂ along xx, yy and zz, cut of the off-diagonal columns, which aren't used:

```
  12507.401870043313      0.056278259015      0.594233709117      0.154392644354
  12507.426105603074      0.073952076563      0.809590802838      0.188618465839
  12507.450341162832      0.095262493072      0.706621474607      0.158999448997
  12507.474576722590      0.110025583668      0.454839511452      0.105303792047
  12507.498812282349      0.115573126730      0.419460887624      0.096021642649
  12507.523047842109      0.116341871987      0.688976908248      0.144904509238
  12507.547283401867      0.098158395721      0.940926147853      0.187945627939
  12507.571518961626      0.058510374549      0.830425777181      0.161111248152
  12507.595754521386      0.023144119463      0.459741366709      0.087577503958
  12507.619990081144      0.009027816570      0.159196737022      0.030494239441
  12507.644225640903      0.015999255714      0.034470014356      0.009251209223
  12507.668461200663      0.041431276637      0.004666846610      0.009335763997
  12507.692696760421      0.071395349611      0.000395074385      0.016229913542
```

In the strongest row the mean of xx, yy and zz is 0.409, so before any further broadening σ = 12507.5 eV × (0.409/6e+06) × 2126 Å³/(ħc = 1973.3 eV Å) = 0.0919 Mb, as 1 Å² is 100 Mb. The table's scale differs from the bands' by a constant, and on theirs that row is at 4.01 eV.

With the PAW file's arbitrary constant, the hole changes the energy by (-698.963) − (-1004.041) = 305.078 eV, and the lowest empty level is at 3.062 eV. So on the scale with that constant, which isn't the photon's energy, the transitions begin at 308.140 eV. This site stands for Se1, Se5.

### ZnSe, a competing phase

Within 0.02 Å its space group is F-43m, and its cell of 2 atoms has these vectors in Å, which fix x, y and z: a₁ = (0.0000, 2.8263, 2.8263); a₂ = (2.8263, 0.0000, 2.8263); a₃ = (2.8263, 2.8263, 0.0000). Each atom's number in VASP's tables for this cell (a supercell has its own), its site and its fractional coordinates are:

```
  1 Zn1   0.75000 0.75000 0.75000
  2 Se1   0.50000 0.50000 0.50000
```

| Site | Atoms in the cell | Neighbours (within 1.2 times either atom's nearest, as they are or scaled by covalent radii, with no atom but hydrogen between; a cation among anions lists only those) |
| --- | --- | --- |
| Zn1 | 1 | 4 Se at 2.45 Å |
| Se1 | 1 | 4 Zn at 2.45 Å |

Its holes are made in a supercell of 26 atoms, in which a hole's images lie at least 8.9 Å away. The electron leaves the cell, whose charge a uniform background cancels.

With this electronic permittivity, from r²SCAN for independent particles, the images' energy is 0.373 eV.

```
  frequency dependent      REAL DIELECTRIC FUNCTION (independent particle, no local field effects) density-density
     E(ev)        X           Y           Z
  ------------------------------------------------
    0.000000    6.654398    6.654398    6.654398
```

Only the diagonal is shown and used.

A hole in Zn1's 1s shell, on a 3×3×3 mesh. The settings with the hole are below, and then the last cycles without it and with it.

```
ENCUT = 450
LREAL = Auto
NBANDS = 125
ISMEAR = 0
SIGMA = 0.03
METAGGA = R2SCAN
ICORELEVEL = 2
CLNT = 1
CLN = 1
CLL = 0
CLZ = 1
NELECT = 234.0

       N       E                     dE             d eps       ncg     rms          rms(c)
DAV:   7    -0.323779654737E+03   -0.64555E-04   -0.30843E-04  2325   0.227E-01    0.260E-02
DAV:   8    -0.323779643436E+03    0.11302E-04   -0.33406E-05  1095   0.113E-01
   1 F= -.32377964E+03 E0= -.32377964E+03  d E =-.166774E-11

       N       E                     dE             d eps       ncg     rms          rms(c)
DAV:  10    -0.420468050248E+03    0.98093E-05   -0.32176E-04  2145   0.748E-02    0.272E-02
DAV:  11    -0.420468072341E+03   -0.22093E-04   -0.54970E-05  1395   0.615E-02
   1 F= -.42046807E+03 E0= -.42046807E+03  d E =-.177740E-20
```

The transitions use 480 bands on a 4×4×4 mesh, and are amplified 4e+06 times. These are VASP's rows round the strongest, with the energy in eV on its own scale and ε₂ along xx, yy and zz, cut of the off-diagonal columns, which aren't used:

```
   9532.034035164561      1.644146738146      1.644146738146      1.644146738146
   9532.058184144951      1.489931314269      1.489931314269      1.489931314269
   9532.082333125341      1.417089220495      1.417089220495      1.417089220495
   9532.106482105730      1.586441611381      1.586441611381      1.586441611381
   9532.130631086120      1.848500904419      1.848500904419      1.848500904419
   9532.154780066510      2.052265940921      2.052265940921      2.052265940921
   9532.178929046901      2.174634705145      2.174634705145      2.174634705145
   9532.203078027291      2.083842727027      2.083842727027      2.083842727027
   9532.227227007681      1.712180334376      1.712180334376      1.712180334376
   9532.251375988071      1.290309113103      1.290309113103      1.290309113103
   9532.275524968460      1.020893451316      1.020893451316      1.020893451316
   9532.299673948850      0.866762222407      0.866762222407      0.866762222407
   9532.323822929240      0.752454565162      0.752454565162      0.752454565162
```

In the strongest row the mean of xx, yy and zz is 2.17, so before any further broadening σ = 9532.2 eV × (2.17/4e+06) × 587 Å³/(ħc = 1973.3 eV Å) = 0.154 Mb, as 1 Å² is 100 Mb. The table's scale differs from the bands' by a constant, and on theirs that row is at 7.23 eV.

With the PAW file's arbitrary constant, the hole changes the energy by (-420.468) − (-323.780) = -96.688 eV, and the lowest empty level is at 3.193 eV. So on the scale with that constant, which isn't the photon's energy, the transitions begin at -93.495 eV. This site stands for Zn1.

A hole in Se1's 1s shell, on a 3×3×3 mesh. The settings with the hole are below, and then the last cycles without it and with it.

```
ENCUT = 450
LREAL = Auto
NBANDS = 125
ISMEAR = 0
SIGMA = 0.03
METAGGA = R2SCAN
ICORELEVEL = 2
CLNT = 2
CLN = 1
CLL = 0
CLZ = 1
NELECT = 234.0

       N       E                     dE             d eps       ncg     rms          rms(c)
DAV:   7    -0.323786615763E+03   -0.52195E-04   -0.48770E-04  1980   0.215E-01    0.355E-02
DAV:   8    -0.323786607245E+03    0.85182E-05   -0.70283E-05  1305   0.119E-01
   1 F= -.32378661E+03 E0= -.32378661E+03  d E =-.171574E-11

       N       E                     dE             d eps       ncg     rms          rms(c)
DAV:  11    -0.187423547249E+02   -0.12558E-04   -0.51666E-04  1815   0.112E-01    0.183E-02
DAV:  12    -0.187423449606E+02    0.97643E-05   -0.68911E-05  1680   0.338E-02
   1 F= -.18742345E+02 E0= -.18742345E+02  d E =-.287570E-19
```

The transitions use 480 bands on a 4×4×4 mesh, and are amplified 6e+06 times. These are VASP's rows round the strongest, with the energy in eV on its own scale and ε₂ along xx, yy and zz, cut of the off-diagonal columns, which aren't used:

```
  12508.690755355487      1.129682413127      1.129682413127      1.129682413127
  12508.715061378996      0.907348706425      0.907348706425      0.907348706425
  12508.739367402508      0.696864256441      0.696864256441      0.696864256441
  12508.763673426018      0.651363681862      0.651363681862      0.651363681862
  12508.787979449527      0.861822768425      0.861822768425      0.861822768425
  12508.812285473037      1.235677676239      1.235677676239      1.235677676239
  12508.836591496549      1.482540425319      1.482540425319      1.482540425319
  12508.860897520059      1.437204619062      1.437204619062      1.437204619062
  12508.885203543568      1.300594461750      1.300594461750      1.300594461750
  12508.909509567078      1.243754651874      1.243754651874      1.243754651874
  12508.933815590590      1.172881408412      1.172881408412      1.172881408412
  12508.958121614100      1.083579166439      1.083579166439      1.083579166439
  12508.982427637609      1.068966547776      1.068966547776      1.068966547776
```

In the strongest row the mean of xx, yy and zz is 1.48, so before any further broadening σ = 12508.8 eV × (1.48/6e+06) × 587 Å³/(ħc = 1973.3 eV Å) = 0.0919 Mb, as 1 Å² is 100 Mb. The table's scale differs from the bands' by a constant, and on theirs that row is at 5.30 eV.

With the PAW file's arbitrary constant, the hole changes the energy by (-18.742) − (-323.787) = 305.044 eV, and the lowest empty level is at 3.087 eV. So on the scale with that constant, which isn't the photon's energy, the transitions begin at 308.132 eV. This site stands for Se1.

### The spectra

Each is the mean over directions and sites, broadened by a Gaussian of 0.7 eV and a Lorentzian of 0.4 eV. Energies are counted from where the reference's curve first reaches half its greatest height. Two crystals' maxima need not be the same features. So the reference's whole curve is moved, in steps of 0.01 eV up to 4 either way, and scaled, until it fits the other best by least squares, leaving out the last 4 eV. The misfit is the root mean square of what is left, as a share of the curve's own, and the shift is given only where that is under 15%. Transitions are kept up to 20 eV above the lowest empty level, or until bands run out, so an edge with weak low states ends soon after its main peak. A charged cell's images would raise a tightly bound final state by their energy and lower a free one by as much, so they aren't corrected for. The error bar is the largest of the difference between two crystals' image energies, the fit's own uncertainty, taken as half the range of shifts whose misfit is within a tenth of the best, and the spectra's step of 0.05 eV.

#### Na

The curves' zero, the half height of NaZn4As3's, lies at -177.26 eV on the scale with the file's constant. The cross-sections are in Mb per atom.

| Energy (eV) | NaZn2AsSe (F1) | NaZn4As3 | Na4Zn3Se5 |
| --- | --- | --- | --- |
| -6.35 | 0.000578 | 0.000603 | 0.000554 |
| -6.10 | 0.000687 | 0.000718 | 0.000727 |
| -5.85 | 0.000816 | 0.000879 | 0.000894 |
| -5.60 | 0.000963 | 0.00107 | 0.00108 |
| -5.35 | 0.00113 | 0.00135 | 0.00129 |
| -5.10 | 0.00134 | 0.00165 | 0.00154 |
| -4.85 | 0.00159 | 0.00205 | 0.00185 |
| -4.60 | 0.00192 | 0.00258 | 0.00222 |
| -4.35 | 0.00237 | 0.00336 | 0.00265 |
| -4.10 | 0.00296 | 0.0044 | 0.00319 |
| -3.85 | 0.00361 | 0.00589 | 0.00389 |
| -3.60 | 0.00441 | 0.00832 | 0.00486 |
| -3.35 | 0.0055 | 0.0122 | 0.00633 |
| -3.10 | 0.00712 | 0.0179 | 0.00863 |
| -2.85 | 0.00979 | 0.0262 | 0.0122 |
| -2.60 | 0.0146 | 0.0392 | 0.0178 |
| -2.35 | 0.0244 | 0.0567 | 0.0269 |
| -2.10 | 0.0447 | 0.074 | 0.0423 |
| -1.85 | 0.0803 | 0.0872 | 0.0658 |
| -1.60 | 0.124 | 0.0972 | 0.0937 |
| -1.35 | 0.156 | 0.104 | 0.121 |
| -1.10 | 0.161 | 0.103 | 0.148 |
| -0.85 | 0.145 | 0.0973 | 0.174 |
| -0.60 | 0.125 | 0.0948 | 0.192 |
| -0.35 | 0.113 | 0.104 | 0.197 |
| -0.10 | 0.11 | 0.125 | 0.19 |
| +0.15 | 0.112 | 0.149 | 0.181 |
| +0.40 | 0.118 | 0.168 | 0.179 |
| +0.65 | 0.13 | 0.174 | 0.186 |
| +0.90 | 0.148 | 0.17 | 0.195 |
| +1.15 | 0.175 | 0.165 | 0.2 |
| +1.40 | 0.206 | 0.165 | 0.201 |
| +1.65 | 0.228 | 0.168 | 0.2 |
| +1.90 | 0.23 | 0.172 | 0.198 |
| +2.15 | 0.22 | 0.179 | 0.196 |
| +2.40 | 0.211 | 0.191 | 0.195 |
| +2.65 | 0.206 | 0.2 | 0.195 |
| +2.90 | 0.2 | 0.2 | 0.196 |
| +3.15 | 0.196 | 0.196 | 0.195 |
| +3.40 | 0.198 | 0.196 | 0.191 |
| +3.65 | 0.214 | 0.206 | 0.186 |
| +3.90 | 0.238 | 0.228 | 0.182 |
| +4.15 | 0.262 | 0.253 | 0.184 |
| +4.40 | 0.274 | 0.263 | 0.191 |
| +4.65 | 0.269 | 0.256 | 0.195 |
| +4.90 | 0.247 | 0.244 | 0.196 |
| +5.15 | 0.216 | 0.238 | 0.193 |
| +5.40 | 0.187 | 0.233 | 0.187 |
| +5.65 | 0.166 | 0.221 | 0.179 |
| +5.90 | 0.151 | 0.198 | 0.171 |
| +6.15 | 0.144 | 0.172 | 0.165 |
| +6.40 | 0.141 | 0.149 | 0.16 |
| +6.65 | 0.138 | 0.133 | 0.156 |
| +6.90 | 0.136 | 0.126 | 0.151 |
| +7.15 | 0.131 | 0.125 | 0.145 |
| +7.40 | 0.124 | 0.125 | 0.139 |
| +7.65 | 0.117 | 0.121 | 0.134 |
| +7.90 | 0.115 | 0.114 | 0.13 |
| +8.15 | 0.119 | 0.108 | 0.127 |
| +8.40 | 0.127 | 0.11 | 0.127 |
| +8.65 | 0.138 | 0.12 | 0.129 |
| +8.90 | 0.145 | 0.131 | 0.133 |
| +9.15 | 0.147 | 0.135 | 0.137 |
| +9.40 | 0.145 | 0.132 | 0.14 |
| +9.65 | 0.141 | 0.128 | 0.141 |
| +9.90 | 0.135 | 0.128 | 0.14 |
| +10.15 | 0.13 | 0.129 | 0.139 |
| +10.40 | 0.124 | 0.13 | 0.137 |
| +10.65 | 0.116 | 0.129 | 0.136 |
| +10.90 | 0.109 | 0.128 | 0.136 |
| +11.15 | 0.105 | 0.127 | 0.135 |
| +11.40 | 0.106 | 0.127 | 0.133 |
| +11.65 | 0.112 | 0.128 | 0.132 |
| +11.90 | 0.12 | 0.128 | 0.131 |
| +12.15 | 0.128 | 0.13 | 0.13 |
| +12.40 | 0.132 | 0.133 | 0.13 |
| +12.65 | 0.132 | 0.133 | 0.131 |
| +12.90 | 0.131 | 0.131 | 0.131 |
| +13.15 | 0.131 | 0.132 | 0.129 |
| +13.40 | 0.132 | 0.135 | 0.124 |
| +13.65 | 0.133 | 0.137 | 0.121 |
| +13.90 | 0.132 | 0.137 | 0.12 |
| +14.15 | 0.131 | 0.135 | 0.121 |
| +14.40 | 0.13 | 0.131 | 0.123 |
| +14.65 | 0.13 | 0.125 | 0.124 |
| +14.90 | 0.131 | 0.119 | 0.123 |
| +15.15 | 0.131 | 0.118 | 0.121 |
| +15.40 | 0.132 | 0.12 | 0.12 |
| +15.65 | 0.132 |  | 0.12 |

#### Zn

The curves' zero, the half height of NaZn4As3's, lies at -92.79 eV on the scale with the file's constant. The cross-sections are in Mb per atom.

| Energy (eV) | NaZn2AsSe (F1) | NaZn4As3 | Na4Zn3Se5 | ZnSe |
| --- | --- | --- | --- | --- |
| -4.15 | 0.000226 | 0.000239 | 0.00019 | 0.000121 |
| -3.90 | 0.000275 | 0.000284 | 0.00024 | 0.000157 |
| -3.65 | 0.000329 | 0.000341 | 0.000292 | 0.000194 |
| -3.40 | 0.000394 | 0.000416 | 0.00035 | 0.00023 |
| -3.15 | 0.00048 | 0.000508 | 0.000416 | 0.000275 |
| -2.90 | 0.000579 | 0.000615 | 0.000503 | 0.000321 |
| -2.65 | 0.000699 | 0.000761 | 0.000602 | 0.000403 |
| -2.40 | 0.000847 | 0.000955 | 0.000725 | 0.000497 |
| -2.15 | 0.00104 | 0.00123 | 0.000869 | 0.0006 |
| -1.90 | 0.00129 | 0.00165 | 0.00105 | 0.000718 |
| -1.65 | 0.00164 | 0.00237 | 0.00133 | 0.000866 |
| -1.40 | 0.00217 | 0.0037 | 0.0018 | 0.00104 |
| -1.15 | 0.00311 | 0.00593 | 0.00263 | 0.00126 |
| -0.90 | 0.00495 | 0.00913 | 0.00379 | 0.00154 |
| -0.65 | 0.0087 | 0.0133 | 0.00485 | 0.00192 |
| -0.40 | 0.0153 | 0.0181 | 0.00563 | 0.00249 |
| -0.15 | 0.0238 | 0.0229 | 0.00671 | 0.00343 |
| +0.10 | 0.0312 | 0.0268 | 0.00899 | 0.00513 |
| +0.35 | 0.0356 | 0.0298 | 0.0137 | 0.00859 |
| +0.60 | 0.0374 | 0.0316 | 0.0228 | 0.0154 |
| +0.85 | 0.0376 | 0.0329 | 0.0376 | 0.0264 |
| +1.10 | 0.0372 | 0.0339 | 0.0556 | 0.0396 |
| +1.35 | 0.0374 | 0.0347 | 0.0681 | 0.0501 |
| +1.60 | 0.0388 | 0.0356 | 0.0694 | 0.0537 |
| +1.85 | 0.0412 | 0.0372 | 0.0636 | 0.0507 |
| +2.10 | 0.0442 | 0.0405 | 0.0575 | 0.0456 |
| +2.35 | 0.0483 | 0.0449 | 0.0545 | 0.0425 |
| +2.60 | 0.0529 | 0.0482 | 0.0549 | 0.0436 |
| +2.85 | 0.0562 | 0.0492 | 0.0574 | 0.0501 |
| +3.10 | 0.0572 | 0.0485 | 0.0594 | 0.0605 |
| +3.35 | 0.0568 | 0.0462 | 0.0586 | 0.069 |
| +3.60 | 0.0547 | 0.042 | 0.0547 | 0.0712 |
| +3.85 | 0.0501 | 0.0374 | 0.0496 | 0.07 |
| +4.10 | 0.0441 | 0.0345 | 0.0458 | 0.0685 |
| +4.35 | 0.0394 | 0.0342 | 0.0434 | 0.0655 |
| +4.60 | 0.0367 | 0.0355 | 0.0415 | 0.0589 |
| +4.85 | 0.0344 | 0.0371 | 0.0395 | 0.0502 |
| +5.10 | 0.0323 | 0.0384 | 0.0379 | 0.0421 |
| +5.35 | 0.0309 | 0.0394 | 0.0365 | 0.0358 |
| +5.60 | 0.0306 | 0.0405 | 0.0348 | 0.0317 |
| +5.85 | 0.0312 | 0.0413 | 0.0329 | 0.0297 |
| +6.10 | 0.0324 | 0.0413 | 0.0312 | 0.0294 |
| +6.35 | 0.0339 | 0.0408 | 0.03 | 0.0296 |
| +6.60 | 0.0351 | 0.0403 | 0.0295 | 0.0293 |
| +6.85 | 0.036 | 0.0398 | 0.0298 | 0.0283 |
| +7.10 | 0.0372 | 0.0392 | 0.0311 | 0.0277 |
| +7.35 | 0.0384 | 0.0381 | 0.0332 | 0.0289 |
| +7.60 | 0.0384 | 0.0374 | 0.0351 | 0.0322 |
| +7.85 | 0.0374 | 0.0381 | 0.036 | 0.0357 |
| +8.10 | 0.0359 | 0.0393 | 0.0359 | 0.0373 |
| +8.35 | 0.035 | 0.0397 | 0.0354 | 0.037 |
| +8.60 | 0.0349 | 0.039 | 0.0355 | 0.0357 |
| +8.85 | 0.0355 | 0.038 | 0.0363 | 0.0331 |
| +9.10 | 0.0358 | 0.0367 | 0.0368 | 0.0299 |
| +9.35 | 0.035 | 0.0351 | 0.0365 | 0.0274 |
| +9.60 | 0.0332 | 0.0337 | 0.0355 | 0.0266 |
| +9.85 | 0.0314 | 0.033 | 0.0341 | 0.027 |
| +10.10 | 0.031 | 0.0333 | 0.0328 | 0.0279 |
| +10.35 | 0.0327 | 0.0347 | 0.0322 | 0.0291 |
| +10.60 | 0.0359 | 0.037 | 0.0322 | 0.0315 |
| +10.85 | 0.039 | 0.0391 | 0.0325 | 0.0353 |
| +11.10 | 0.0405 | 0.04 | 0.033 | 0.0396 |
| +11.35 | 0.0401 | 0.0392 | 0.0338 | 0.0424 |
| +11.60 | 0.0388 | 0.0377 | 0.0346 | 0.0436 |
| +11.85 | 0.037 | 0.0359 | 0.0355 | 0.0453 |
| +12.10 | 0.0345 | 0.0336 | 0.0361 | 0.0471 |
| +12.35 | 0.0315 | 0.0309 | 0.0361 | 0.0469 |
| +12.60 | 0.0288 | 0.0287 | 0.035 | 0.0439 |
| +12.85 | 0.0267 | 0.0273 | 0.0333 | 0.0395 |
| +13.10 | 0.0256 | 0.0265 | 0.0318 | 0.0356 |
| +13.35 | 0.0256 | 0.0257 | 0.0309 | 0.0325 |
| +13.60 | 0.0262 | 0.0249 | 0.0306 | 0.0295 |
| +13.85 | 0.0265 | 0.0242 | 0.0304 | 0.0267 |
| +14.10 | 0.0263 | 0.0237 | 0.0299 | 0.0247 |
| +14.35 | 0.0262 | 0.0237 | 0.0289 | 0.024 |
| +14.60 | 0.0264 | 0.0243 | 0.0279 | 0.0239 |
| +14.85 | 0.0269 | 0.0248 | 0.0275 | 0.0242 |
| +15.10 | 0.0276 | 0.0251 | 0.0277 | 0.0242 |
| +15.35 | 0.0283 | 0.0254 | 0.028 | 0.0241 |
| +15.60 | 0.0287 | 0.0258 | 0.0278 | 0.0243 |
| +15.85 | 0.0286 | 0.0261 | 0.0269 | 0.0249 |
| +16.10 | 0.0278 | 0.0258 | 0.0259 | 0.0261 |
| +16.35 | 0.0263 | 0.025 | 0.0252 | 0.0273 |
| +16.60 | 0.0249 | 0.0244 | 0.025 | 0.0279 |
| +16.85 | 0.0239 | 0.0241 | 0.0251 | 0.0286 |
| +17.10 | 0.0235 | 0.0236 | 0.025 | 0.0299 |
| +17.35 | 0.0236 | 0.0231 | 0.0248 | 0.0309 |
| +17.60 | 0.024 | 0.0228 | 0.0247 | 0.0303 |
| +17.85 | 0.024 |  | 0.0246 | 0.0276 |
| +18.10 | 0.0234 |  | 0.0242 | 0.0245 |

#### As

The curves' zero, the half height of NaZn4As3's, lies at 318.85 eV on the scale with the file's constant. The cross-sections are in Mb per atom.

| Energy (eV) | NaZn2AsSe (F1) | NaZn4As3 |
| --- | --- | --- |
| -4.30 | 0.000198 | 0.000219 |
| -4.05 | 0.000241 | 0.000259 |
| -3.80 | 0.000287 | 0.00031 |
| -3.55 | 0.000339 | 0.00038 |
| -3.30 | 0.000398 | 0.000476 |
| -3.05 | 0.000472 | 0.000598 |
| -2.80 | 0.000563 | 0.000783 |
| -2.55 | 0.000675 | 0.00108 |
| -2.30 | 0.000817 | 0.00154 |
| -2.05 | 0.001 | 0.00215 |
| -1.80 | 0.00123 | 0.0029 |
| -1.55 | 0.00154 | 0.00391 |
| -1.30 | 0.00201 | 0.00529 |
| -1.05 | 0.00279 | 0.00697 |
| -0.80 | 0.00428 | 0.00927 |
| -0.55 | 0.00727 | 0.013 |
| -0.30 | 0.0127 | 0.0186 |
| -0.05 | 0.0203 | 0.0245 |
| +0.20 | 0.0285 | 0.0292 |
| +0.45 | 0.0356 | 0.0317 |
| +0.70 | 0.041 | 0.0322 |
| +0.95 | 0.0451 | 0.0316 |
| +1.20 | 0.0469 | 0.0306 |
| +1.45 | 0.0455 | 0.0301 |
| +1.70 | 0.0422 | 0.0312 |
| +1.95 | 0.0391 | 0.035 |
| +2.20 | 0.0372 | 0.0414 |
| +2.45 | 0.037 | 0.0476 |
| +2.70 | 0.0381 | 0.0508 |
| +2.95 | 0.0394 | 0.0504 |
| +3.20 | 0.0397 | 0.0478 |
| +3.45 | 0.0388 | 0.0442 |
| +3.70 | 0.0373 | 0.0409 |
| +3.95 | 0.0363 | 0.039 |
| +4.20 | 0.0363 | 0.0383 |
| +4.45 | 0.0366 | 0.0382 |
| +4.70 | 0.0362 | 0.0381 |
| +4.95 | 0.035 | 0.038 |
| +5.20 | 0.034 | 0.0381 |
| +5.45 | 0.0333 | 0.0378 |
| +5.70 | 0.0317 | 0.0366 |
| +5.95 | 0.0295 | 0.0343 |
| +6.20 | 0.0286 | 0.0319 |
| +6.45 | 0.0287 | 0.0303 |
| +6.70 | 0.0289 | 0.0296 |
| +6.95 | 0.0295 | 0.0296 |
| +7.20 | 0.0305 | 0.0301 |
| +7.45 | 0.0313 | 0.0307 |
| +7.70 | 0.0321 | 0.031 |
| +7.95 | 0.0328 | 0.0308 |
| +8.20 | 0.0336 | 0.03 |
| +8.45 | 0.0343 | 0.0293 |
| +8.70 | 0.034 | 0.0285 |
| +8.95 | 0.0318 | 0.0267 |
| +9.20 | 0.0278 | 0.0239 |
| +9.45 | 0.0236 | 0.0215 |
| +9.70 | 0.0204 | 0.0198 |
| +9.95 | 0.0186 | 0.0188 |
| +10.20 | 0.0184 | 0.0186 |
| +10.45 | 0.0194 | 0.0194 |
| +10.70 | 0.0215 | 0.021 |
| +10.95 | 0.0241 | 0.0228 |
| +11.20 | 0.027 | 0.0245 |
| +11.45 | 0.029 | 0.0258 |
| +11.70 | 0.0293 | 0.0262 |
| +11.95 | 0.0283 | 0.0259 |
| +12.20 | 0.0274 | 0.0252 |
| +12.45 | 0.0266 | 0.0243 |
| +12.70 | 0.0251 | 0.0238 |
| +12.95 | 0.0236 | 0.0236 |
| +13.20 | 0.0233 | 0.0233 |
| +13.45 | 0.0242 | 0.0228 |
| +13.70 | 0.0249 | 0.0223 |
| +13.95 | 0.0253 | 0.0221 |
| +14.20 | 0.0257 | 0.0228 |
| +14.45 | 0.0261 | 0.0241 |
| +14.70 | 0.0266 | 0.0255 |
| +14.95 | 0.0274 | 0.0265 |
| +15.20 | 0.0279 | 0.0268 |
| +15.45 | 0.0279 | 0.0266 |
| +15.70 | 0.0274 | 0.0257 |
| +15.95 | 0.0264 | 0.0247 |
| +16.20 | 0.0253 | 0.024 |
| +16.45 | 0.025 | 0.0235 |
| +16.70 | 0.0253 | 0.0227 |
| +16.95 | 0.0256 | 0.0218 |
| +17.20 | 0.0254 | 0.0212 |
| +17.45 | 0.0248 | 0.0208 |
| +17.70 | 0.0236 |  |
| +17.95 | 0.022 |  |

#### Se

The curves' zero, the half height of Na4Zn3Se5's, lies at 308.73 eV on the scale with the file's constant. The cross-sections are in Mb per atom.

| Energy (eV) | NaZn2AsSe (F1) | Na4Zn3Se5 | ZnSe |
| --- | --- | --- | --- |
| -3.90 | 0.000196 | 0.000178 | 0.000135 |
| -3.65 | 0.000233 | 0.000213 | 0.000168 |
| -3.40 | 0.000275 | 0.000255 | 0.0002 |
| -3.15 | 0.000327 | 0.000306 | 0.000234 |
| -2.90 | 0.000385 | 0.000366 | 0.000273 |
| -2.65 | 0.000454 | 0.000439 | 0.00032 |
| -2.40 | 0.00054 | 0.00053 | 0.000381 |
| -2.15 | 0.000655 | 0.000649 | 0.000454 |
| -1.90 | 0.000811 | 0.000808 | 0.000537 |
| -1.65 | 0.00102 | 0.00104 | 0.000633 |
| -1.40 | 0.00131 | 0.00142 | 0.000753 |
| -1.15 | 0.00177 | 0.00209 | 0.00091 |
| -0.90 | 0.00259 | 0.0033 | 0.00113 |
| -0.65 | 0.00422 | 0.00545 | 0.00145 |
| -0.40 | 0.00741 | 0.00902 | 0.00197 |
| -0.15 | 0.0128 | 0.014 | 0.00285 |
| +0.10 | 0.0203 | 0.0193 | 0.00427 |
| +0.35 | 0.0281 | 0.0231 | 0.00671 |
| +0.60 | 0.0333 | 0.0249 | 0.0112 |
| +0.85 | 0.0343 | 0.0258 | 0.0193 |
| +1.10 | 0.0318 | 0.0261 | 0.0305 |
| +1.35 | 0.0288 | 0.0257 | 0.0415 |
| +1.60 | 0.0271 | 0.0254 | 0.0473 |
| +1.85 | 0.0265 | 0.0258 | 0.046 |
| +2.10 | 0.0265 | 0.0268 | 0.0402 |
| +2.35 | 0.0269 | 0.0283 | 0.034 |
| +2.60 | 0.0269 | 0.0297 | 0.0301 |
| +2.85 | 0.0264 | 0.0308 | 0.0291 |
| +3.10 | 0.0261 | 0.0316 | 0.0306 |
| +3.35 | 0.0275 | 0.0324 | 0.0333 |
| +3.60 | 0.0308 | 0.0331 | 0.0345 |
| +3.85 | 0.0345 | 0.0334 | 0.0327 |
| +4.10 | 0.0368 | 0.0337 | 0.0294 |
| +4.35 | 0.0373 | 0.0339 | 0.0276 |
| +4.60 | 0.0363 | 0.0337 | 0.0288 |
| +4.85 | 0.0348 | 0.0329 | 0.0311 |
| +5.10 | 0.0329 | 0.0315 | 0.032 |
| +5.35 | 0.0301 | 0.0293 | 0.031 |
| +5.60 | 0.0264 | 0.0269 | 0.0296 |
| +5.85 | 0.023 | 0.0249 | 0.0293 |
| +6.10 | 0.0204 | 0.0236 | 0.0301 |
| +6.35 | 0.0185 | 0.0227 | 0.0305 |
| +6.60 | 0.0175 | 0.0219 | 0.029 |
| +6.85 | 0.0185 | 0.0212 | 0.026 |
| +7.10 | 0.0207 | 0.0207 | 0.0231 |
| +7.35 | 0.0224 | 0.0204 | 0.022 |
| +7.60 | 0.0229 | 0.0203 | 0.0228 |
| +7.85 | 0.0225 | 0.0201 | 0.0245 |
| +8.10 | 0.0215 | 0.02 | 0.026 |
| +8.35 | 0.0205 | 0.0201 | 0.0267 |
| +8.60 | 0.0199 | 0.0201 | 0.0266 |
| +8.85 | 0.0189 | 0.0195 | 0.0255 |
| +9.10 | 0.0173 | 0.0186 | 0.023 |
| +9.35 | 0.0157 | 0.0176 | 0.0195 |
| +9.60 | 0.0145 | 0.0169 | 0.0158 |
| +9.85 | 0.0137 | 0.0167 | 0.0129 |
| +10.10 | 0.0135 | 0.0168 | 0.0111 |
| +10.35 | 0.0136 | 0.0172 | 0.0102 |
| +10.60 | 0.014 | 0.0176 | 0.0101 |
| +10.85 | 0.0145 | 0.0182 | 0.0109 |
| +11.10 | 0.0153 | 0.0189 | 0.0122 |
| +11.35 | 0.0168 | 0.0199 | 0.0132 |
| +11.60 | 0.0191 | 0.0212 | 0.0135 |
| +11.85 | 0.0213 | 0.0224 | 0.0134 |
| +12.10 | 0.0225 | 0.0233 | 0.014 |
| +12.35 | 0.0223 | 0.0237 | 0.0158 |
| +12.60 | 0.0215 | 0.0236 | 0.0184 |
| +12.85 | 0.0207 | 0.0235 | 0.021 |
| +13.10 | 0.0205 | 0.0237 | 0.023 |
| +13.35 | 0.0206 | 0.024 | 0.0244 |
| +13.60 | 0.0204 | 0.0241 | 0.0247 |
| +13.85 | 0.0202 | 0.0239 | 0.0234 |
| +14.10 | 0.0205 | 0.0233 | 0.0217 |
| +14.35 | 0.0217 | 0.0227 | 0.0211 |
| +14.60 | 0.0232 | 0.0223 | 0.0215 |
| +14.85 | 0.0242 | 0.022 | 0.022 |
| +15.10 | 0.0244 | 0.0216 | 0.0219 |
| +15.35 | 0.0245 | 0.021 | 0.0213 |
| +15.60 | 0.0244 | 0.0204 | 0.0205 |
| +15.85 | 0.0236 | 0.0199 | 0.0202 |
| +16.10 | 0.0219 | 0.0197 | 0.0209 |
| +16.35 | 0.0202 | 0.0196 | 0.022 |
| +16.60 | 0.019 | 0.0196 | 0.0229 |
| +16.85 | 0.0179 | 0.0199 | 0.0235 |
| +17.10 | 0.0168 | 0.0203 | 0.0238 |
| +17.35 | 0.0162 | 0.0205 | 0.0233 |
| +17.60 | 0.0165 | 0.0204 | 0.0218 |
| +17.85 | 0.017 | 0.0199 | 0.0198 |
| +18.10 |  |  | 0.0182 |

| Element | Phase | Fitted shift (eV) | The fit's uncertainty (eV) | Difference of image energies (eV) |
| --- | --- | --- | --- | --- |
| Zn | NaZn2AsSe (F1) | +0.14 | 0.24 | 0.07 |
| Se | NaZn2AsSe (F1) | +0.00 | 0.21 | 0.02 |

| Element | Phase | Reference | Up to five most prominent maxima, in eV (height in Mb) | Misfit to the reference (%) | Shift that aligns them (eV) |
| --- | --- | --- | --- | --- | --- |
| Na | NaZn2AsSe (F1) | NaZn4As3 | -1.2 (0.162), +1.8 (0.231), +4.4 (0.274), +9.1 (0.147) | 16.6 | shapes differ |
| Na | NaZn4As3 | NaZn4As3 | -1.2 (0.105), +0.7 (0.174), +4.4 (0.263), +13.7 (0.137) | the reference |  |
| Na | Na4Zn3Se5 | NaZn4As3 | -0.4 (0.197), +1.3 (0.201), +4.8 (0.196), +9.6 (0.141) | 21.0 | shapes differ |
| Zn | NaZn2AsSe (F1) | NaZn4As3 | +3.1 (0.0572), +7.5 (0.0385), +11.1 (0.0405), +15.7 (0.0287) | 13.1 | +0.14 ± 0.24 |
| Zn | NaZn4As3 | NaZn4As3 | +2.8 (0.0492), +6.0 (0.0414), +8.3 (0.0397), +11.1 (0.04), +15.8 (0.0261) | the reference |  |
| Zn | Na4Zn3Se5 | NaZn4As3 | +1.5 (0.0702), +3.1 (0.0595), +9.1 (0.0368), +12.2 (0.0362) | 26.3 | shapes differ |
| Zn | ZnSe | NaZn4As3 | +1.6 (0.0537), +3.6 (0.0712), +8.1 (0.0373), +12.2 (0.0474), +17.4 (0.031) | 26.0 | shapes differ |
| As | NaZn2AsSe (F1) | NaZn4As3 | +1.2 (0.0469), +3.1 (0.0398), +8.5 (0.0344), +11.6 (0.0294), +15.3 (0.028) | 17.7 | shapes differ |
| As | NaZn4As3 | NaZn4As3 | +0.6 (0.0323), +2.8 (0.051), +11.7 (0.0262), +15.2 (0.0268) | the reference |  |
| Se | NaZn2AsSe (F1) | Na4Zn3Se5 | +0.8 (0.0344), +4.3 (0.0373), +7.6 (0.0229), +12.2 (0.0226), +15.4 (0.0245) | 13.0 | +0.00 ± 0.21 |
| Se | Na4Zn3Se5 | Na4Zn3Se5 | +4.4 (0.0339), +13.6 (0.0241) | the reference |  |
| Se | ZnSe | Na4Zn3Se5 | +1.6 (0.0476), +3.6 (0.0345), +5.1 (0.032), +8.4 (0.0267), +13.5 (0.0248) | 24.0 | shapes differ |

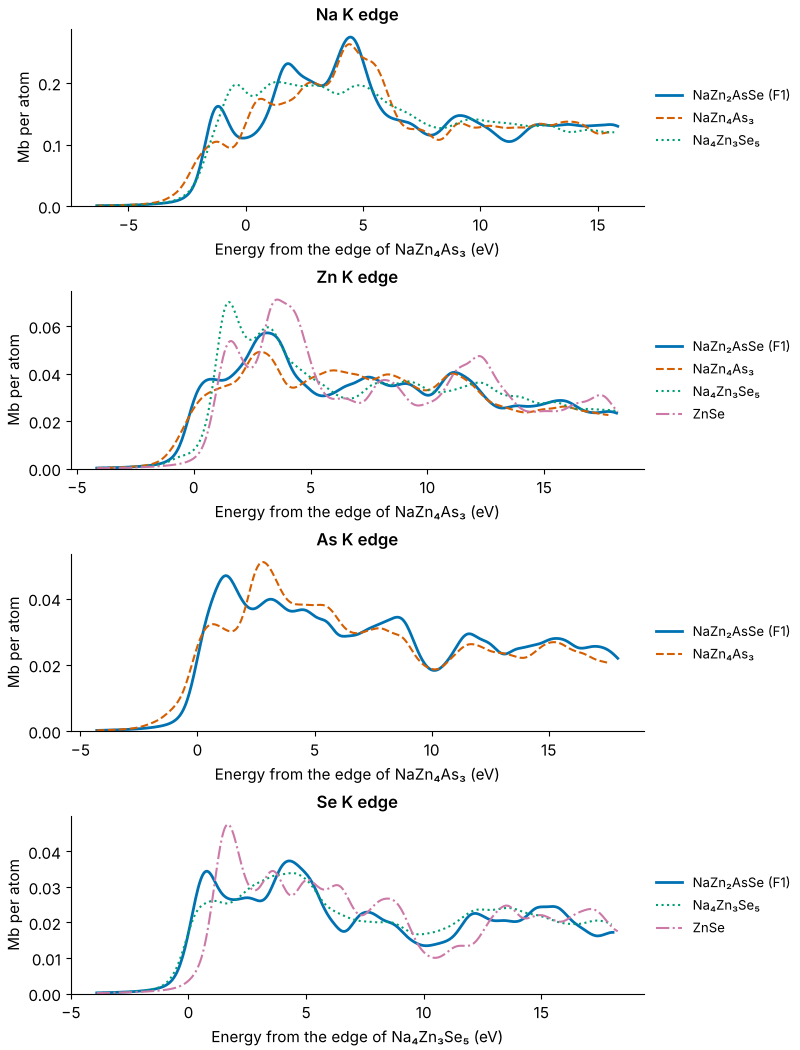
The K edges of a powder of NaZn2AsSe (F1) and of its competing phases, with a whole core hole, in r²SCAN. Lines are broadened by a Gaussian of 0.7 eV and a Lorentzian of 0.4 eV. The hole's lifetime isn't included, and would blur a heavy element's edge much more.

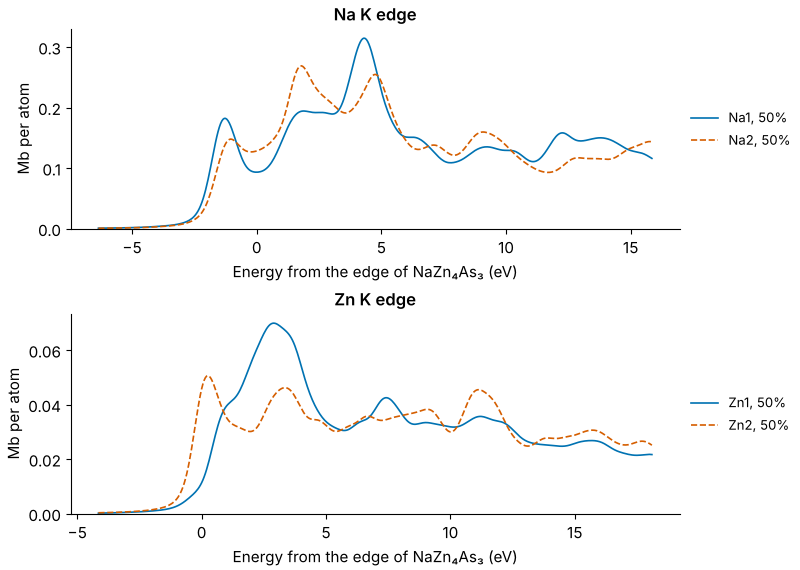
The K edges of single sites of NaZn2AsSe (S4), each with the share of the element's atoms that it stands for.

### Wall times

Each is the whole time from the start to the converged result. Like runs can differ several times over from one machine to another.

```
VASP, r²SCAN, ground state, a hole in Na1's 1s and its K edge, NaZn2AsSe (S4), 70 atoms, 450 eV, 3×3×2 k-points, then 1080 bands on 3×3×2: 17 min on 60 virtual CPU cores
VASP, r²SCAN, ground state, a hole in Na2's 1s and its K edge, NaZn2AsSe (S4), 70 atoms, 450 eV, 3×3×2 k-points, then 1080 bands on 3×3×2: 16 min on 60 virtual CPU cores
VASP, r²SCAN, ground state, a hole in Zn1's 1s and its K edge, NaZn2AsSe (S4), 70 atoms, 450 eV, 3×3×2 k-points, then 1080 bands on 3×3×2: 13 min on 60 virtual CPU cores
VASP, r²SCAN, ground state, a hole in Zn2's 1s and its K edge, NaZn2AsSe (S4), 70 atoms, 450 eV, 3×3×2 k-points, then 1080 bands on 3×3×2: 12 min on 60 virtual CPU cores
VASP, r²SCAN, ground state, a hole in As1's 1s and its K edge, NaZn2AsSe (S4), 70 atoms, 450 eV, 3×3×2 k-points, then 1080 bands on 3×3×2: 16 min on 60 virtual CPU cores
VASP, r²SCAN, ground state, a hole in Se1's 1s and its K edge, NaZn2AsSe (S4), 70 atoms, 450 eV, 3×3×2 k-points, then 1080 bands on 3×3×2: 28 min on 60 virtual CPU cores
VASP, r²SCAN, ground state, a hole in Na1's 1s and its K edge, NaZn4As3, 56 atoms, 450 eV, 3×3×2 k-points, then 900 bands on 3×3×3: 11 min on 60 virtual CPU cores
VASP, r²SCAN, ground state, a hole in Zn1's 1s and its K edge, NaZn4As3, 56 atoms, 450 eV, 3×3×2 k-points, then 900 bands on 3×3×3: 10 min on 60 virtual CPU cores
VASP, r²SCAN, ground state, a hole in Zn2's 1s and its K edge, NaZn4As3, 56 atoms, 450 eV, 3×3×2 k-points, then 900 bands on 3×3×3: 28 min on 60 virtual CPU cores
VASP, r²SCAN, ground state, a hole in As1's 1s and its K edge, NaZn4As3, 56 atoms, 450 eV, 3×3×2 k-points, then 900 bands on 3×3×3: 28 min on 60 virtual CPU cores
VASP, r²SCAN, ground state, a hole in As2's 1s and its K edge, NaZn4As3, 56 atoms, 450 eV, 3×3×2 k-points, then 900 bands on 3×3×3: 12 min on 60 virtual CPU cores
VASP, r²SCAN, ground state, a hole in Na1's 1s and its K edge, Na4Zn3Se5, 96 atoms, 450 eV, 2×2×1 k-points, then 1500 bands on 3×2×2: 16 min on 60 virtual CPU cores
VASP, r²SCAN, ground state, a hole in Na2's 1s and its K edge, Na4Zn3Se5, 96 atoms, 450 eV, 2×2×1 k-points, then 1500 bands on 3×2×2: 30 min on 60 virtual CPU cores
VASP, r²SCAN, ground state, a hole in Na3's 1s and its K edge, Na4Zn3Se5, 96 atoms, 450 eV, 2×2×1 k-points, then 1500 bands on 3×2×2: 19 min on 60 virtual CPU cores
VASP, r²SCAN, ground state, a hole in Na4's 1s and its K edge, Na4Zn3Se5, 96 atoms, 450 eV, 2×2×1 k-points, then 1500 bands on 3×2×2: 19 min on 60 virtual CPU cores
VASP, r²SCAN, ground state, a hole in Zn1's 1s and its K edge, Na4Zn3Se5, 96 atoms, 450 eV, 2×2×1 k-points, then 1500 bands on 3×2×2: 14 min on 60 virtual CPU cores
VASP, r²SCAN, ground state, a hole in Zn2's 1s and its K edge, Na4Zn3Se5, 96 atoms, 450 eV, 2×2×1 k-points, then 1500 bands on 3×2×2: 25 min on 60 virtual CPU cores
VASP, r²SCAN, ground state, a hole in Zn3's 1s and its K edge, Na4Zn3Se5, 96 atoms, 450 eV, 2×2×1 k-points, then 1500 bands on 3×2×2: 17 min on 60 virtual CPU cores
VASP, r²SCAN, ground state, a hole in Se2's 1s and its K edge, Na4Zn3Se5, 96 atoms, 450 eV, 2×2×1 k-points, then 1500 bands on 3×2×2: 20 min on 60 virtual CPU cores
VASP, r²SCAN, ground state, a hole in Se3's 1s and its K edge, Na4Zn3Se5, 96 atoms, 450 eV, 2×2×1 k-points, then 1500 bands on 3×2×2: 20 min on 60 virtual CPU cores
VASP, r²SCAN, ground state, a hole in Se4's 1s and its K edge, Na4Zn3Se5, 96 atoms, 450 eV, 2×2×1 k-points, then 1500 bands on 3×2×2: 17 min on 60 virtual CPU cores
VASP, r²SCAN, ground state, a hole in Se5's 1s and its K edge, Na4Zn3Se5, 96 atoms, 450 eV, 2×2×1 k-points, then 1500 bands on 3×2×2: 20 min on 60 virtual CPU cores
VASP, r²SCAN, ground state, a hole in Zn1's 1s and its K edge, ZnSe, 26 atoms, 450 eV, 3×3×3 k-points, then 480 bands on 4×4×4: 3 min on 60 virtual CPU cores
VASP, r²SCAN, ground state, a hole in Se1's 1s and its K edge, ZnSe, 26 atoms, 450 eV, 3×3×3 k-points, then 480 bands on 4×4×4: 3 min on 60 virtual CPU cores
```

## Surface energies, cleavage and equilibrium shape of NaZn₂AsSe, polymorph F1

### Set-up

The slabs are cut from S4, the ordering of polymorph F1 that stands for the most weight at 300 K, 60%. Miller indices refer to the conventional P-3m1 cell with a = 4.101, b = 4.101 and c = 14.461 Å, α = 90.0°, β = 90.0° and γ = 120.0°, and have three indices.

A face's energy γ is what it costs to make a unit of its area, found from a slab with two faces: γ = (E_slab − N e_crystal)/2A, where the slab has N atoms and A is the area of one side. It sets which faces a crystal shows, where it cleaves, and how much small particles or thin films pay for their surface.

The many faces and cuts are ranked first in PET-MAD, an open machine-learned potential trained on r²SCAN, with the D3 dispersion correction added. The faces tried are the lattice's densest planes and those whose planes of atoms lie furthest apart. Each is cut between every two planes of atoms, through a plane whose atoms can be shared between the two sides, and along the path that breaks the weakest bonds, which needn't be flat. Every slab has the crystal's own composition. The lowest cuts are relaxed with their middle held, first in their own symmetry and then after a random shake of 0.1 Å.

### The ranking in PET-MAD

| Face | Spacing of lattice planes (Å) | Widest empty space between planes of atoms (Å) | Faces of its kind, with their opposites |
| --- | --- | --- | --- |
| (001) | 14.46 | 2.10 | 2 |
| (100) | 3.55 | 1.18 | 6 |
| (011) | 3.45 | 0.68 | 6 |
| (101) | 3.45 | 0.65 | 6 |
| (012) | 3.19 | 0.96 | 6 |
| (102) | 3.19 | 1.08 | 6 |
| (013) | 2.86 | 0.66 | 6 |
| (103) | 2.86 | 0.67 | 6 |
| (014) | 2.53 | 1.51 | 6 |
| (104) | 2.53 | 0.38 | 6 |
| (110) | 2.05 | 2.05 | 6 |

For the cuts that were relaxed the program returned the following, with energies in J/m². Each relaxation has at most 90 steps, and a shake is kept only if it gains over 0.02 J/m² and 4%. A result is rejected if an atom moves over 3 Å, atoms come too close, the slab swells by 2.4 Å or its surface energy falls below −0.03 J/m², which may also drop a real reconstruction. Broken bonds are counted for one surface cell, whose area is given. A bond's cutoff is put in the widest gap among that pair's distances in the crystal, between 1.15 and 1.4 times the shortest, which gives 3.90 Å for Na–As, 3.84 Å for Na–Se, 3.05 Å for Zn–As and 3.33 Å for Zn–Se.

| Face | Atoms | Area (Å²) | Like sides | Broken bonds | Largest move (Å) | As cut | Relaxed | Shaken |
| --- | --- | --- | --- | --- | --- | --- | --- | --- |
| (012) | 50 | 66.1 | yes | 2 Zn–As, 2 Zn–Se, 2 Na–Se, 2 Na–As | 0.69 | 0.787 | 0.503 | 0.503 |
| (011) | 80 | 122.1 | yes | 4 Zn–As, 4 Zn–Se, 6 Na–Se, 4 Na–As | 0.71 | 0.943 | 0.588 | 0.588 |
| (001) | 40 | 29.1 | yes | 6 Na–Se | 0.47 | 0.742 | 0.605 | 0.605 |
| (001) | 40 | 29.1 | yes | 6 Na–As | 0.38 | 0.732 | 0.610 | 0.610 |
| (013) | 50 | 73.7 | no | 2 Zn–Se, 2 Zn–As, 5 Na–Se, 2 Na–As | 0.72 | 0.891 | 0.617 | 0.617 |
| (011) | 80 | 122.1 | yes | 6 Na–As, 4 Zn–Se, 4 Zn–As, 4 Na–Se | 0.64 | 0.931 | 0.624 | 0.624 |
| (011) | 80 | 122.1 | yes | 4 Zn–As, 4 Zn–Se, 6 Na–Se, 4 Na–As | 0.82 | 0.994 | 0.639 | 0.639 |
| (014) | 60 | 83.1 | no | 2 Zn–As, 2 Zn–Se, 5 Na–Se, 5 Na–As | 0.76 | 0.917 | 0.662 | 0.662 |
| (011) | 80 | 122.1 | yes | 6 Na–As, 4 Zn–Se, 4 Zn–As, 4 Na–Se | 0.64 | 0.952 | 0.669 | 0.669 |
| (110) | 70 | 102.7 | yes | 4 Zn–As, 4 Zn–Se, 4 Na–As, 4 Na–Se | 0.53 | 0.993 | 0.671 | 0.671 |
| (011) | 40 | 61.1 | no | 3 Na–As, 2 Zn–Se, 2 Zn–As, 2 Na–Se | 0.66 | 0.953 | 0.671 | 0.671 |
| (013) | 50 | 73.7 | no | 3 Zn–As, 3 Zn–Se, 2 Na–As, 2 Na–Se | 1.05 | 0.955 | 0.675 | 0.675 |
| (014) | 60 | 83.1 | no | 8 Na–Se, 2 Zn–Se, 2 Zn–As, 2 Na–As | 0.76 | 0.986 | 0.721 | 0.721 |
| (102) | 50 | 66.1 | yes | 2 Zn–Se, 4 Na–Se, 4 Na–As, 2 Zn–As | 0.96 | 1.129 | 0.722 | 0.722 |
| (100) | 40 | 59.3 | no | 3 Na–Se, 2 Zn–As, 2 Zn–Se, 3 Na–As | 0.79 | 1.104 | 0.740 | 0.740 |
| (014) | 60 | 83.1 | yes | 2 Na–As, 4 Zn–As, 4 Zn–Se, 2 Na–Se | 1.12 | 1.063 | 0.740 | 0.740 |
| (104) | 60 | 83.1 | yes | 4 Zn–Se, 4 Zn–As, 4 Na–Se, 4 Na–As | 2.52 | 1.345 | 0.867 | 0.747 |
| (100) | 40 | 59.3 | yes | 2 Zn–Se, 2 Zn–As, 4 Na–As, 2 Na–Se | 0.66 | 1.091 | 0.787 | 0.787 |
| (101) | 40 | 61.1 | no | 4 Na–As, 2 Zn–As, 2 Zn–Se, 3 Na–Se | 0.79 | 1.193 | 0.814 | 0.814 |
| (103) | 50 | 73.7 | no | 2 Zn–Se, 7 Na–Se, 4 Na–As, 2 Zn–As | 1.05 | 1.231 | 0.818 | 0.818 |
| (100) | 40 | 59.3 | no | 3 Na–As, 3 Na–Se, 2 Zn–As, 2 Zn–Se | 0.82 | 1.150 | 0.821 | 0.821 |
| (013) | 100 | 147.3 | no | 7 Zn–As, 7 Zn–Se, 4 Na–As, 4 Na–Se | 1.42 | 1.105 | 0.831 | 0.832 |
| (013) | 100 | 147.3 | no | 7 Zn–As, 7 Zn–Se, 4 Na–As, 4 Na–Se | 1.50 | 1.116 | 0.846 | 0.846 |
| (012) | 50 | 66.1 | no | 3 Zn–Se, 3 Zn–As, 2 Na–Se, 2 Na–As | 1.38 | 1.147 | 0.870 | 0.870 |
| (104) | 60 | 83.1 | no | 2 Zn–Se, 10 Na–Se, 2 Zn–As, 4 Na–As | 1.02 | 1.288 | 0.909 | 0.909 |
| (104) | 60 | 83.1 | no | 5 Zn–Se, 3 Zn–As, 4 Na–Se, 4 Na–As | 2.58 | 1.402 | 1.022 | 0.921 |
| (012) | 50 | 66.1 | no | 3 Na–As, 4 Zn–As, 4 Zn–Se, 3 Na–Se | 2.56 | 1.509 | 0.940 | 0.940 |
| (014) | 60 | 83.1 | no | 3 Zn–As, 3 Zn–Se, 5 Na–As, 5 Na–Se | 0.75 | 1.184 | 0.963 | 0.963 |
| (001) | 20 | 14.6 | no | 3 Na–As | 0.48 | 1.040 | 0.974 | 0.975 |
| (103) | 50 | 73.7 | no | 4 Na–As, 2 Zn–As, 4 Zn–Se, 4 Na–Se | 1.42 | 1.326 | 0.976 | 0.971 |
| (101) | 80 | 122.1 | no | 7 Zn–Se, 5 Zn–As, 6 Na–Se, 6 Na–As | 1.64 | 1.533 | 0.979 | 0.979 |
| (001) | 20 | 14.6 | no | 3 Na–Se | 0.34 | 1.159 | 0.984 | 0.984 |
| (013) | 100 | 147.3 | yes | 10 Na–As, 8 Zn–As, 8 Zn–Se, 4 Na–Se | 2.08 | 1.412 | 0.992 | 0.992 |
| (101) | 80 | 122.1 | no | 5 Zn–Se, 7 Zn–As, 6 Na–As, 6 Na–Se | 1.11 | 1.555 | 0.999 | 0.973 |
| (013) | 50 | 73.7 | no | 2 Na–As, 4 Zn–As, 4 Zn–Se, 2 Na–Se | 1.46 | 1.276 | 1.009 | 1.009 |
| (103) | 100 | 147.3 | no | 7 Na–As, 7 Zn–As, 9 Zn–Se, 7 Na–Se | 2.30 | 1.532 | 1.026 | rejected |
| (014) | 120 | 166.3 | no | 7 Na–As, 8 Zn–As, 8 Zn–Se, 7 Na–Se | 1.26 | 1.299 | 1.040 | 1.039 |
| (012) | 50 | 66.1 | no | 3 Na–As, 3 Na–Se, 4 Zn–As, 4 Zn–Se | 2.55 | 1.505 | 1.108 | 1.108 |
| (103) | 100 | 147.3 | no | 7 Na–As, 7 Zn–As, 9 Zn–Se, 7 Na–Se | 2.55 | 1.562 | 1.173 | 1.111 |
| (104) | 60 | 83.1 | yes | 6 Zn–Se, 2 Zn–As, 4 Na–Se, 4 Na–As | 1.65 | 1.448 | 1.163 | 1.116 |
| (101) | 40 | 61.1 | no | 4 Zn–Se, 3 Na–Se, 3 Na–As, 2 Zn–As | 1.31 | 1.544 | 1.131 | 1.131 |
| (102) | 50 | 66.1 | no | 4 Zn–Se, 4 Zn–As, 3 Na–Se, 3 Na–As | 0.90 | 1.714 | 1.176 | 1.176 |
| (100) | 40 | 59.3 | yes | 4 Zn–Se, 4 Zn–As, 2 Na–As, 2 Na–Se | 0.87 | 1.791 | 1.187 | 1.186 |
| (101) | 80 | 122.1 | yes | 6 Na–As, 4 Na–Se, 12 Zn–Se, 4 Zn–As | 2.15 | 1.817 | 1.210 | rejected |
| (104) | 60 | 83.1 | no | 4 Zn–Se, 4 Zn–As, 4 Na–Se, 4 Na–As | 1.49 | 1.503 | 1.217 | 1.179 |
| (102) | 50 | 66.1 | no | 5 Zn–Se, 3 Zn–As, 3 Na–As, 3 Na–Se | 1.46 | 1.790 | 1.237 | 1.237 |
| (103) | 100 | 147.3 | no | 7 Na–As, 7 Zn–As, 9 Zn–Se, 7 Na–Se |  | 1.482 | rejected | rejected |
| (103) | 100 | 147.3 | yes | 6 Na–Se, 8 Na–As, 4 Zn–As, 12 Zn–Se |  | 1.633 | rejected | rejected |
| (102) | 50 | 66.1 | no | 3 Na–Se, 2 Zn–As, 6 Zn–Se, 3 Na–As |  | 1.732 | rejected | rejected |

A face's best cut is its lowest, though a tie within 5% goes to one with like sides, and then to the one with fewest atoms. The whole ranking took 4.4 core-hours.

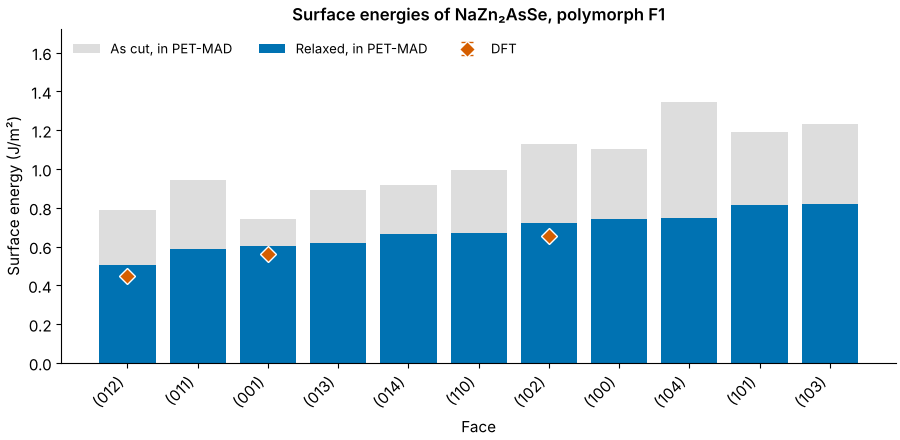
The energy of each face's best cut, before and after relaxing in PET-MAD, and in DFT for the faces that were run there, with their numerical errors where those are larger than the markers.

### The equilibrium shape

By Wulff's construction, the shape of least surface energy for its volume has each face at a distance from the centre in proportion to its γ. A face whose plane lies outside the others' doesn't appear. Where a slab's sides differ, both get their mean energy.

| Face | γ (J/m²) | Share of the area |
| --- | --- | --- |
| (012) | 0.503 | 79% |
| (011) | 0.588 | 3% |
| (001) | 0.605 | 13% |
| (013) | 0.617 | none |
| (014) | 0.662 | none |
| (110) | 0.671 | none |
| (102) | 0.722 | 4% |
| (100) | 0.740 | none |
| (104) | 0.747 | 1% |
| (101) | 0.814 | none |
| (103) | 0.818 | none |

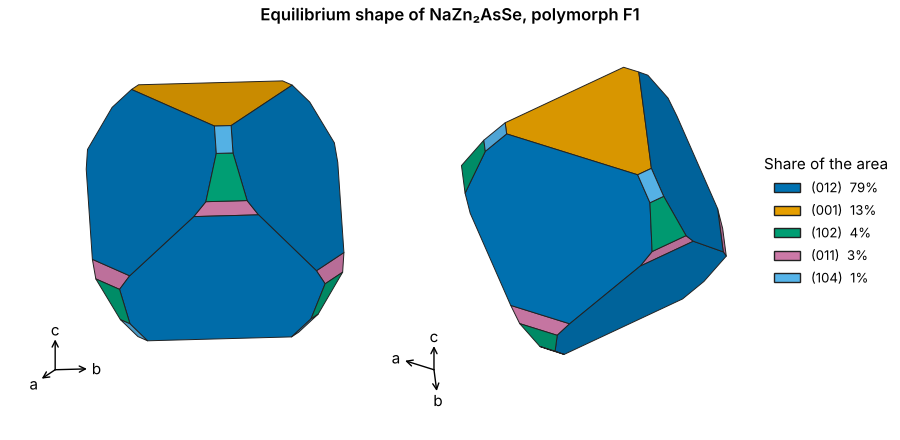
The equilibrium shape by Wulff's construction from PET-MAD's surface energies, seen from two directions. Faces that symmetry makes equal share a colour with their opposites, and the arrows are the cell's edges.

The mean over the area is Σ share × γ = 0.531 J/m², and the faces' spread about it is 11% of that. With the distances in units of γ, the shape has an area of 5.43 and a volume of 0.9612, so its shape factor A/V^(2/3) is 5.57, against (36π)^(1/3) = 4.84 for a sphere. The crystal has 21.06 Å³ an atom, so a particle whose volume is that of a cube of side L has a surface energy per atom of 33.15 meV/Å² × 5.57 × 21.06 Å³/L, which is 78 meV for 5 nm, 19 meV for 20 nm and 4 meV for 100 nm.

### Slabs in DFT

The faces (012), (001) and (102) are calculated in r²SCAN+rVV10, in VASP with a 600 eV cutoff. Each run starts from PET-MAD's slab. After each DFT point, the next geometry is the least of PET-MAD's energy with its slope corrected to DFT's forces, within 0.2 Å.

#### The (012) face

The slab has 50 atoms in 5 repeats of the crystal, and as cut is 15.0 Å thick between its outermost atoms, with 14.8 Å of vacuum. Its surface cell is 4.101 by 16.111 Å at 90.0°, with an area of 66.07 Å², and its k-mesh is 6×2×1. The cut breaks 2 Zn–As bonds, 2 Zn–Se bonds, 2 Na–Se bonds and 2 Na–As bonds in each surface cell. A symmetry turns one side into the other, so the slab has no dipole. The 14 atoms nearest the middle are held.

The crystal itself is calculated first, in a cell with the same surface vectors and a 6×2×7 mesh, so that errors of the mesh cancel. VASP printed:

```
  FREE ENERGIE OF THE ION-ELECTRON SYSTEM (eV)
  ---------------------------------------------------
  free  energy   TOTEN  =      -104.2912538686 eV

  energy  without entropy=     -104.2912538686  energy(sigma->0) =     -104.29125387

 POSITION                                       TOTAL-FORCE (eV/Angst)
 -----------------------------------------------------------------------------------
      2.05040      1.56566      1.59382         0.000000      0.000000     -0.000000
      4.10079      9.62128      1.59382         0.000000      0.000000     -0.000000
      4.10079     13.21280      2.46755         0.000000     -0.026876      0.013201
      2.05040     14.57152      0.48131         0.000000     -0.003837      0.001884
      2.05039      4.67104      2.70633        -0.000000      0.003837     -0.001884
      4.10079      6.02975      0.72009        -0.000000      0.026876     -0.013201
      4.10079     15.41740      1.38473        -0.000000      0.020925     -0.010278
      4.10079      3.82516      1.80292         0.000000     -0.020925      0.010278
      2.05040     11.81665      1.83441        -0.000000      0.007801     -0.003832
      2.05039      7.42590      1.35323         0.000000     -0.007801      0.003832
 -----------------------------------------------------------------------------------
    total drift:                                0.000369      0.001548     -0.000294
```

Its 10 atoms have −104.2913 eV, or −10.42913 eV each, and its largest force is 0.030 eV/Å. Those leftover forces are taken off the slab's, and the work that they do is added back to its energy, so that only the face moves the atoms.

The slab's point 1:

```
       N       E                     dE             d eps       ncg     rms          rms(c)
DAV:   1    -0.517985368302E+03   -0.51799E+03   -0.11502E+01  7065   0.206E+01    0.327E+00
DAV:   2    -0.517825779453E+03    0.15959E+00   -0.10472E+00  8160   0.990E+00    0.226E+00
DAV:   3    -0.517727119281E+03    0.98660E-01   -0.64217E-01  6795   0.839E+00    0.708E-01
DAV:   4    -0.517728954822E+03   -0.18355E-02   -0.95047E-02  7905   0.260E+00    0.468E-01
DAV:   5    -0.517720681192E+03    0.82736E-02   -0.19660E-02  8220   0.168E+00    0.243E-01
DAV:   6    -0.517718536801E+03    0.21444E-02   -0.11105E-02  8790   0.753E-01    0.165E-01
DAV:   7    -0.517718164355E+03    0.37245E-03   -0.61221E-03  7065   0.107E+00    0.105E-01
DAV:   8    -0.517717376699E+03    0.78766E-03   -0.27226E-03  7215   0.586E-01    0.414E-02
DAV:   9    -0.517717691199E+03   -0.31450E-03   -0.15001E-03  6795   0.325E-01    0.387E-02
DAV:  10    -0.517717940494E+03   -0.24930E-03   -0.21262E-04  6270   0.162E-01    0.289E-02
DAV:  11    -0.517719286396E+03   -0.13459E-02   -0.46708E-04  5940   0.315E-01    0.161E-02
DAV:  12    -0.517719665718E+03   -0.37932E-03   -0.15496E-04  6525   0.699E-02    0.154E-02
DAV:  13    -0.517720279113E+03   -0.61339E-03   -0.85289E-05  4560   0.167E-01    0.857E-03
DAV:  14    -0.517720882045E+03   -0.60293E-03   -0.15855E-04  4800   0.770E-02    0.837E-03
DAV:  15    -0.517721213782E+03   -0.33174E-03   -0.91740E-05  5100   0.147E-01    0.491E-03
DAV:  16    -0.517721354002E+03   -0.14022E-03   -0.48967E-05  4605   0.420E-02    0.441E-03
DAV:  17    -0.517721437267E+03   -0.83265E-04   -0.25751E-05  4275   0.508E-02    0.313E-03
DAV:  18    -0.517721479031E+03   -0.41764E-04   -0.28450E-05  4065   0.725E-02    0.313E-03
DAV:  19    -0.517721490060E+03   -0.11029E-04   -0.12150E-05  4035   0.592E-02 
   1 F= -.51772149E+03 E0= -.51772149E+03  d E =-.194965E-13

  FREE ENERGIE OF THE ION-ELECTRON SYSTEM (eV)
  ---------------------------------------------------
  free  energy   TOTEN  =      -517.7214900598 eV

  energy  without entropy=     -517.7214900598  energy(sigma->0) =     -517.72149006

 POSITION                                       TOTAL-FORCE (eV/Angst)
 -----------------------------------------------------------------------------------
      2.05039      1.65071      8.11658         0.000000     -0.009426      0.030285
      4.10079      9.74050      8.61390        -0.000000      0.032042      0.008137
      2.05039     11.19927     11.78454        -0.000000      0.006037     -0.035279
      4.10079      3.14365     11.69110         0.000000     -0.014835      0.014301
      2.05039      4.69699     14.89780        -0.000000      0.000000     -0.000000
      4.10079     12.75260     14.89780        -0.000000      0.000000     -0.000000
      4.10079      6.25033     18.10450        -0.000000      0.014835     -0.014301
      2.05039     14.30594     18.01106         0.000000     -0.006037      0.035279
      2.05039      7.74327     21.67902        -0.000000      0.009426     -0.030285
      4.10079     15.76471     21.18170         0.000000     -0.032042     -0.008137
      2.05039     14.23182      8.01517         0.000000     -0.017870      0.029864
      4.10079      6.12871      8.28171        -0.000000      0.065905      0.061555
      4.10079     13.25685      9.63815         0.000000     -0.025158     -0.042223
      2.05039      4.37035      9.71245        -0.000000      0.004825     -0.052981
      4.10079      0.14036     10.45018        -0.000000      0.014601     -0.046257
      2.05039      7.60638     10.87674        -0.000000      0.081441     -0.051196
      2.05039     14.77846     12.58389        -0.000000      0.132738      0.105615
      4.10079      6.23670     12.82267         0.000000     -0.083947     -0.004382
      2.05039      1.59162     13.78529         0.000000     -0.070046     -0.168483
      4.10079      9.16108     14.02407        -0.000000      0.066057      0.043406
      4.10079      0.23290     15.77153         0.000000     -0.066057     -0.043406
      2.05039      7.80237     16.01031        -0.000000      0.070046      0.168483
      4.10079      3.15728     16.97293        -0.000000      0.083947      0.004382
      2.05039     10.72675     17.21171         0.000000     -0.132738     -0.105615
      2.05039      1.78760     18.91886         0.000000     -0.081441      0.051196
      4.10079      9.25362     19.34542         0.000000     -0.014601      0.046257
      2.05039      5.02363     20.08315         0.000000     -0.004825      0.052981
      4.10079     12.24836     20.15745        -0.000000      0.025158      0.042223
      4.10079      3.26527     21.51389         0.000000     -0.065905     -0.061555
      2.05039     11.27339     21.78043        -0.000000      0.017870     -0.029864
      4.10079     15.39717      8.16542        -0.000000      0.058275     -0.073043
      4.10079      3.78863      8.54076         0.000000     -0.035814     -0.014147
      2.05039      0.84900     11.45478        -0.000000      0.050026      0.017010
      2.05039      5.39610     11.91614         0.000000     -0.061254     -0.024643
      4.10079      2.43750     14.68871         0.000000     -0.044827     -0.149175
      4.10079      6.95649     15.10689        -0.000000      0.044827      0.149175
      2.05039      3.99789     17.87946        -0.000000      0.061254      0.024643
      2.05039      8.54499     18.34082         0.000000     -0.050026     -0.017010
      4.10079      5.60535     21.25484        -0.000000      0.035814      0.014147
      4.10079     10.10804     21.63018         0.000000     -0.058275      0.073043
      2.05039      7.58040      8.35424         0.000000     -0.068741     -0.018084
      2.05039     11.92336      8.85479         0.000000     -0.021199      0.011001
      4.10079      9.02516     11.50383         0.000000     -0.052859      0.009117
      4.10079     13.38197     12.07161        -0.000000      0.019321      0.008463
      2.05039     10.55723     14.65721         0.000000     -0.070401      0.084317
      2.05039     14.94798     15.13839        -0.000000      0.070401     -0.084317
      4.10079     12.12324     17.72399         0.000000     -0.019321     -0.008463
      4.10079      0.36882     18.29177        -0.000000      0.052859     -0.009117
      2.05039     13.58184     20.94081        -0.000000      0.021199     -0.011001
      2.05039      1.81358     21.44136        -0.000000      0.068741      0.018084
 -----------------------------------------------------------------------------------
    total drift:                                0.026067     -0.000026      0.000413
```

The slab's point 2, which is its lowest:

```
       N       E                     dE             d eps       ncg     rms          rms(c)
DAV:   1    -0.519076645164E+03   -0.51908E+03   -0.87096E+01  7905   0.705E+01    0.432E+00
DAV:   2    -0.518930005414E+03    0.14664E+00   -0.95212E+00  7995   0.147E+01    0.352E+00
DAV:   3    -0.518104068454E+03    0.82594E+00   -0.74805E-01  9075   0.111E+01    0.206E+00
DAV:   4    -0.517696684189E+03    0.40738E+00   -0.11558E+00  8610   0.137E+01    0.102E+00
DAV:   5    -0.517724235868E+03   -0.27552E-01   -0.83482E-01  7920   0.978E+00    0.695E-01
DAV:   6    -0.517720701634E+03    0.35342E-02   -0.10899E-01  8205   0.391E+00    0.573E-01
DAV:   7    -0.517708084655E+03    0.12617E-01   -0.43707E-02  7740   0.251E+00    0.236E-01
DAV:   8    -0.517710902024E+03   -0.28174E-02   -0.38773E-02  6825   0.132E+00    0.179E-01
DAV:   9    -0.517710792269E+03    0.10975E-03   -0.75002E-03  7455   0.909E-01    0.150E-01
DAV:  10    -0.517713758032E+03   -0.29658E-02   -0.19628E-03  7500   0.466E-01    0.101E-01
DAV:  11    -0.517718771554E+03   -0.50135E-02   -0.34171E-03  7185   0.882E-01    0.602E-02
DAV:  12    -0.517722596655E+03   -0.38251E-02   -0.28567E-03  7200   0.334E-01    0.458E-02
DAV:  13    -0.517723987669E+03   -0.13910E-02   -0.54068E-04  6570   0.324E-01    0.306E-02
DAV:  14    -0.517726803955E+03   -0.28163E-02   -0.62545E-04  6300   0.212E-01    0.273E-02
DAV:  15    -0.517729820589E+03   -0.30166E-02   -0.70587E-04  6165   0.153E-01    0.230E-02
DAV:  16    -0.517732184907E+03   -0.23643E-02   -0.49261E-04  5970   0.195E-01    0.156E-02
DAV:  17    -0.517733066342E+03   -0.88144E-03   -0.12181E-04  4800   0.124E-01    0.102E-02
DAV:  18    -0.517733776073E+03   -0.70973E-03   -0.14282E-04  4830   0.889E-02    0.617E-03
DAV:  19    -0.517733949662E+03   -0.17359E-03   -0.28062E-05  4245   0.376E-02    0.505E-03
DAV:  20    -0.517734067224E+03   -0.11756E-03   -0.23549E-05  4005   0.721E-02    0.403E-03
DAV:  21    -0.517734131208E+03   -0.63984E-04   -0.21330E-05  4110   0.521E-02    0.188E-03
DAV:  22    -0.517734155811E+03   -0.24602E-04   -0.10508E-05  3870   0.182E-02    0.184E-03
DAV:  23    -0.517734170566E+03   -0.14755E-04   -0.60770E-06  3780   0.310E-02 
   1 F= -.51773417E+03 E0= -.51773417E+03  d E =-.706211E-11

  FREE ENERGIE OF THE ION-ELECTRON SYSTEM (eV)
  ---------------------------------------------------
  free  energy   TOTEN  =      -517.7341705660 eV

  energy  without entropy=     -517.7341705660  energy(sigma->0) =     -517.73417057

 POSITION                                       TOTAL-FORCE (eV/Angst)
 -----------------------------------------------------------------------------------
      2.05039      1.65674      8.13196        -0.000000      0.002134      0.002281
      4.10079      9.76010      8.61907        -0.000000      0.010145      0.001961
      2.05039     11.20511     11.76694        -0.000000      0.000849      0.006671
      4.10079      3.14559     11.68902        -0.000000      0.001856      0.000604
      2.05039      4.69699     14.89780         0.000000     -0.000000     -0.000000
      4.10079     12.75260     14.89780        -0.000000     -0.000000     -0.000000
      4.10079      6.24840     18.10658         0.000000     -0.001856     -0.000604
      2.05039     14.30010     18.02866         0.000000     -0.000849     -0.006671
      2.05039      7.73724     21.66364         0.000000     -0.002134     -0.002281
      4.10079     15.74511     21.17653         0.000000     -0.010145     -0.001961
      2.05039     14.23802      8.01786         0.000000     -0.000691      0.007392
      4.10079      6.14227      8.30018        -0.000000      0.024985      0.000589
      4.10079     13.27383      9.62204         0.000000     -0.019193      0.005739
      2.05039      4.37641      9.68990         0.000000     -0.008411     -0.004997
      4.10079      0.16687     10.42068         0.000000     -0.016242     -0.005109
      2.05039      7.61570     10.86303        -0.000000      0.033181     -0.011536
      2.05039     14.77846     12.58389        -0.000000      0.150446      0.078958
      4.10079      6.23670     12.82267         0.000000     -0.111433     -0.049318
      2.05039      1.59162     13.78529         0.000000     -0.064864     -0.178161
      4.10079      9.16108     14.02407        -0.000000      0.068934      0.040371
      4.10079      0.23290     15.77153         0.000000     -0.068934     -0.040371
      2.05039      7.80237     16.01031        -0.000000      0.064864      0.178161
      4.10079      3.15728     16.97293        -0.000000      0.111433      0.049318
      2.05039     10.72675     17.21171         0.000000     -0.150446     -0.078958
      2.05039      1.77828     18.93257         0.000000     -0.033181      0.011536
      4.10079      9.22711     19.37492        -0.000000      0.016242      0.005109
      2.05039      5.01758     20.10570        -0.000000      0.008411      0.004997
      4.10079     12.23138     20.17356        -0.000000      0.019193     -0.005739
      4.10079      3.25172     21.49542         0.000000     -0.024985     -0.000589
      2.05039     11.26719     21.77773        -0.000000      0.000691     -0.007392
      4.10079     15.41100      8.13490        -0.000000      0.026926     -0.012485
      4.10079      3.79600      8.51900         0.000000     -0.025251      0.005316
      2.05039      0.85113     11.45219        -0.000000      0.022563     -0.012301
      2.05039      5.39830     11.89993         0.000000     -0.019762      0.008775
      4.10079      2.43750     14.68871         0.000000     -0.042478     -0.147154
      4.10079      6.95649     15.10689        -0.000000      0.042478      0.147154
      2.05039      3.99568     17.89567        -0.000000      0.019762     -0.008775
      2.05039      8.54285     18.34341         0.000000     -0.022563      0.012301
      4.10079      5.59799     21.27660        -0.000000      0.025251     -0.005316
      4.10079     10.09421     21.66070         0.000000     -0.026926      0.012485
      2.05039      7.58364      8.34311         0.000000     -0.008223      0.005871
      2.05039     11.92799      8.85219        -0.000000      0.010410     -0.004486
      4.10079      9.02141     11.50290         0.000000     -0.010342      0.004691
      4.10079     13.38832     12.06081        -0.000000      0.010484     -0.002514
      2.05039     10.55723     14.65721         0.000000     -0.068354      0.071407
      2.05039     14.94798     15.13839        -0.000000      0.068354     -0.071407
      4.10079     12.11689     17.73479         0.000000     -0.010484      0.002514
      4.10079      0.37257     18.29270        -0.000000      0.010342     -0.004691
      2.05039     13.57722     20.94341         0.000000     -0.010410      0.004486
      2.05039      1.81035     21.45249        -0.000000      0.008223     -0.005871
 -----------------------------------------------------------------------------------
    total drift:                                0.026057     -0.000235      0.000465
```

The whole job in r²SCAN+rVV10, with the crystal's run, took 80 minutes on a machine with 60 CPU cores. For each point the relaxation's driver returned the following. Its force is the largest on a free atom, after the crystal's are taken off.

| Point | Energy (eV) | Work added back (eV) | Largest force (eV/Å) | Surface energy (J/m²) | Expected further fall (J/m²) | Electronic cycles |
| --- | --- | --- | --- | --- | --- | --- |
| 1 | −517.7215 | −0.0059 | 0.081 | 0.4521 | 0.0014 | 19 |
| 2 | −517.7342 | −0.0057 | 0.015 | 0.4506 | 0.0001 | 23 |

At the lowest point, γ = (E_slab + W − N e_crystal)/2A = (−517.7342 + (−0.0057) − 50 × (−10.42913))/(2 × 66.07) = 0.02813 eV/Å², or 0.451 J/m². PET-MAD gave 0.503. The largest force on a held atom is 0.19 eV/Å. The relaxation ends here, since the forces on free atoms are under 0.04 eV/Å.

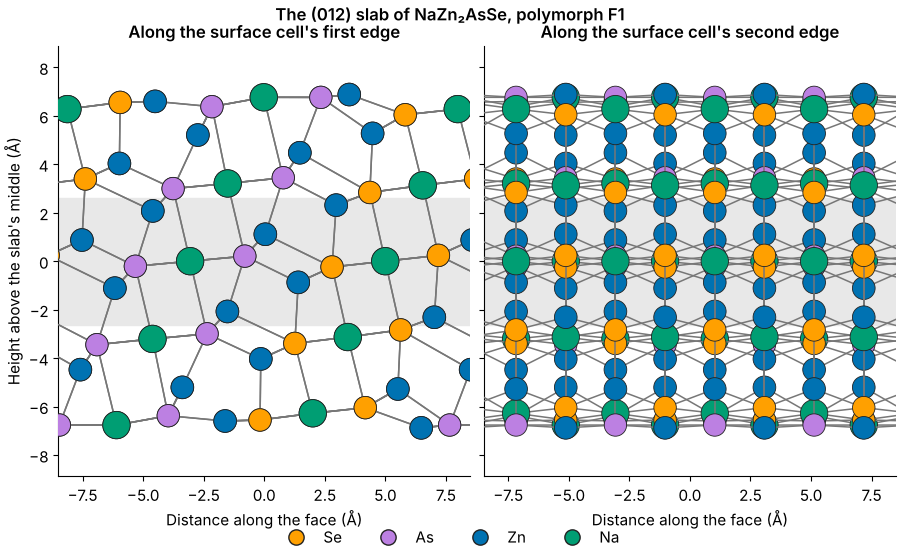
The (012) slab at its lowest point in DFT, seen edge on from two directions, with vacuum above and below. The grey band spans the atoms that were held where the crystal has them.

To test the thickness, the same cut is relaxed in PET-MAD with more repeats and a deeper skin of free atoms, in the cut's own symmetry. It returned:

| Atoms | Thickness (Å) | Energy (eV) | Crystal's energy per atom (eV) | γ (J/m²) |
| --- | --- | --- | --- | --- |
| 50 | 14.98 | −170.7074 | −3.497129 | 0.5031 |
| 60 | 18.16 | −205.7093 | −3.497129 | 0.4994 |
| 70 | 21.35 | −240.6952 | −3.497129 | 0.4976 |

Once relaxed it has Zn, Na, As and Se outermost. The atom that moved most is Zn 30, by 0.69 Å. The atoms are numbered in the order of VASP's output. In the table x and y lie in the face and z is the height above the slab's middle, all in Å. The move is from the atom's place in the crystal, and a positive outward move is away from the middle. Neighbours are counted out to the bonds' cutoffs.

| Atom | x | y | z | Move | Outward | Neighbours in the crystal, as cut and relaxed |
| --- | --- | --- | --- | --- | --- | --- |
| Na 1 | 2.050 | 1.657 | −6.766 | 0.401 | +0.391 | 6, 5, 5 |
| Na 2 | 0.000 | 9.760 | −6.279 | 0.169 | −0.097 | 6, 5, 5 |
| Na 3 | 2.050 | 11.205 | −3.131 | 0.060 | −0.057 | 6, 6, 6 |
| Na 4 | 0.000 | 3.146 | −3.209 | 0.025 | +0.021 | 6, 6, 6 |
| Na 5 | 2.050 | 4.697 | 0.000 | held |  | 6, 6, 6 |
| Na 6 | 0.000 | 12.753 | 0.000 | held |  | 6, 6, 6 |
| Na 7 | 0.000 | 6.248 | 3.209 | 0.025 | +0.021 | 6, 6, 6 |
| Na 8 | 2.050 | 14.300 | 3.131 | 0.060 | −0.057 | 6, 6, 6 |
| Na 9 | 2.050 | 7.737 | 6.766 | 0.401 | +0.391 | 6, 5, 5 |
| Na 10 | 0.000 | 15.745 | 6.279 | 0.169 | −0.097 | 6, 5, 5 |
| Zn 11 | 2.050 | 14.238 | −6.880 | 0.693 | −0.608 | 4, 3, 3 |
| Zn 12 | 0.000 | 6.142 | −6.598 | 0.661 | −0.651 | 4, 3, 3 |
| Zn 13 | 0.000 | 13.274 | −5.276 | 0.234 | −0.226 | 4, 4, 4 |
| Zn 14 | 2.050 | 4.376 | −5.208 | 0.300 | −0.055 | 4, 4, 3 |
| Zn 15 | 0.000 | 0.167 | −4.477 | 0.226 | +0.177 | 4, 4, 4 |
| Zn 16 | 2.050 | 7.616 | −4.035 | 0.033 | −0.027 | 4, 4, 4 |
| Zn 17 | 2.050 | 14.778 | −2.314 | held |  | 4, 4, 4 |
| Zn 18 | 0.000 | 6.237 | −2.075 | held |  | 4, 4, 4 |
| Zn 19 | 2.050 | 1.592 | −1.113 | held |  | 4, 4, 4 |
| Zn 20 | 0.000 | 9.161 | −0.874 | held |  | 4, 4, 4 |
| Zn 21 | 0.000 | 0.233 | 0.874 | held |  | 4, 4, 4 |
| Zn 22 | 2.050 | 7.802 | 1.113 | held |  | 4, 4, 4 |
| Zn 23 | 0.000 | 3.157 | 2.075 | held |  | 4, 4, 4 |
| Zn 24 | 2.050 | 10.727 | 2.314 | held |  | 4, 4, 4 |
| Zn 25 | 2.050 | 1.778 | 4.035 | 0.033 | −0.027 | 4, 4, 4 |
| Zn 26 | 0.000 | 9.227 | 4.477 | 0.226 | +0.177 | 4, 4, 4 |
| Zn 27 | 2.050 | 5.018 | 5.208 | 0.300 | −0.055 | 4, 4, 3 |
| Zn 28 | 0.000 | 12.231 | 5.276 | 0.234 | −0.226 | 4, 4, 4 |
| Zn 29 | 0.000 | 3.252 | 6.598 | 0.661 | −0.651 | 4, 3, 3 |
| Zn 30 | 2.050 | 11.267 | 6.880 | 0.693 | −0.608 | 4, 3, 3 |
| As 31 | 0.000 | 15.411 | −6.763 | 0.179 | +0.179 | 7, 6, 6 |
| As 32 | 0.000 | 3.796 | −6.379 | 0.215 | +0.213 | 7, 6, 6 |
| As 33 | 2.050 | 0.851 | −3.446 | 0.053 | +0.049 | 7, 7, 7 |
| As 34 | 2.050 | 5.398 | −2.998 | 0.021 | +0.019 | 7, 7, 7 |
| As 35 | 0.000 | 2.438 | −0.209 | held |  | 7, 7, 7 |
| As 36 | 0.000 | 6.956 | 0.209 | held |  | 7, 7, 7 |
| As 37 | 2.050 | 3.996 | 2.998 | 0.021 | +0.019 | 7, 7, 7 |
| As 38 | 2.050 | 8.543 | 3.446 | 0.053 | +0.049 | 7, 7, 7 |
| As 39 | 0.000 | 5.598 | 6.379 | 0.215 | +0.213 | 7, 6, 6 |
| As 40 | 0.000 | 10.094 | 6.763 | 0.179 | +0.179 | 7, 6, 6 |
| Se 41 | 2.050 | 7.584 | −6.555 | 0.169 | −0.061 | 7, 6, 5 |
| Se 42 | 2.050 | 11.928 | −6.046 | 0.143 | −0.089 | 7, 6, 6 |
| Se 43 | 0.000 | 9.021 | −3.395 | 0.045 | −0.033 | 7, 7, 7 |
| Se 44 | 0.000 | 13.388 | −2.837 | 0.110 | −0.110 | 7, 7, 7 |
| Se 45 | 2.050 | 10.557 | −0.241 | held |  | 7, 7, 7 |
| Se 46 | 2.050 | 14.948 | 0.241 | held |  | 7, 7, 7 |
| Se 47 | 0.000 | 12.117 | 2.837 | 0.110 | −0.110 | 7, 7, 7 |
| Se 48 | 0.000 | 0.373 | 3.395 | 0.045 | −0.033 | 7, 7, 7 |
| Se 49 | 2.050 | 13.577 | 6.046 | 0.143 | −0.089 | 7, 6, 6 |
| Se 50 | 2.050 | 1.810 | 6.555 | 0.169 | −0.061 | 7, 6, 5 |

These are the cut slab's bonds that have an atom within 2 Å of the outermost ones, with the same pairs of atoms after relaxing.

| Bond | Count | Mean and range as cut (Å) | Relaxed (Å) |
| --- | --- | --- | --- |
| Na–As | 12 | 3.058 (3.06) | 3.146 (2.99 to 3.42) |
| Na–Se | 12 | 3.014 (3.01) | 2.995 (2.98 to 3.00) |
| Zn–As | 16 | 2.410 (2.39 to 2.46) | 2.429 (2.36 to 2.60) |
| Zn–Se | 16 | 2.687 (2.56 to 3.07) | 2.631 (2.44 to 3.48) |

The surface stress f is the face's pull on the crystal along it. VASP printed these stresses for the slab's lowest point and then for the crystal, where a negative one is tension. x and y are those of the coordinates above, in which the surface cell's edges are (4.101, 0.000) and (0.000, 16.111) Å.

```
  Direction    XX          YY          ZZ          XY          YZ          ZX
  in kB       -3.6982313     -2.3597153     -0.1884093      0.0000002     -0.3173046      0.0000000

  Direction    XX          YY          ZZ          XY          YZ          ZX
  in kB       -1.9381275      1.0768456     -1.2107824      0.0000001     -1.4808536      0.0000003
```

With the slab's cell of 1968.6 Å³, and the 1053.0 Å³ that its atoms fill in the crystal, f = −0.01 (σ_slab V_slab − σ_crystal V_crystal)/2A in N/m. So f_xx = −0.01 × (−3.698 × 1968.6 − (−1.938) × 1053.0)/(2 × 66.07) = 0.40 N/m, and likewise f_yy = 0.44 and f_xy = 0.00. Its principal values are 0.40 and 0.44 N/m. A positive value means that the face would shrink, and each is the mean of the slab's two sides.

At point 1, one step from the lowest, the slab's stress was:

```
  Direction    XX          YY          ZZ          XY          YZ          ZX
  in kB       -3.3829445     -2.0516098      0.6894054      0.0000002     -0.3323310      0.0000000
```

That step changes a principal value by at most 0.05 N/m.

The error bar of this face's principal stresses, in N/m, is 0.047 for the last step. It leaves out the mesh, the thickness and the held atoms.

By Tersoff and Hamann's rule, an STM's current follows the density of the states between the Fermi level and the bias, at the tip. The tip is set to follow the density that those states have on average 2.5 Å above the outermost atom. From VASP's partial densities the program returned:

| States | Window on the slab's zero (eV) | Levels in it | Density followed (e/Å³) | Lowest and highest tip (Å) | Corrugation (Å) |
| --- | --- | --- | --- | --- | --- |
| filled | −0.77 to −0.26 | 16 | 8.61e−05 | 0.65 and 3.20 | at least 2.55 |
| empty | 0.84 to 1.35 | 5 | 7.36e−05 | 0.65 and 3.11 | at least 2.46 |

The tip is kept between 0.5 and 5 Å. An image that rests on few levels depends on the k-mesh. A crystal with a gap would have to be doped, or be a thin film on a conductor, to be imaged.

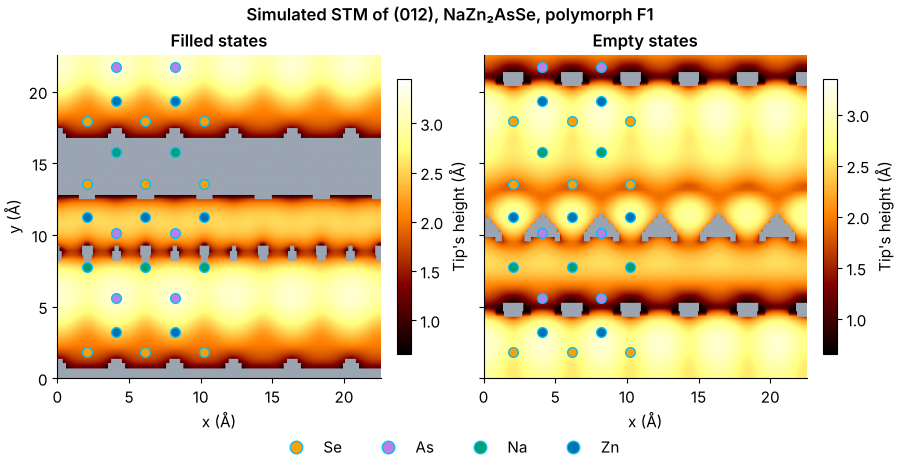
The (012) slab's upper side in a simulated constant-current STM, from its filled and empty states within 0.5 eV of the gap. Heights are from the outermost atom, and the atoms within 1.2 Å of that are marked in the left half. In the grey areas the tip came within 1.5 Å of an atom, or within 0.15 Å of its lowest allowed height, before it reached that current, and gaps of under about 1 Å between such areas are grey too.

#### The (001) face

The slab has 40 atoms in 2 repeats of the crystal, and as cut is 28.9 Å thick between its outermost atoms, with 14.8 Å of vacuum. Its surface cell is 4.101 by 7.103 Å at 90.0°, with an area of 29.13 Å², and its k-mesh is 6×3×1. The cut breaks 6 Na–Se bonds in each surface cell. The cell is twice the face's smallest, so that a plane of atoms can be shared between the two sides. A symmetry turns one side into the other, so the slab has no dipole. The 22 atoms nearest the middle are held.

The crystal itself is calculated first, in a cell with the same surface vectors and a 6×3×2 mesh, so that errors of the mesh cancel. VASP printed:

```
  FREE ENERGIE OF THE ION-ELECTRON SYSTEM (eV)
  ---------------------------------------------------
  free  energy   TOTEN  =      -208.5782220199 eV

  energy  without entropy=     -208.5782220199  energy(sigma->0) =     -208.57822202

 POSITION                                       TOTAL-FORCE (eV/Angst)
 -----------------------------------------------------------------------------------
      0.00000      0.00000     11.11660         0.000000     -0.000000     -0.000000
      0.00000      0.00000      3.88608         0.000000     -0.000000     -0.000000
     -2.05040      3.55139     11.11660         0.000000     -0.000000     -0.000000
     -2.05040      3.55139      3.88608        -0.000000     -0.000000     -0.000000
     -4.10079      4.73519      6.72455        -0.008754      0.005054     -0.023297
     -4.10079      2.36760      8.81975         0.007011     -0.004048     -0.009517
     -4.10079      4.73519     13.41345        -0.007011      0.004048      0.009517
     -4.10079      2.36760      1.04760         0.008754     -0.005054      0.023297
     -0.00000      4.73519      6.72455        -0.008754      0.005054     -0.023297
      0.00000      2.36760      8.81975         0.007011     -0.004048     -0.009517
     -0.00000      4.73519     13.41345        -0.007011      0.004048      0.009517
      0.00000      2.36760      1.04760         0.008754     -0.005054      0.023297
     -4.10079      4.73519      9.18072        -0.004937      0.002850      0.021076
     -4.10079      2.36760     13.05249         0.004937     -0.002850     -0.021076
     -0.00000      4.73519      9.18072        -0.004937      0.002850      0.021076
      0.00000      2.36760     13.05249         0.004937     -0.002850     -0.021076
     -4.10079      2.36760      5.75052         0.000140     -0.000081      0.009357
     -4.10079      4.73519      2.02163        -0.000140      0.000081     -0.009357
      0.00000      2.36760      5.75052         0.000140     -0.000081      0.009357
     -0.00000      4.73519      2.02163        -0.000140      0.000081     -0.009357
 -----------------------------------------------------------------------------------
    total drift:                               -0.000200     -0.000052     -0.001010
```

Its 20 atoms have −208.5782 eV, or −10.42891 eV each, and its largest force is 0.025 eV/Å. Those leftover forces are taken off the slab's, and the work that they do is added back to its energy, so that only the face moves the atoms.

The slab's point 1:

```
       N       E                     dE             d eps       ncg     rms          rms(c)
DAV:   1    -0.415352939602E+03   -0.41535E+03   -0.94326E+00  5880   0.210E+01    0.299E+00
DAV:   2    -0.415215721727E+03    0.13722E+00   -0.99403E-01  6225   0.105E+01    0.202E+00
DAV:   3    -0.415129613357E+03    0.86108E-01   -0.55666E-01  5175   0.840E+00    0.663E-01
DAV:   4    -0.415125446117E+03    0.41672E-02   -0.56209E-02  6450   0.216E+00    0.453E-01
DAV:   5    -0.415112816102E+03    0.12630E-01   -0.26190E-02  5820   0.200E+00    0.183E-01
DAV:   6    -0.415111961445E+03    0.85466E-03   -0.12611E-02  6330   0.647E-01    0.152E-01
DAV:   7    -0.415111955149E+03    0.62958E-05   -0.20279E-03  5670   0.474E-01    0.115E-01
DAV:   8    -0.415111552400E+03    0.40275E-03   -0.21318E-03  6330   0.513E-01    0.437E-02
DAV:   9    -0.415111583475E+03   -0.31075E-04   -0.93687E-04  6525   0.310E-01    0.358E-02
DAV:  10    -0.415112269723E+03   -0.68625E-03   -0.28030E-04  5115   0.135E-01    0.277E-02
DAV:  11    -0.415113861016E+03   -0.15913E-02   -0.10759E-03  4890   0.228E-01    0.244E-02
DAV:  12    -0.415114102814E+03   -0.24180E-03   -0.16606E-04  5220   0.124E-01    0.174E-02
DAV:  13    -0.415114751804E+03   -0.64899E-03   -0.14536E-04  4380   0.730E-02    0.118E-02
DAV:  14    -0.415115831494E+03   -0.10797E-02   -0.68618E-04  4125   0.118E-01    0.819E-03
DAV:  15    -0.415116091185E+03   -0.25969E-03   -0.15631E-04  4875   0.608E-02    0.820E-03
DAV:  16    -0.415116192711E+03   -0.10153E-03   -0.26822E-05  3450   0.499E-02    0.545E-03
DAV:  17    -0.415116290252E+03   -0.97541E-04   -0.77121E-05  3570   0.601E-02    0.540E-03
DAV:  18    -0.415116336637E+03   -0.46385E-04   -0.23403E-05  3390   0.785E-02    0.285E-03
DAV:  19    -0.415116342186E+03   -0.55491E-05   -0.11389E-05  3285   0.374E-02 
   1 F= -.41511634E+03 E0= -.41511634E+03  d E =-.120998E-17

  FREE ENERGIE OF THE ION-ELECTRON SYSTEM (eV)
  ---------------------------------------------------
  free  energy   TOTEN  =      -415.1163421857 eV

  energy  without entropy=     -415.1163421857  energy(sigma->0) =     -415.11634219

 POSITION                                       TOTAL-FORCE (eV/Angst)
 -----------------------------------------------------------------------------------
     -2.04197      3.54652      7.88070         0.004946     -0.002856     -0.075970
     -4.10079      7.10278     14.64053         0.000385     -0.000222     -0.011344
     -2.05040      3.55139     14.64053        -0.005540      0.003199      0.017342
     -4.10079      7.10278     21.87105         0.000484     -0.000280      0.000224
     -2.05040      3.55139     21.87105        -0.000484      0.000280     -0.000224
     -4.10079      7.10278     29.10158         0.005540     -0.003199     -0.017342
     -2.05040      3.55139     29.10158        -0.000385      0.000222      0.011344
      2.04197      3.55626     35.86141        -0.004946      0.002856      0.075970
     -4.14287      4.75948     10.22170        -0.026222      0.015139     -0.034284
      0.04650      4.70834     10.28916        -0.001926      0.001112     -0.064133
     -2.04229      5.91431     12.36075         0.003394     -0.001959      0.003380
     -0.01442      2.37592     12.32135         0.009131     -0.005272      0.011424
     -4.10079      4.73519     16.93738        -0.014594      0.008426      0.010593
     -0.00000      4.73519     16.93738        -0.001132      0.000654     -0.002383
     -2.05039      5.91899     19.03258         0.006359     -0.003671      0.033700
      0.00000      2.36759     19.03258         0.011925     -0.006885      0.021680
     -4.10079      4.73519     24.70953        -0.006359      0.003671     -0.033700
     -0.00000      4.73519     24.70953        -0.011925      0.006885     -0.021680
     -2.05039      5.91899     26.80473         0.014594     -0.008426     -0.010593
      0.00000      2.36759     26.80473         0.001132     -0.000654      0.002383
     -4.10889      4.73987     31.38135        -0.003394      0.001959     -0.003380
      0.01442      4.72686     31.42075        -0.009131      0.005272     -0.011424
     -2.00832      5.89469     33.52040         0.026222     -0.015139      0.034284
     -0.04650      2.39444     33.45295         0.001926     -0.001112      0.064133
     -4.10514      4.73770     12.67405        -0.013852      0.007998     -0.019748
     -0.00111      4.73583     12.75487         0.009403     -0.005429     -0.017068
     -2.05039      5.91899     16.57641         0.003059     -0.001766     -0.030856
      0.00000      2.36759     16.57641         0.006995     -0.004039     -0.010327
     -4.10079      4.73519     27.16569        -0.003059      0.001766      0.030856
     -0.00000      4.73519     27.16569        -0.006995      0.004039      0.010327
     -2.04605      5.91648     31.06806         0.013852     -0.007998      0.019748
      0.00112      2.36695     30.98723        -0.009403      0.005429      0.017068
     -2.05307      5.92053      9.26293        -0.025047      0.014461      0.095317
     -0.00033      2.36779      9.28156         0.025820     -0.014907      0.054960
     -4.10079      4.73519     20.00660         0.003419     -0.001974     -0.007393
     -0.00000      4.73519     20.00660        -0.003972      0.002293     -0.009960
     -2.05039      5.91899     23.73550        -0.003419      0.001974      0.007393
      0.00000      2.36759     23.73550         0.003972     -0.002293      0.009960
     -4.09811      4.73364     34.47917         0.025047     -0.014461     -0.095317
      0.00033      4.73500     34.46054        -0.025820      0.014907     -0.054960
 -----------------------------------------------------------------------------------
    total drift:                                0.000058      0.000060     -0.000022
```

The slab's point 2, which is its lowest:

```
       N       E                     dE             d eps       ncg     rms          rms(c)
DAV:   1    -0.417729195936E+03   -0.41773E+03   -0.98783E+01  6225   0.556E+01    0.470E+00
DAV:   2    -0.415578625275E+03    0.21506E+01   -0.18008E+01  6420   0.181E+01    0.319E+00
DAV:   3    -0.415320824280E+03    0.25780E+00   -0.87429E-01  6075   0.913E+00    0.221E+00
DAV:   4    -0.415087263087E+03    0.23356E+00   -0.80323E-01  5970   0.852E+00    0.942E-01
DAV:   5    -0.415106338274E+03   -0.19075E-01   -0.42318E-01  6690   0.521E+00    0.553E-01
DAV:   6    -0.415110587431E+03   -0.42492E-02   -0.54274E-02  6495   0.173E+00    0.451E-01
DAV:   7    -0.415110053579E+03    0.53385E-03   -0.29558E-02  5055   0.326E+00    0.274E-01
DAV:   8    -0.415109406642E+03    0.64694E-03   -0.10020E-02  6150   0.145E+00    0.142E-01
DAV:   9    -0.415110286952E+03   -0.88031E-03   -0.67774E-03  6000   0.145E+00    0.806E-02
DAV:  10    -0.415110834636E+03   -0.54768E-03   -0.32442E-03  5610   0.380E-01    0.682E-02
DAV:  11    -0.415111573816E+03   -0.73918E-03   -0.11214E-03  4425   0.645E-01    0.590E-02
DAV:  12    -0.415114668667E+03   -0.30949E-02   -0.26731E-03  4815   0.932E-01    0.338E-02
DAV:  13    -0.415114619961E+03    0.48706E-04   -0.54597E-04  5955   0.238E-01    0.309E-02
DAV:  14    -0.415114727561E+03   -0.10760E-03   -0.60290E-05  4665   0.631E-02    0.290E-02
DAV:  15    -0.415115691831E+03   -0.96427E-03   -0.22203E-04  4335   0.130E-01    0.199E-02
DAV:  16    -0.415118000928E+03   -0.23091E-02   -0.10150E-03  5310   0.207E-01    0.198E-02
DAV:  17    -0.415119009829E+03   -0.10089E-02   -0.35323E-04  4890   0.230E-01    0.118E-02
DAV:  18    -0.415119305697E+03   -0.29587E-03   -0.78227E-05  4890   0.743E-02    0.112E-02
DAV:  19    -0.415119671652E+03   -0.36595E-03   -0.42792E-05  3840   0.121E-01    0.966E-03
DAV:  20    -0.415120506884E+03   -0.83523E-03   -0.25549E-04  4155   0.678E-02    0.604E-03
DAV:  21    -0.415120558167E+03   -0.51282E-04   -0.20500E-05  3510   0.811E-02    0.516E-03
DAV:  22    -0.415120673487E+03   -0.11532E-03   -0.15943E-05  3285   0.465E-02    0.348E-03
DAV:  23    -0.415120758360E+03   -0.84873E-04   -0.14544E-05  3045   0.493E-02    0.259E-03
DAV:  24    -0.415120787086E+03   -0.28726E-04   -0.73632E-06  3180   0.369E-02    0.199E-03
DAV:  25    -0.415120809068E+03   -0.21982E-04   -0.73401E-06  2940   0.346E-02    0.210E-03
DAV:  26    -0.415120813601E+03   -0.45328E-05   -0.40711E-06  3225   0.297E-02 
   1 F= -.41512081E+03 E0= -.41512081E+03  d E =-.114804E-18

  FREE ENERGIE OF THE ION-ELECTRON SYSTEM (eV)
  ---------------------------------------------------
  free  energy   TOTEN  =      -415.1208136005 eV

  energy  without entropy=     -415.1208136005  energy(sigma->0) =     -415.12081360

 POSITION                                       TOTAL-FORCE (eV/Angst)
 -----------------------------------------------------------------------------------
     -2.05515      3.55414      7.84173        -0.010020      0.005785     -0.015297
     -4.10079      7.10278     14.64053         0.006706     -0.003872     -0.025593
     -2.05040      3.55139     14.64053        -0.008901      0.005139     -0.006428
     -4.10079      7.10278     21.87105         0.000449     -0.000259      0.000180
     -2.05040      3.55139     21.87105        -0.000449      0.000259     -0.000180
     -4.10079      7.10278     29.10158         0.008901     -0.005139      0.006428
     -2.05040      3.55139     29.10158        -0.006706      0.003872      0.025593
     -4.09604      7.10004     35.90038         0.010020     -0.005785      0.015297
     -4.15959      4.76914     10.20207         0.008092     -0.004672     -0.039087
      0.05635      4.70265     10.25965        -0.005617      0.003243     -0.026612
     -2.04227      5.91429     12.35975         0.007264     -0.004194     -0.019046
     -0.00952      2.37309     12.36234         0.007007     -0.004045     -0.018220
     -4.10079      4.73519     16.93738        -0.013832      0.007986      0.009650
     -0.00000      4.73519     16.93738        -0.001914      0.001105     -0.002313
     -2.05039      5.91899     19.03258         0.006591     -0.003805      0.032802
      0.00000      2.36759     19.03258         0.011685     -0.006746      0.022444
     -4.10079      4.73519     24.70953        -0.006591      0.003805     -0.032802
     -0.00000      4.73519     24.70953        -0.011685      0.006746     -0.022444
     -2.05039      5.91899     26.80473         0.013832     -0.007986     -0.009650
      0.00000      2.36759     26.80473         0.001914     -0.001105      0.002313
     -4.10892      4.73988     31.38235        -0.007264      0.004194      0.019046
      0.00952      4.72969     31.37977        -0.007007      0.004045      0.018220
     -1.99160      5.88504     33.54003        -0.008092      0.004672      0.039087
     -0.05635      2.40013     33.48245         0.005617     -0.003243      0.026612
     -4.10257      4.73622     12.65547        -0.002906      0.001678      0.037170
      0.00065      4.73481     12.72848        -0.008273      0.004776      0.031311
     -2.05039      5.91899     16.57641         0.003270     -0.001888     -0.031422
      0.00000      2.36759     16.57641         0.006750     -0.003897     -0.012415
     -4.10079      4.73519     27.16569        -0.003270      0.001888      0.031422
     -0.00000      4.73519     27.16569        -0.006750      0.003897      0.012415
     -2.04861      5.91796     31.08664         0.002906     -0.001678     -0.037170
     -0.00065      2.36797     31.01363         0.008273     -0.004776     -0.031311
     -2.05571      5.92205      9.27013         0.000748     -0.000432      0.017685
     -0.00448      2.37018      9.25015         0.004273     -0.002467      0.027985
     -4.10079      4.73519     20.00660         0.003076     -0.001776     -0.008062
     -0.00000      4.73519     20.00660        -0.003598      0.002077     -0.010371
     -2.05039      5.91899     23.73550        -0.003076      0.001776      0.008062
      0.00000      2.36759     23.73550         0.003598     -0.002077      0.010371
     -4.09548      4.73212     34.47197        -0.000748      0.000432     -0.017685
      0.00448      4.73260     34.49196        -0.004273      0.002467     -0.027985
 -----------------------------------------------------------------------------------
    total drift:                                0.000057      0.000060     -0.000022
```

The whole job in r²SCAN+rVV10, with the crystal's run, took 29 minutes on a machine with 60 CPU cores. For each point the relaxation's driver returned the following. Its force is the largest on a free atom, after the crystal's are taken off.

| Point | Energy (eV) | Work added back (eV) | Largest force (eV/Å) | Surface energy (J/m²) | Expected further fall (J/m²) | Electronic cycles |
| --- | --- | --- | --- | --- | --- | --- |
| 1 | −415.1163 | 0.0001 | 0.091 | 0.5611 | 0.0018 | 19 |
| 2 | −415.1208 | −0.0006 | 0.025 | 0.5597 | 0.0002 | 26 |

At the lowest point, γ = (E_slab + W − N e_crystal)/2A = (−415.1208 + (−0.0006) − 40 × (−10.42891))/(2 × 29.13) = 0.03493 eV/Å², or 0.560 J/m². PET-MAD gave 0.605. The largest force on a held atom is 0.03 eV/Å. The relaxation ends here, since the forces on free atoms are under 0.04 eV/Å.

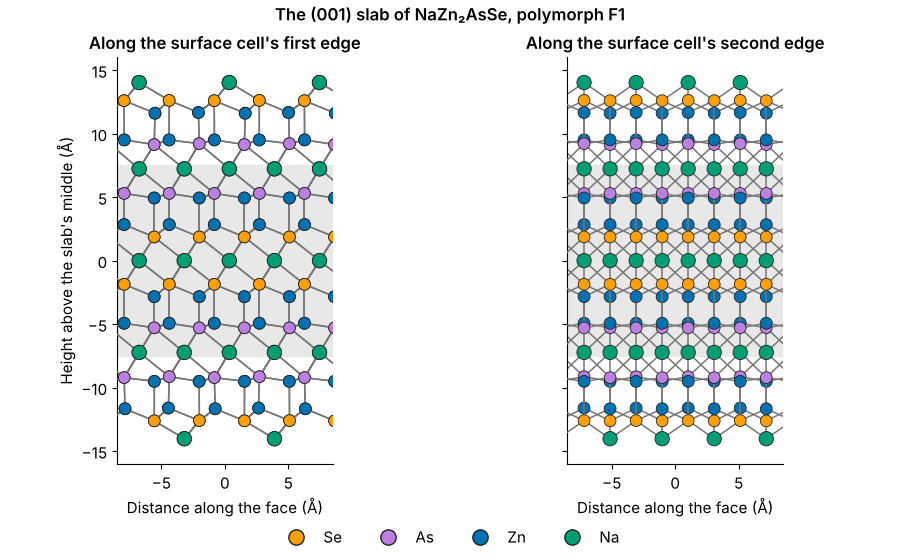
The (001) slab at its lowest point in DFT, seen edge on from two directions, with vacuum above and below. The grey band spans the atoms that were held where the crystal has them.

To test the thickness, the same cut is relaxed in PET-MAD with more repeats and a deeper skin of free atoms, in the cut's own symmetry. It returned:

| Atoms | Thickness (Å) | Energy (eV) | Crystal's energy per atom (eV) | γ (J/m²) |
| --- | --- | --- | --- | --- |
| 40 | 28.92 | −137.6847 | −3.497082 | 0.6047 |
| 60 | 43.38 | −207.6273 | −3.497082 | 0.6044 |
| 80 | 57.84 | −277.5667 | −3.497082 | 0.6050 |

To test the mesh, the first point is run again on 8×5×1, with the crystal on 8×5×2. The crystal's energy and then the slab's:

```
  FREE ENERGIE OF THE ION-ELECTRON SYSTEM (eV)
  ---------------------------------------------------
  free  energy   TOTEN  =      -208.6080098896 eV

  energy  without entropy=     -208.6080098896  energy(sigma->0) =     -208.60800989

  FREE ENERGIE OF THE ION-ELECTRON SYSTEM (eV)
  ---------------------------------------------------
  free  energy   TOTEN  =      -415.1762441858 eV

  energy  without entropy=     -415.1762441858  energy(sigma->0) =     -415.17624419
```

With 0.0001 eV of work added back, they give 0.5610 J/m² against 0.5611, a change of −0.0001.

Once relaxed it has Na outermost. The atom that moved most is Na 1, by 0.43 Å. The atoms are numbered in the order of VASP's output. In the table x and y lie in the face and z is the height above the slab's middle, all in Å. The move is from the atom's place in the crystal, and a positive outward move is away from the middle. Neighbours are counted out to the bonds' cutoffs.

| Atom | x | y | z | Move | Outward | Neighbours in the crystal, as cut and relaxed |
| --- | --- | --- | --- | --- | --- | --- |
| Na 1 | −2.055 | 3.554 | −14.029 | 0.432 | −0.432 | 6, 3, 3 |
| Na 2 | 0.000 | 0.000 | −7.231 | held |  | 6, 6, 6 |
| Na 3 | −2.050 | 3.551 | −7.231 | held |  | 6, 6, 6 |
| Na 4 | 0.000 | 0.000 | 0.000 | held |  | 6, 6, 6 |
| Na 5 | −2.050 | 3.551 | 0.000 | held |  | 6, 6, 6 |
| Na 6 | 0.000 | 0.000 | 7.231 | held |  | 6, 6, 6 |
| Na 7 | −2.050 | 3.551 | 7.231 | held |  | 6, 6, 6 |
| Na 8 | 0.005 | −0.003 | 14.029 | 0.432 | −0.432 | 6, 3, 3 |
| Zn 9 | −4.160 | 4.769 | −11.669 | 0.082 | +0.046 | 4, 4, 4 |
| Zn 10 | −1.994 | 1.151 | −11.611 | 0.066 | −0.011 | 4, 4, 4 |
| Zn 11 | −4.093 | 2.363 | −9.511 | 0.019 | −0.016 | 4, 4, 4 |
| Zn 12 | −0.010 | 2.373 | −9.509 | 0.022 | −0.019 | 4, 4, 4 |
| Zn 13 | −4.101 | 4.735 | −4.934 | held |  | 4, 4, 4 |
| Zn 14 | −2.050 | 1.184 | −4.934 | held |  | 4, 4, 4 |
| Zn 15 | −4.101 | 2.368 | −2.838 | held |  | 4, 4, 4 |
| Zn 16 | 0.000 | 2.368 | −2.838 | held |  | 4, 4, 4 |
| Zn 17 | −4.101 | 4.735 | 2.838 | held |  | 4, 4, 4 |
| Zn 18 | −2.050 | 1.184 | 2.838 | held |  | 4, 4, 4 |
| Zn 19 | −4.101 | 2.368 | 4.934 | held |  | 4, 4, 4 |
| Zn 20 | 0.000 | 2.368 | 4.934 | held |  | 4, 4, 4 |
| Zn 21 | −4.109 | 4.740 | 9.511 | 0.019 | −0.016 | 4, 4, 4 |
| Zn 22 | −2.041 | 1.178 | 9.509 | 0.022 | −0.019 | 4, 4, 4 |
| Zn 23 | −4.042 | 2.334 | 11.669 | 0.082 | +0.046 | 4, 4, 4 |
| Zn 24 | −0.056 | 2.400 | 11.611 | 0.066 | −0.011 | 4, 4, 4 |
| As 25 | −4.103 | 4.736 | −9.216 | 0.049 | +0.049 | 7, 7, 7 |
| As 26 | −2.050 | 1.183 | −9.143 | 0.024 | −0.024 | 7, 7, 7 |
| As 27 | −4.101 | 2.368 | −5.295 | held |  | 7, 7, 7 |
| As 28 | 0.000 | 2.368 | −5.295 | held |  | 7, 7, 7 |
| As 29 | −4.101 | 4.735 | 5.295 | held |  | 7, 7, 7 |
| As 30 | −2.050 | 1.184 | 5.295 | held |  | 7, 7, 7 |
| As 31 | −4.099 | 2.367 | 9.216 | 0.049 | +0.049 | 7, 7, 7 |
| As 32 | −0.001 | 2.368 | 9.143 | 0.024 | −0.024 | 7, 7, 7 |
| Se 33 | −4.106 | 2.371 | −12.601 | 0.008 | +0.004 | 7, 6, 6 |
| Se 34 | −0.004 | 2.370 | −12.621 | 0.025 | +0.024 | 7, 5, 5 |
| Se 35 | −4.101 | 4.735 | −1.864 | held |  | 7, 7, 7 |
| Se 36 | −2.050 | 1.184 | −1.864 | held |  | 7, 7, 7 |
| Se 37 | −4.101 | 2.368 | 1.864 | held |  | 7, 7, 7 |
| Se 38 | 0.000 | 2.368 | 1.864 | held |  | 7, 7, 7 |
| Se 39 | −4.095 | 4.732 | 12.601 | 0.008 | +0.004 | 7, 6, 6 |
| Se 40 | −2.046 | 1.181 | 12.621 | 0.025 | +0.024 | 7, 5, 5 |

These are the cut slab's bonds that have an atom within 2 Å of the outermost ones, with the same pairs of atoms after relaxing.

| Bond | Count | Mean and range as cut (Å) | Relaxed (Å) |
| --- | --- | --- | --- |
| Na–Se | 6 | 3.014 (3.01) | 2.762 (2.76 to 2.77) |
| Zn–Se | 16 | 2.687 (2.56 to 3.07) | 2.695 (2.49 to 3.11) |

The surface stress f is the face's pull on the crystal along it. VASP printed these stresses for the slab's lowest point and then for the crystal, where a negative one is tension. x and y are those of the coordinates above, in which the surface cell's edges are (2.050, 3.551) and (−6.151, 3.551) Å.

```
  Direction    XX          YY          ZZ          XY          YZ          ZX
  in kB        0.1270855      0.7466720      0.7260230      0.5365779      0.0046062     -0.0079838

  Direction    XX          YY          ZZ          XY          YZ          ZX
  in kB       -2.0522905     -1.7212739      1.8926867      0.2866689     -0.0074409      0.0128895
```

With the slab's cell of 1274.1 Å³, and the 842.4 Å³ that its atoms fill in the crystal, f = −0.01 (σ_slab V_slab − σ_crystal V_crystal)/2A in N/m. So f_xx = −0.01 × (0.127 × 1274.1 − (−2.052) × 842.4)/(2 × 29.13) = −0.32 N/m, and likewise f_yy = −0.41 and f_xy = −0.08. Its principal values are −0.46 and −0.28 N/m. A positive value means that the face would shrink, and each is the mean of the slab's two sides.

At point 1, one step from the lowest, the slab's stress was:

```
  Direction    XX          YY          ZZ          XY          YZ          ZX
  in kB        0.1661035      0.7982394      1.0697462      0.5474460      0.0360791     -0.0625033
```

That step changes a principal value by at most 0.01 N/m.

The error bar of this face's principal stresses, in N/m, is 0.013 for the last step. It leaves out the mesh, the thickness and the held atoms.

By Tersoff and Hamann's rule, an STM's current follows the density of the states between the Fermi level and the bias, at the tip. The tip is set to follow the density that those states have on average 2.5 Å above the outermost atom. From VASP's partial densities the program returned:

| States | Window on the slab's zero (eV) | Levels in it | Density followed (e/Å³) | Lowest and highest tip (Å) | Corrugation (Å) |
| --- | --- | --- | --- | --- | --- |
| empty | 2.06 to 2.57 | 4 | 2.66e−04 | 0.75 and 3.11 | at least 2.36 |

The tip is kept between 0.5 and 5 Å. An image that rests on few levels depends on the k-mesh. A crystal with a gap would have to be doped, or be a thin film on a conductor, to be imaged.

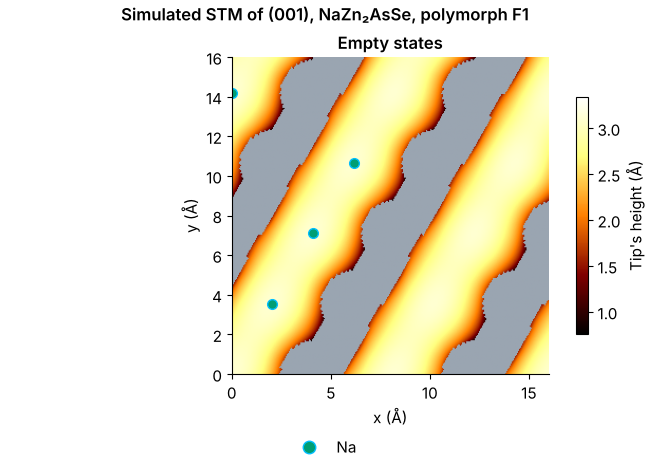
The (001) slab's upper side in a simulated constant-current STM, from its empty states within 0.5 eV of the gap. Heights are from the outermost atom, and the atoms within 1.2 Å of that are marked in the left half. In the grey areas the tip came within 1.5 Å of an atom, or within 0.15 Å of its lowest allowed height, before it reached that current, and gaps of under about 1 Å between such areas are grey too.

#### The (102) face

The slab has 50 atoms in 5 repeats of the crystal, and as cut is 15.4 Å thick between its outermost atoms, with 14.8 Å of vacuum. Its surface cell is 4.101 by 16.111 Å at 90.0°, with an area of 66.07 Å², and its k-mesh is 6×2×1. The cut breaks 2 Zn–Se bonds, 4 Na–Se bonds, 4 Na–As bonds and 2 Zn–As bonds in each surface cell. A symmetry turns one side into the other, so the slab has no dipole. The 14 atoms nearest the middle are held.

The crystal itself is calculated first, in a cell with the same surface vectors and a 6×2×7 mesh, so that errors of the mesh cancel. VASP printed:

```
  FREE ENERGIE OF THE ION-ELECTRON SYSTEM (eV)
  ---------------------------------------------------
  free  energy   TOTEN  =      -104.2913104896 eV

  energy  without entropy=     -104.2913104896  energy(sigma->0) =     -104.29131049

 POSITION                                       TOTAL-FORCE (eV/Angst)
 -----------------------------------------------------------------------------------
      2.05040     14.54556      2.45741        -0.000000      0.000000     -0.000000
      4.10079      6.48995      2.45741        -0.000000      0.000000     -0.000000
      2.05039      9.55958      2.64623        -0.000000     -0.027364     -0.013440
      4.10080     11.96208      2.50737        -0.000000     -0.003543     -0.001740
      4.10079      1.01782      2.40745         0.000000      0.003543      0.001740
      2.05040      3.42032      2.26859         0.000000      0.027364      0.013440
      4.10079     13.32984      0.54141         0.000000      0.020829      0.010230
      2.05040      1.21572      1.18577        -0.000000     -0.020829     -0.010230
      4.10080      9.20721      1.15427         0.000000      0.007790      0.003826
      2.05039      5.33835      0.57291        -0.000000     -0.007790     -0.003826
 -----------------------------------------------------------------------------------
    total drift:                                0.000107      0.000515      0.000757
```

Its 10 atoms have −104.2913 eV, or −10.42913 eV each, and its largest force is 0.030 eV/Å. Those leftover forces are taken off the slab's, and the work that they do is added back to its energy, so that only the face moves the atoms.

The slab's point 1:

```
       N       E                     dE             d eps       ncg     rms          rms(c)
DAV:   1    -0.516287702850E+03   -0.51629E+03   -0.11370E+01  7200   0.209E+01    0.327E+00
DAV:   2    -0.516131888510E+03    0.15581E+00   -0.10613E+00  7965   0.101E+01    0.222E+00
DAV:   3    -0.516049591251E+03    0.82297E-01   -0.64173E-01  6675   0.834E+00    0.722E-01
DAV:   4    -0.516050536429E+03   -0.94518E-03   -0.76724E-02  8205   0.233E+00    0.495E-01
DAV:   5    -0.516041474901E+03    0.90615E-02   -0.18957E-02  8640   0.190E+00    0.226E-01
DAV:   6    -0.516039935622E+03    0.15393E-02   -0.14589E-02  8745   0.950E-01    0.165E-01
DAV:   7    -0.516039768517E+03    0.16711E-03   -0.65586E-03  6885   0.872E-01    0.116E-01
DAV:   8    -0.516038582024E+03    0.11865E-02   -0.15122E-03  8490   0.686E-01    0.435E-02
DAV:   9    -0.516038616854E+03   -0.34830E-04   -0.16786E-03  7335   0.442E-01    0.403E-02
DAV:  10    -0.516038788829E+03   -0.17198E-03   -0.39847E-04  6030   0.224E-01    0.275E-02
DAV:  11    -0.516039451639E+03   -0.66281E-03   -0.28528E-04  5970   0.207E-01    0.158E-02
DAV:  12    -0.516039863156E+03   -0.41152E-03   -0.19921E-04  5895   0.670E-02    0.199E-02
DAV:  13    -0.516040363632E+03   -0.50048E-03   -0.11950E-04  5295   0.101E-01    0.952E-03
DAV:  14    -0.516040727153E+03   -0.36352E-03   -0.80586E-05  4965   0.466E-02    0.755E-03
DAV:  15    -0.516041043568E+03   -0.31641E-03   -0.61799E-05  4515   0.472E-02    0.606E-03
DAV:  16    -0.516041182742E+03   -0.13917E-03   -0.36455E-05  4590   0.374E-02    0.436E-03
DAV:  17    -0.516041306075E+03   -0.12333E-03   -0.49585E-05  4395   0.383E-02    0.419E-03
DAV:  18    -0.516041328476E+03   -0.22401E-04   -0.12557E-05  4200   0.219E-02    0.333E-03
DAV:  19    -0.516041347064E+03   -0.18588E-04   -0.66603E-06  3765   0.177E-02    0.281E-03
DAV:  20    -0.516041357847E+03   -0.10783E-04   -0.12902E-05  3960   0.298E-02 
   1 F= -.51604136E+03 E0= -.51604136E+03  d E =-.589851E-28

  FREE ENERGIE OF THE ION-ELECTRON SYSTEM (eV)
  ---------------------------------------------------
  free  energy   TOTEN  =      -516.0413578467 eV

  energy  without entropy=     -516.0413578467  energy(sigma->0) =     -516.04135785

 POSITION                                       TOTAL-FORCE (eV/Angst)
 -----------------------------------------------------------------------------------
      2.05040     14.68569      8.67880        -0.000000     -0.018465      0.002155
      4.10079      6.46892      9.02780        -0.000000     -0.025021     -0.087725
      4.10079     13.01246     11.83594        -0.000000     -0.001101     -0.013802
      2.05040      4.84164     11.99370         0.000000      0.015578     -0.006666
      2.05040     11.41423     15.08843         0.000000      0.000000     -0.000000
      4.10079      3.35862     15.08843        -0.000000      0.000000     -0.000000
      4.10079      9.81601     18.34091         0.000000      0.001101      0.013802
      2.05040      1.87560     18.18315        -0.000000     -0.015578      0.006666
      2.05040      8.14278     21.49806         0.000000      0.018465     -0.002155
      4.10079      0.24833     21.14906         0.000000      0.025021      0.087725
      2.05040      2.82727      8.90209         0.000000      0.010395      0.174214
      4.10079      0.81906      8.33137         0.000000      0.086837     -0.092953
      4.10079     11.00726      8.89763        -0.000000     -0.056487      0.003210
      2.05040      9.21415      8.95656         0.000000      0.013517     -0.123724
      4.10079      1.80804     11.71785         0.000000      0.078721      0.044705
      2.05040     15.48298     11.77894        -0.000000     -0.024506      0.033311
      2.05040     10.49137     11.92681         0.000000      0.019977     -0.014638
      4.10079      7.97899     12.18441        -0.000000     -0.039927     -0.020844
      2.05040      0.28899     14.89961         0.000000      0.086209     -0.084555
      4.10079     13.99772     15.03847         0.000000      0.022015     -0.156396
      4.10079      8.83075     15.13839        -0.000000     -0.022015      0.156396
      2.05040      6.42825     15.27725        -0.000000     -0.086209      0.084555
      4.10079     14.84947     17.99244         0.000000      0.039927      0.020844
      2.05040     12.33710     18.25004        -0.000000     -0.019977      0.014638
      2.05040      7.34549     18.39792         0.000000      0.024506     -0.033311
      4.10079      4.90920     18.45900        -0.000000     -0.078721     -0.044705
      2.05040     13.61432     21.22030        -0.000000     -0.013517      0.123724
      4.10079     11.82121     21.27923         0.000000      0.056487     -0.003210
      4.10079      5.89818     21.84549        -0.000000     -0.086837      0.092953
      2.05040      3.88997     21.27476        -0.000000     -0.010395     -0.174214
      2.05040      1.28769      7.15643        -0.000000     -0.104868     -0.016058
      2.05040     11.77897      9.82943         0.000000      0.129389      0.061352
      4.10079     15.77393     10.57153        -0.000000     -0.025885     -0.063843
      4.10079     10.19852     13.17243         0.000000      0.326443     -0.331935
      2.05040     14.19562     13.81678        -0.000000     -0.055946      0.023520
      2.05040      8.63285     16.36007         0.000000      0.055946     -0.023520
      4.10079     12.62995     17.00443        -0.000000     -0.326443      0.331935
      4.10079      7.05453     19.60533         0.000000      0.025885      0.063843
      2.05040     11.04950     20.34743        -0.000000     -0.129389     -0.061352
      2.05040      5.42955     23.02042         0.000000      0.104868      0.016058
      4.10079      8.97829      7.54945         0.000000      0.009198      0.049543
      4.10079      3.78977     10.08976        -0.000000     -0.093147     -0.038638
      2.05040      7.53762     10.76720         0.000000      0.008018      0.068311
      2.05040      2.20702     13.20392        -0.000000     -0.201291      0.082939
      4.10079      6.07588     13.78529        -0.000000     -0.125522      0.300720
      4.10079      0.64136     16.39157         0.000000      0.125522     -0.300720
      2.05040      4.51022     16.97293         0.000000      0.201291     -0.082939
      2.05040     15.29085     19.40966        -0.000000     -0.008018     -0.068311
      4.10079      2.92747     20.08710         0.000000      0.093147      0.038638
      4.10079     13.85018     22.62741        -0.000000     -0.009198     -0.049543
 -----------------------------------------------------------------------------------
    total drift:                                0.026887      0.000213      0.000188
```

The slab's point 2, which is its lowest:

```
       N       E                     dE             d eps       ncg     rms          rms(c)
DAV:   1    -0.518033948414E+03   -0.51803E+03   -0.19400E+02  7680   0.725E+01    0.633E+00
DAV:   2    -0.517080131966E+03    0.95382E+00   -0.96831E+00  8025   0.196E+01    0.456E+00
DAV:   3    -0.516108790095E+03    0.97134E+00   -0.30740E+00  8190   0.245E+01    0.196E+00
DAV:   4    -0.516132232406E+03   -0.23442E-01   -0.12921E+00  7635   0.793E+00    0.138E+00
DAV:   5    -0.516086293822E+03    0.45939E-01   -0.22122E-01  8115   0.568E+00    0.806E-01
DAV:   6    -0.516064919659E+03    0.21374E-01   -0.86830E-02  8310   0.245E+00    0.412E-01
DAV:   7    -0.516062310703E+03    0.26090E-02   -0.45658E-02  8535   0.196E+00    0.248E-01
DAV:   8    -0.516061157445E+03    0.11533E-02   -0.18054E-02  7830   0.118E+00    0.142E-01
DAV:   9    -0.516061594615E+03   -0.43717E-03   -0.10289E-02  7260   0.117E+00    0.104E-01
DAV:  10    -0.516062326807E+03   -0.73219E-03   -0.22540E-03  6690   0.671E-01    0.675E-02
DAV:  11    -0.516064276374E+03   -0.19496E-02   -0.19659E-03  7275   0.572E-01    0.490E-02
DAV:  12    -0.516065425529E+03   -0.11492E-02   -0.18131E-03  7275   0.308E-01    0.410E-02
DAV:  13    -0.516066450256E+03   -0.10247E-02   -0.45639E-04  5910   0.231E-01    0.274E-02
DAV:  14    -0.516068177097E+03   -0.17268E-02   -0.68966E-04  6195   0.313E-01    0.190E-02
DAV:  15    -0.516069039774E+03   -0.86268E-03   -0.43979E-04  6720   0.853E-02    0.210E-02
DAV:  16    -0.516069609209E+03   -0.56943E-03   -0.12735E-04  5400   0.197E-01    0.119E-02
DAV:  17    -0.516070547273E+03   -0.93806E-03   -0.22941E-04  4965   0.776E-02    0.821E-03
DAV:  18    -0.516070959649E+03   -0.41238E-03   -0.87124E-05  5280   0.679E-02    0.666E-03
DAV:  19    -0.516071375884E+03   -0.41624E-03   -0.51992E-05  4320   0.326E-02    0.474E-03
DAV:  20    -0.516071628021E+03   -0.25214E-03   -0.41590E-05  4290   0.301E-02    0.406E-03
DAV:  21    -0.516071706691E+03   -0.78670E-04   -0.76219E-06  4035   0.169E-02    0.313E-03
DAV:  22    -0.516071791500E+03   -0.84809E-04   -0.96629E-06  3915   0.193E-02    0.226E-03
DAV:  23    -0.516071827497E+03   -0.35998E-04   -0.62897E-06  3930   0.289E-02    0.140E-03
DAV:  24    -0.516071841170E+03   -0.13673E-04   -0.36043E-06  3840   0.158E-02 
   1 F= -.51607184E+03 E0= -.51607184E+03  d E =-.610569E-33

  FREE ENERGIE OF THE ION-ELECTRON SYSTEM (eV)
  ---------------------------------------------------
  free  energy   TOTEN  =      -516.0718411701 eV

  energy  without entropy=     -516.0718411701  energy(sigma->0) =     -516.07184117

 POSITION                                       TOTAL-FORCE (eV/Angst)
 -----------------------------------------------------------------------------------
      2.05040     14.68427      8.66852        -0.000000     -0.008387     -0.006061
      4.10079      6.44649      8.98157        -0.000000     -0.011167     -0.012490
      4.10079     13.02305     11.83517         0.000000      0.004599     -0.002223
      2.05040      4.85032     11.98873        -0.000000     -0.000690      0.004144
      2.05040     11.41423     15.08843        -0.000000      0.000000      0.000000
      4.10079      3.35862     15.08843        -0.000000      0.000000      0.000000
      4.10079      9.80542     18.34169        -0.000000     -0.004599      0.002223
      2.05040      1.86692     18.18812         0.000000      0.000690     -0.004144
      2.05040      8.14420     21.50833         0.000000      0.008387      0.006061
      4.10079      0.27075     21.19528         0.000000      0.011167      0.012490
      2.05040      2.78475      8.94468        -0.000000     -0.014978      0.035826
      4.10079      0.82425      8.29766         0.000000      0.008544      0.016273
      4.10079     10.99892      8.92982        -0.000000     -0.015697     -0.016963
      2.05040      9.21881      8.93328        -0.000000     -0.003082     -0.026777
      4.10079      1.79971     11.73411         0.000000      0.027774      0.021202
      2.05040     15.46840     11.76847         0.000000      0.000968     -0.000630
      2.05040     10.51496     11.93187        -0.000000     -0.017161     -0.005656
      4.10079      7.97833     12.17324        -0.000000     -0.026232     -0.015183
      2.05040      0.28899     14.89961         0.000000      0.086373     -0.084788
      4.10079     13.99772     15.03847         0.000000      0.019040     -0.151275
      4.10079      8.83075     15.13839        -0.000000     -0.019040      0.151275
      2.05040      6.42825     15.27725        -0.000000     -0.086373      0.084788
      4.10079     14.85013     18.00362         0.000000      0.026232      0.015183
      2.05040     12.31351     18.24499         0.000000      0.017161      0.005656
      2.05040      7.36006     18.40839        -0.000000     -0.000968      0.000630
      4.10079      4.91753     18.44274        -0.000000     -0.027774     -0.021202
      2.05040     13.60966     21.24358         0.000000      0.003082      0.026777
      4.10079     11.82954     21.24704         0.000000      0.015697      0.016963
      4.10079      5.89300     21.87920        -0.000000     -0.008544     -0.016273
      2.05040      3.93249     21.23218         0.000000      0.014978     -0.035826
      2.05040      1.28420      7.14800        -0.000000     -0.018876     -0.032898
      2.05040     11.80528      9.83834         0.000000      0.027761      0.012506
      4.10079     15.77783     10.55604        -0.000000     -0.014729     -0.015079
      4.10079     10.19852     13.17243         0.000000      0.302480     -0.351672
      2.05040     14.19562     13.81678        -0.000000     -0.044795      0.011680
      2.05040      8.63285     16.36007         0.000000      0.044795     -0.011680
      4.10079     12.62995     17.00443        -0.000000     -0.302480      0.351672
      4.10079      7.05064     19.62082         0.000000      0.014729      0.015079
      2.05040     11.02319     20.33851        -0.000000     -0.027761     -0.012506
      2.05040      5.43304     23.02885         0.000000      0.018876      0.032898
      4.10079      8.98741      7.54428         0.000000      0.017358      0.012751
      4.10079      3.76638     10.09065        -0.000000     -0.018634      0.000462
      2.05040      7.54047     10.75440         0.000000      0.007679      0.011107
      2.05040      2.20702     13.20392        -0.000000     -0.193009      0.115794
      4.10079      6.07588     13.78529        -0.000000     -0.105013      0.277549
      4.10079      0.64136     16.39157         0.000000      0.105013     -0.277549
      2.05040      4.51022     16.97293         0.000000      0.193009     -0.115794
      2.05040     15.28800     19.42245        -0.000000     -0.007679     -0.011107
      4.10079      2.95086     20.08620         0.000000      0.018634     -0.000462
      4.10079     13.84106     22.63257        -0.000000     -0.017358     -0.012751
 -----------------------------------------------------------------------------------
    total drift:                                0.026764     -0.000410     -0.000249
```

The whole job in r²SCAN+rVV10, with the crystal's run, took 38 minutes on a machine with 60 CPU cores. For each point the relaxation's driver returned the following. Its force is the largest on a free atom, after the crystal's are taken off.

| Point | Energy (eV) | Work added back (eV) | Largest force (eV/Å) | Surface energy (J/m²) | Expected further fall (J/m²) | Electronic cycles |
| --- | --- | --- | --- | --- | --- | --- |
| 1 | −516.0414 | −0.0037 | 0.163 | 0.6561 | 0.0029 | 20 |
| 2 | −516.0718 | −0.0004 | 0.029 | 0.6529 | 0.0002 | 24 |

At the lowest point, γ = (E_slab + W − N e_crystal)/2A = (−516.0718 + (−0.0004) − 50 × (−10.42913))/(2 × 66.07) = 0.04075 eV/Å², or 0.653 J/m². PET-MAD gave 0.722. The largest force on a held atom is 0.46 eV/Å. The relaxation ends here, since the forces on free atoms are under 0.04 eV/Å.

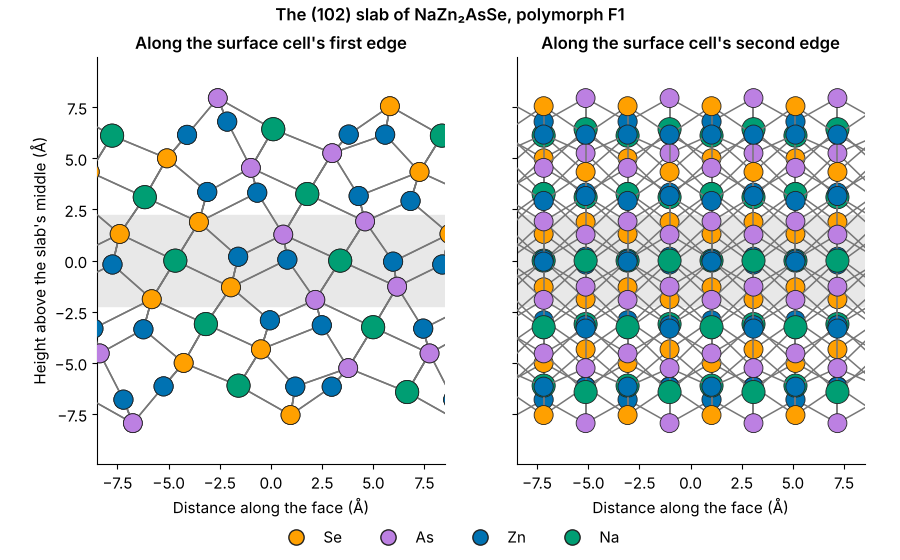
The (102) slab at its lowest point in DFT, seen edge on from two directions, with vacuum above and below. The grey band spans the atoms that were held where the crystal has them.

To test the thickness, the same cut is relaxed in PET-MAD with more repeats and a deeper skin of free atoms, in the cut's own symmetry. It returned:

| Atoms | Thickness (Å) | Energy (eV) | Crystal's energy per atom (eV) | γ (J/m²) |
| --- | --- | --- | --- | --- |
| 50 | 15.36 | −168.9377 | −3.497874 | 0.7222 |
| 60 | 18.54 | −203.9519 | −3.497874 | 0.7179 |
| 70 | 21.73 | −238.9508 | −3.497874 | 0.7154 |

Once relaxed it has As and Se outermost. The atom that moved most is Zn 13, by 0.98 Å. The atoms are numbered in the order of VASP's output. In the table x and y lie in the face and z is the height above the slab's middle, all in Å. The move is from the atom's place in the crystal, and a positive outward move is away from the middle. Neighbours are counted out to the bonds' cutoffs.

| Atom | x | y | z | Move | Outward | Neighbours in the crystal, as cut and relaxed |
| --- | --- | --- | --- | --- | --- | --- |
| Na 1 | 2.050 | 14.684 | −6.420 | 0.146 | +0.045 | 6, 4, 4 |
| Na 2 | 0.000 | 6.446 | −6.107 | 0.272 | −0.268 | 6, 4, 4 |
| Na 3 | 0.000 | 13.023 | −3.253 | 0.079 | +0.066 | 6, 6, 6 |
| Na 4 | 2.050 | 4.850 | −3.100 | 0.115 | −0.088 | 6, 6, 6 |
| Na 5 | 2.050 | 11.414 | 0.000 | held |  | 6, 6, 6 |
| Na 6 | 0.000 | 3.359 | 0.000 | held |  | 6, 6, 6 |
| Na 7 | 0.000 | 9.805 | 3.253 | 0.079 | +0.066 | 6, 6, 6 |
| Na 8 | 2.050 | 1.867 | 3.100 | 0.115 | −0.088 | 6, 6, 6 |
| Na 9 | 2.050 | 8.144 | 6.420 | 0.146 | +0.045 | 6, 4, 4 |
| Na 10 | 0.000 | 0.271 | 6.107 | 0.272 | −0.268 | 6, 4, 4 |
| Zn 11 | 2.050 | 2.785 | −6.144 | 0.762 | −0.420 | 4, 3, 3 |
| Zn 12 | 0.000 | 0.824 | −6.791 | 0.414 | +0.366 | 4, 4, 3 |
| Zn 13 | 0.000 | 10.999 | −6.159 | 0.977 | −0.167 | 4, 3, 3 |
| Zn 14 | 2.050 | 9.219 | −6.155 | 0.342 | −0.031 | 4, 4, 4 |
| Zn 15 | 0.000 | 1.800 | −3.354 | 0.059 | −0.022 | 4, 4, 4 |
| Zn 16 | 2.050 | 15.468 | −3.320 | 0.126 | +0.082 | 4, 4, 4 |
| Zn 17 | 2.050 | 10.515 | −3.157 | 0.120 | +0.019 | 4, 4, 4 |
| Zn 18 | 0.000 | 7.978 | −2.915 | 0.085 | −0.084 | 4, 4, 4 |
| Zn 19 | 2.050 | 0.289 | −0.189 | held |  | 4, 4, 4 |
| Zn 20 | 0.000 | 13.998 | −0.050 | held |  | 4, 4, 4 |
| Zn 21 | 0.000 | 8.831 | 0.050 | held |  | 4, 4, 4 |
| Zn 22 | 2.050 | 6.428 | 0.189 | held |  | 4, 4, 4 |
| Zn 23 | 0.000 | 14.850 | 2.915 | 0.085 | −0.084 | 4, 4, 4 |
| Zn 24 | 2.050 | 12.314 | 3.157 | 0.120 | +0.019 | 4, 4, 4 |
| Zn 25 | 2.050 | 7.360 | 3.320 | 0.126 | +0.082 | 4, 4, 4 |
| Zn 26 | 0.000 | 4.918 | 3.354 | 0.059 | −0.022 | 4, 4, 4 |
| Zn 27 | 2.050 | 13.610 | 6.155 | 0.342 | −0.031 | 4, 4, 4 |
| Zn 28 | 0.000 | 11.830 | 6.159 | 0.977 | −0.167 | 4, 3, 3 |
| Zn 29 | 0.000 | 5.893 | 6.791 | 0.414 | +0.366 | 4, 4, 3 |
| Zn 30 | 2.050 | 3.932 | 6.144 | 0.762 | −0.420 | 4, 3, 3 |
| As 31 | 2.050 | 1.284 | −7.940 | 0.301 | +0.293 | 7, 4, 4 |
| As 32 | 2.050 | 11.805 | −5.250 | 0.152 | +0.146 | 7, 7, 7 |
| As 33 | 0.000 | 15.778 | −4.532 | 0.075 | +0.073 | 7, 7, 7 |
| As 34 | 0.000 | 10.199 | −1.916 | held |  | 7, 7, 7 |
| As 35 | 2.050 | 14.196 | −1.272 | held |  | 7, 7, 7 |
| As 36 | 2.050 | 8.633 | 1.272 | held |  | 7, 7, 7 |
| As 37 | 0.000 | 12.630 | 1.916 | held |  | 7, 7, 7 |
| As 38 | 0.000 | 7.051 | 4.532 | 0.075 | +0.073 | 7, 7, 7 |
| As 39 | 2.050 | 11.023 | 5.250 | 0.152 | +0.146 | 7, 7, 7 |
| As 40 | 2.050 | 5.433 | 7.940 | 0.301 | +0.293 | 7, 4, 4 |
| Se 41 | 0.000 | 8.987 | −7.544 | 0.258 | −0.134 | 7, 4, 4 |
| Se 42 | 0.000 | 3.766 | −4.998 | 0.075 | −0.074 | 7, 7, 6 |
| Se 43 | 2.050 | 7.540 | −4.334 | 0.187 | −0.157 | 7, 7, 7 |
| Se 44 | 2.050 | 2.207 | −1.885 | held |  | 7, 7, 7 |
| Se 45 | 0.000 | 6.076 | −1.303 | held |  | 7, 7, 7 |
| Se 46 | 0.000 | 0.641 | 1.303 | held |  | 7, 7, 7 |
| Se 47 | 2.050 | 4.510 | 1.885 | held |  | 7, 7, 7 |
| Se 48 | 2.050 | 15.288 | 4.334 | 0.187 | −0.157 | 7, 7, 7 |
| Se 49 | 0.000 | 2.951 | 4.998 | 0.075 | −0.074 | 7, 7, 6 |
| Se 50 | 0.000 | 13.841 | 7.544 | 0.258 | −0.134 | 7, 4, 4 |

These are the cut slab's bonds that have an atom within 2 Å of the outermost ones, with the same pairs of atoms after relaxing.

| Bond | Count | Mean and range as cut (Å) | Relaxed (Å) |
| --- | --- | --- | --- |
| Na–As | 8 | 3.058 (3.06) | 3.051 (2.99 to 3.11) |
| Na–Se | 8 | 3.014 (3.01) | 2.916 (2.90 to 2.92) |
| Zn–As | 14 | 2.412 (2.39 to 2.46) | 2.454 (2.34 to 2.74) |
| Zn–Se | 14 | 2.706 (2.56 to 3.07) | 2.633 (2.44 to 3.45) |

The surface stress f is the face's pull on the crystal along it. VASP printed these stresses for the slab's lowest point and then for the crystal, where a negative one is tension. x and y are those of the coordinates above, in which the surface cell's edges are (4.101, 0.000) and (0.000, 16.111) Å.

```
  Direction    XX          YY          ZZ          XY          YZ          ZX
  in kB       -0.4584297     -0.1503394      0.2737205     -0.0000000      0.0867770      0.0000000

  Direction    XX          YY          ZZ          XY          YZ          ZX
  in kB       -2.0242222      1.0189933     -1.2900638     -0.0000002      1.4947254      0.0000003
```

With the slab's cell of 1993.7 Å³, and the 1053.0 Å³ that its atoms fill in the crystal, f = −0.01 (σ_slab V_slab − σ_crystal V_crystal)/2A in N/m. So f_xx = −0.01 × (−0.458 × 1993.7 − (−2.024) × 1053.0)/(2 × 66.07) = −0.09 N/m, and likewise f_yy = 0.10 and f_xy = 0.00. Its principal values are −0.09 and 0.10 N/m. A positive value means that the face would shrink, and each is the mean of the slab's two sides.

At point 1, one step from the lowest, the slab's stress was:

```
  Direction    XX          YY          ZZ          XY          YZ          ZX
  in kB       -0.6992300      0.3607369      0.4711443      0.0000000      0.3223676      0.0000000
```

That step changes a principal value by at most 0.08 N/m.

The error bar of this face's principal stresses, in N/m, is 0.077 for the last step. It leaves out the mesh, the thickness and the held atoms.

By Tersoff and Hamann's rule, an STM's current follows the density of the states between the Fermi level and the bias, at the tip. The tip is set to follow the density that those states have on average 2.5 Å above the outermost atom. From VASP's partial densities the program returned:

| States | Window on the slab's zero (eV) | Levels in it | Density followed (e/Å³) | Lowest and highest tip (Å) | Corrugation (Å) |
| --- | --- | --- | --- | --- | --- |
| empty | 0.46 to 0.97 | 3 | 7.36e−06 | 1.74 and 2.84 | 1.10 |

The tip is kept between 0.5 and 5 Å. An image that rests on few levels depends on the k-mesh. A crystal with a gap would have to be doped, or be a thin film on a conductor, to be imaged.

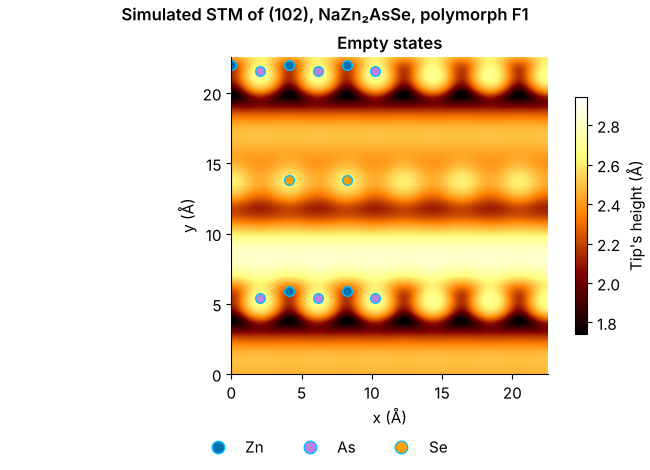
The (102) slab's upper side in a simulated constant-current STM, from its empty states within 0.5 eV of the gap. Heights are from the outermost atom, and the atoms within 1.2 Å of that are marked in the left half.

### What the slabs give

| Face | DFT (J/m²) | PET-MAD (J/m²) | Ratio | 2γ in DFT (meV/Å²) |
| --- | --- | --- | --- | --- |
| (012) | 0.451 | 0.503 | 0.90 | 56.3 |
| (001) | 0.560 | 0.605 | 0.93 | 69.9 |
| (102) | 0.653 | 0.722 | 0.90 | 81.5 |

The errors of (012) in J/m² are 0.000 for further relaxation, 0.006 for the thickness and 0.000 for the mesh, which combine as √(0.000² + 0.006² + 0.000²) = 0.006. The errors of (001) in J/m² are 0.000 for further relaxation, 0.000 for the thickness and 0.000 for the mesh, which combine as √(0.000² + 0.000² + 0.000²) = 0.000 (rounded up to 0.01). The errors of (102) in J/m² are 0.000 for further relaxation, 0.007 for the thickness and 0.000 for the mesh, which combine as √(0.000² + 0.007² + 0.000²) = 0.007. The mesh's was found on (001), and is taken for every face. The error bars cover further relaxation, the thickness and the mesh. They don't cover the functional's own error.

The least work that parts the crystal along (012) is that of making two faces, 2γ = 0.901 J/m². A real crack takes more.

### Other orderings of this polymorph

Each of these is ranked in the same way, and the faces below are calculated in DFT. Its indices refer to its own conventional cell, so they needn't name the same plane.

#### S2

It stands for 13% of the weight, and its P3m1 cell has a = 4.101, b = 4.101 and c = 7.231 Å, α = 90.0°, β = 90.0° and γ = 120.0°. In PET-MAD its faces have (101) 0.518, (001) 0.610, (110) 0.673, (100) 0.683, (111) 0.695, (102) 0.717, (011) 0.726, (012) 0.730, (013) 0.738 and (103) 0.796 J/m².

##### The (101) face of S2

The slab has 35 atoms in 7 repeats of the crystal, and as cut is 21.1 Å thick between its outermost atoms, with 14.8 Å of vacuum. Its surface cell is 4.101 by 8.313 Å at 75.7°, with an area of 33.04 Å², and its k-mesh is 6×3×1. The cut breaks 1 Zn–As bond, 1 Zn–Se bond, 1 Na–As bond and 1 Na–Se bond in each surface cell. Its two sides differ, so a dipole correction is applied, and the energy is the mean of the two. The 15 atoms nearest the middle are held.

The crystal itself is calculated first, in a cell with the same surface vectors and a 6×3×7 mesh, so that errors of the mesh cancel. VASP printed:

```
  FREE ENERGIE OF THE ION-ELECTRON SYSTEM (eV)
  ---------------------------------------------------
  free  energy   TOTEN  =       -52.14345795 eV

  energy  without entropy=      -52.14345795  energy(sigma->0) =      -52.14345795

 POSITION                                       TOTAL-FORCE (eV/Angst)
 -----------------------------------------------------------------------------------
      2.05052      6.04451      1.70978        -0.000000      0.003618      0.001777
      2.05052      2.46398      2.58902         0.000000      0.024829      0.012195
     -0.00000      1.09737      0.59879        -0.000000      0.005777      0.002838
      2.05052      0.26201      1.50745        -0.000000     -0.030632     -0.015046
     -0.00000      3.86083      1.95616        -0.000000     -0.003591     -0.001764
 -----------------------------------------------------------------------------------
    total drift:                               -0.000136      0.002699      0.000327
```

Its 5 atoms have −52.1435 eV, or −10.42869 eV each, and its largest force is 0.034 eV/Å. Those leftover forces are taken off the slab's, and the work that they do is added back to its energy, so that only the face moves the atoms.

The slab's point 1:

```
       N       E                     dE             d eps       ncg     rms          rms(c)
DAV:   1    -0.366855017436E+03   -0.36686E+03   -0.32276E+01  6645   0.480E+01    0.682E+00
DAV:   2    -0.379363385108E+03   -0.12508E+02   -0.14061E+02  7395   0.845E+01    0.127E+01
DAV:   3    -0.362798755768E+03    0.16565E+02   -0.15775E+02  7140   0.658E+01    0.240E+00
DAV:   4    -0.363150688875E+03   -0.35193E+00   -0.23633E+00  6165   0.669E+00    0.199E+00
DAV:   5    -0.363045158948E+03    0.10553E+00   -0.17425E-01  6690   0.459E+00    0.125E+00
DAV:   6    -0.362994628967E+03    0.50530E-01   -0.25894E-01  7095   0.615E+00    0.385E-01
DAV:   7    -0.363003474702E+03   -0.88457E-02   -0.84382E-02  6105   0.188E+00    0.326E-01
DAV:   8    -0.363003146867E+03    0.32784E-03   -0.62441E-03  6210   0.612E-01    0.250E-01
DAV:   9    -0.363001620906E+03    0.15260E-02   -0.50422E-03  6675   0.120E+00    0.892E-02
DAV:  10    -0.363001539714E+03    0.81192E-04   -0.26474E-03  6750   0.437E-01    0.581E-02
DAV:  11    -0.363001498293E+03    0.41420E-04   -0.76773E-04  7005   0.243E-01    0.406E-02
DAV:  12    -0.363001430920E+03    0.67373E-04   -0.93124E-05  4380   0.242E-01    0.261E-02
DAV:  13    -0.363001169132E+03    0.26179E-03   -0.33511E-04  5955   0.336E-01    0.159E-02
DAV:  14    -0.363001186194E+03   -0.17062E-04   -0.31731E-04  5760   0.112E-01    0.153E-02
DAV:  15    -0.363001181301E+03    0.48932E-05   -0.13753E-05  3240   0.538E-02
   1 F= -.36300118E+03 E0= -.36300118E+03  d E =-.484607E-06

  FREE ENERGIE OF THE ION-ELECTRON SYSTEM (eV)
  ---------------------------------------------------
  free  energy   TOTEN  =      -363.00118130 eV

  energy  without entropy=     -363.00118082  energy(sigma->0) =     -363.00118106

 dipolmoment           0.000000      0.000000      0.305907 electrons x Angstroem

 POSITION                                       TOTAL-FORCE (eV/Angst)
 -----------------------------------------------------------------------------------
      2.05052      5.98873      8.48510        -0.000000     -0.043792      0.023636
      4.10105      4.43808     11.75178        -0.000000      0.020161      0.028021
      2.05052      2.91289     14.89662         0.000000      0.043347      0.195864
      4.10105      1.34707     18.08444         0.000000      0.024024      0.132343
      4.10105      7.83710     21.27225        -0.000000     -0.000433      0.094936
      2.05052      6.27015     24.49657        -0.000000     -0.001220      0.061903
      4.10105      4.84576     27.95148         0.000000     -0.023404     -0.003966
      4.10105      1.41936      8.00059        -0.000000      0.005921      0.015451
      2.05052      2.41844      9.61305         0.000000      0.035528      0.019891
      4.10105      7.58294     10.52963         0.000000     -0.025090      0.002497
      4.10105      0.81813     12.62260        -0.000000      0.007553      0.161974
      2.05052      6.02159     13.78563        -0.000000      0.007810      0.000662
      4.10105      7.38820     15.77586        -0.000000      0.007512      0.264200
      4.10105      4.45578     16.97345        -0.000000     -0.037480      0.226562
      2.05052      5.82239     18.96368         0.000000      0.014353      0.257902
      2.05052      2.88996     20.16126        -0.000000     -0.048936      0.227902
      4.10105      4.25657     22.15149         0.000000      0.014961      0.176667
      4.10105      1.26215     23.33139        -0.000000     -0.001371      0.076041
      2.05052      2.72451     25.28067         0.000000      0.050615      0.090222
      4.10105      7.54633     26.46567         0.000000     -0.013647      0.108955
      4.10105      1.23749     27.88057         0.000000      0.061009     -0.040591
      2.05052      0.24767      8.17315         0.000000     -0.032763     -0.069139
      2.05052      6.72068     11.45096         0.000000     -0.009032     -0.111663
      4.10105      5.18623     14.69429        -0.000000      0.034350     -0.304740
      2.05052      3.62042     17.88210        -0.000000     -0.003174     -0.305589
      4.10105      2.05460     21.06992         0.000000     -0.010993     -0.278546
      2.05052      0.48999     24.26211         0.000000     -0.030868     -0.093092
      2.05052      6.96324     27.62840         0.000000     -0.046281     -0.008929
      4.10105      3.74741      8.81326        -0.000000      0.021280      0.025909
      2.05052      2.22854     12.05764        -0.000000      0.007231     -0.103450
      4.10105      0.72920     15.14300         0.000000     -0.079479     -0.131788
      4.10105      7.21923     18.33082        -0.000000      0.009349     -0.286064
      2.05052      5.65342     21.51863        -0.000000      0.036511     -0.319966
      4.10105      4.11752     24.66794        -0.000000      0.003058     -0.108065
      2.05052      2.66200     27.80489        -0.000000      0.003388     -0.025952
 -----------------------------------------------------------------------------------
    total drift:                                0.005137     -0.016893      0.019487
```

The slab's point 2, which is its lowest:

```
       N       E                     dE             d eps       ncg     rms          rms(c)
DAV:   1    -0.364037764797E+03   -0.36404E+03   -0.10768E+02  6015   0.586E+01    0.497E+00
DAV:   2    -0.363707342237E+03    0.33042E+00   -0.77522E+00  6540   0.163E+01    0.377E+00
DAV:   3    -0.363109484766E+03    0.59786E+00   -0.11591E+00  6465   0.130E+01    0.201E+00
DAV:   4    -0.363006556244E+03    0.10293E+00   -0.74686E-01  6600   0.870E+00    0.110E+00
DAV:   5    -0.363007954989E+03   -0.13987E-02   -0.37076E-01  6150   0.526E+00    0.592E-01
DAV:   6    -0.363008840531E+03   -0.88554E-03   -0.49163E-02  6705   0.301E+00    0.381E-01
DAV:   7    -0.363005964402E+03    0.28761E-02   -0.23577E-02  5895   0.119E+00    0.177E-01
DAV:   8    -0.363006614996E+03   -0.65059E-03   -0.10648E-02  6180   0.558E-01    0.930E-02
DAV:   9    -0.363006654309E+03   -0.39313E-04   -0.12030E-03  6105   0.343E-01    0.754E-02
DAV:  10    -0.363008684836E+03   -0.20305E-02   -0.19170E-03  5265   0.253E-01    0.417E-02
DAV:  11    -0.363009175712E+03   -0.49088E-03   -0.49698E-04  6075   0.233E-01    0.357E-02
DAV:  12    -0.363010023231E+03   -0.84752E-03   -0.26611E-04  4980   0.160E-01    0.250E-02
DAV:  13    -0.363011293508E+03   -0.12703E-02   -0.73434E-04  4500   0.122E-01    0.168E-02
DAV:  14    -0.363011980778E+03   -0.68727E-03   -0.44654E-04  5385   0.111E-01    0.139E-02
DAV:  15    -0.363012251031E+03   -0.27025E-03   -0.96378E-05  4335   0.531E-02    0.119E-02
DAV:  16    -0.363012464896E+03   -0.21386E-03   -0.12491E-04  4320   0.745E-02    0.755E-03
DAV:  17    -0.363012548728E+03   -0.83832E-04   -0.84047E-05  3885   0.397E-02    0.639E-03
DAV:  18    -0.363012591383E+03   -0.42655E-04   -0.24614E-05  3420   0.388E-02    0.433E-03
DAV:  19    -0.363012601800E+03   -0.10417E-04   -0.38625E-05  3480   0.437E-02
   1 F= -.36301260E+03 E0= -.36301260E+03  d E =-.308633E-09

  FREE ENERGIE OF THE ION-ELECTRON SYSTEM (eV)
  ---------------------------------------------------
  free  energy   TOTEN  =      -363.01260180 eV

  energy  without entropy=     -363.01260180  energy(sigma->0) =     -363.01260180

 dipolmoment           0.000000      0.000000      0.288832 electrons x Angstroem

 POSITION                                       TOTAL-FORCE (eV/Angst)
 -----------------------------------------------------------------------------------
      2.05052      5.94087      8.49717        -0.000000      0.005576      0.008505
      4.10105      4.43621     11.76699        -0.000000     -0.003909      0.013676
      2.05052      2.91289     14.89662         0.000000      0.042294      0.173933
      4.10105      1.34707     18.08444        -0.000000      0.024866      0.138757
      4.10105      7.83710     21.27225        -0.000000      0.001101      0.112534
      2.05052      6.28091     24.54878         0.000000      0.010783      0.008292
      4.10105      4.86087     27.95484        -0.000000      0.001379      0.000824
      4.10105      1.40871      8.00429        -0.000000      0.004011      0.002261
      2.05052      2.39848      9.60826        -0.000000      0.027007      0.011692
      4.10105      7.56531     10.50604        -0.000000      0.005556     -0.002015
      4.10105      0.80658     12.64574         0.000000      0.021232      0.017821
      2.05052      6.02159     13.78563         0.000000      0.011585     -0.065893
      4.10105      7.38820     15.77586        -0.000000     -0.006512      0.279294
      4.10105      4.45578     16.97345        -0.000000     -0.038131      0.230922
      2.05052      5.82239     18.96368        -0.000000      0.012377      0.274353
      2.05052      2.88996     20.16126         0.000000     -0.043963      0.235955
      4.10105      4.25657     22.15149        -0.000000      0.034082      0.108395
      4.10105      1.27515     23.35015        -0.000000      0.013152      0.002124
      2.05052      2.73799     25.28820         0.000000      0.025179      0.020889
      4.10105      7.57648     26.50826        -0.000000      0.000865      0.006951
      4.10105      1.27442     27.87402        -0.000000      0.020535     -0.010926
      2.05052      0.23282      8.14619        -0.000000     -0.025683     -0.012603
      2.05052      6.72115     11.43947         0.000000     -0.029773     -0.008547
      4.10105      5.18623     14.69429        -0.000000      0.044314     -0.293608
      2.05052      3.62042     17.88210         0.000000     -0.007870     -0.312861
      4.10105      2.05460     21.06992         0.000000     -0.049543     -0.202220
      2.05052      0.49412     24.27595         0.000000     -0.031222     -0.012086
      2.05052      6.99278     27.66995         0.000000     -0.031660     -0.016400
      4.10105      3.73668      8.82905        -0.000000     -0.003684     -0.004297
      2.05052      2.21531     12.04523        -0.000000     -0.008703     -0.009591
      4.10105      0.72920     15.14300         0.000000     -0.077627     -0.069661
      4.10105      7.21923     18.33082        -0.000000      0.013095     -0.303803
      2.05052      5.65342     21.51863         0.000000      0.044840     -0.310904
      4.10105      4.12532     24.65254         0.000000     -0.003328     -0.008704
      2.05052      2.69653     27.80327        -0.000000     -0.002220     -0.003060
 -----------------------------------------------------------------------------------
    total drift:                                0.004826     -0.006409     -0.014165
```

The whole job in r²SCAN+rVV10, with the crystal's run, took 21 minutes on a machine with 60 CPU cores. For each point the relaxation's driver returned the following. Its force is the largest on a free atom, after the crystal's are taken off.

| Point | Energy (eV) | Work added back (eV) | Largest force (eV/Å) | Surface energy (J/m²) | Expected further fall (J/m²) | Electronic cycles |
| --- | --- | --- | --- | --- | --- | --- |
| 1 | −363.0012 | −0.0003 | 0.151 | 0.4856 | 0.0027 | 15 |
| 2 | −363.0126 | −0.0005 | 0.015 | 0.4828 | 0.0001 | 19 |

At the lowest point, γ = (E_slab + W − N e_crystal)/2A = (−363.0126 + (−0.0005) − 35 × (−10.42869))/(2 × 33.04) = 0.03013 eV/Å², or 0.483 J/m². PET-MAD gave 0.518. The largest force on a held atom is 0.31 eV/Å. The relaxation ends here, since the forces on free atoms are under 0.04 eV/Å.

To test the thickness, the same cut is relaxed in PET-MAD with more repeats and a deeper skin of free atoms, in the cut's own symmetry. It returned:

| Atoms | Thickness (Å) | Energy (eV) | Crystal's energy per atom (eV) | γ (J/m²) |
| --- | --- | --- | --- | --- |
| 35 | 21.12 | −120.2900 | −3.497933 | 0.5183 |
| 40 | 24.30 | −137.7792 | −3.497933 | 0.5185 |
| 45 | 27.49 | −155.2744 | −3.497933 | 0.5171 |

Once relaxed it has Na, Zn, Se and As outermost on top and Zn, As and Na below. The atom that moved most is Zn 8, by 0.67 Å. The atoms are numbered in the order of VASP's output. In the table x and y lie in the face and z is the height above the slab's middle, all in Å. The move is from the atom's place in the crystal, and a positive outward move is away from the middle. Neighbours are counted out to the bonds' cutoffs.

| Atom | x | y | z | Move | Outward | Neighbours in the crystal, as cut and relaxed |
| --- | --- | --- | --- | --- | --- | --- |
| Na 1 | 2.051 | 5.941 | −9.471 | 0.106 | +0.024 | 6, 5, 5 |
| Na 2 | 4.101 | 4.436 | −6.202 | 0.072 | −0.058 | 6, 6, 6 |
| Na 3 | 2.051 | 2.913 | −3.072 | held |  | 6, 6, 6 |
| Na 4 | 4.101 | 1.347 | 0.116 | held |  | 6, 6, 6 |
| Na 5 | 4.101 | 7.837 | 3.304 | held |  | 6, 6, 6 |
| Na 6 | 2.051 | 6.281 | 6.580 | 0.089 | +0.089 | 6, 6, 6 |
| Na 7 | 4.101 | 4.861 | 9.986 | 0.344 | +0.307 | 6, 5, 5 |
| Zn 8 | 4.101 | 1.409 | −9.964 | 0.671 | −0.594 | 4, 3, 3 |
| Zn 9 | 2.051 | 2.398 | −8.360 | 0.218 | −0.208 | 4, 4, 4 |
| Zn 10 | 4.101 | 7.565 | −7.463 | 0.094 | +0.092 | 4, 4, 4 |
| Zn 11 | 4.101 | 0.807 | −5.323 | 0.108 | −0.058 | 4, 4, 4 |
| Zn 12 | 2.051 | 6.022 | −4.183 | held |  | 4, 4, 4 |
| Zn 13 | 4.101 | 7.388 | −2.193 | held |  | 4, 4, 4 |
| Zn 14 | 4.101 | 4.456 | −0.995 | held |  | 4, 4, 4 |
| Zn 15 | 2.051 | 5.822 | 0.995 | held |  | 4, 4, 4 |
| Zn 16 | 2.051 | 2.890 | 2.193 | held |  | 4, 4, 4 |
| Zn 17 | 4.101 | 4.257 | 4.183 | held |  | 4, 4, 4 |
| Zn 18 | 4.101 | 1.275 | 5.382 | 0.049 | +0.001 | 4, 4, 4 |
| Zn 19 | 2.051 | 2.738 | 7.320 | 0.070 | −0.051 | 4, 4, 4 |
| Zn 20 | 4.101 | 7.576 | 8.540 | 0.239 | −0.029 | 4, 4, 3 |
| Zn 21 | 4.101 | 1.274 | 9.905 | 0.670 | −0.653 | 4, 3, 3 |
| As 22 | 2.051 | 0.233 | −9.822 | 0.175 | +0.172 | 7, 6, 6 |
| As 23 | 2.051 | 6.721 | −6.529 | 0.074 | +0.067 | 7, 7, 7 |
| As 24 | 4.101 | 5.186 | −3.274 | held |  | 7, 7, 7 |
| As 25 | 2.051 | 3.620 | −0.086 | held |  | 7, 7, 7 |
| As 26 | 4.101 | 2.055 | 3.101 | held |  | 7, 7, 7 |
| As 27 | 2.051 | 0.494 | 6.307 | 0.019 | +0.018 | 7, 7, 7 |
| As 28 | 2.051 | 6.993 | 9.701 | 0.225 | +0.224 | 7, 6, 6 |
| Se 29 | 4.101 | 3.737 | −9.140 | 0.139 | −0.062 | 7, 6, 6 |
| Se 30 | 2.051 | 2.215 | −5.923 | 0.120 | −0.090 | 7, 7, 7 |
| Se 31 | 4.101 | 0.729 | −2.826 | held |  | 7, 7, 7 |
| Se 32 | 4.101 | 7.219 | 0.362 | held |  | 7, 7, 7 |
| Se 33 | 2.051 | 5.653 | 3.550 | held |  | 7, 7, 7 |
| Se 34 | 4.101 | 4.125 | 6.684 | 0.066 | −0.054 | 7, 7, 7 |
| Se 35 | 2.051 | 2.697 | 9.835 | 0.197 | −0.091 | 7, 6, 5 |

These are the cut slab's bonds that have an atom within 2 Å of the outermost ones, with the same pairs of atoms after relaxing.

| Bond | Count | Mean and range as cut (Å) | Relaxed (Å) |
| --- | --- | --- | --- |
| Na–As | 6 | 3.068 (3.07) | 3.077 (2.97 to 3.20) |
| Na–Se | 6 | 3.006 (3.01) | 3.072 (2.99 to 3.38) |
| Zn–As | 8 | 2.408 (2.39 to 2.45) | 2.432 (2.35 to 2.61) |
| Zn–Se | 8 | 2.690 (2.56 to 3.08) | 2.624 (2.44 to 3.43) |

#### F1-1

It stands for 12% of the weight, and its C2/m cell has a = 16.101, b = 4.112 and c = 14.071 Å, α = 90.0°, β = 115.9° and γ = 90.0°. In PET-MAD its faces have (001) 0.492, (5 1 −2) 0.606, (100) 0.612, (201) 0.659, (1 1 −1) 0.698, (3 1 −6) 0.704, (1 0 −1) 0.709, (010) 0.716, (110) 0.737, (102) 0.743, (4 0 −1) 0.750, (101) 0.758, (2 0 −3) 0.767 and (2 0 −1) 0.788 J/m².

##### The (001) face of F1-1

The slab has 40 atoms in 2 repeats of the crystal, and as cut is 24.1 Å thick between its outermost atoms, with 14.8 Å of vacuum. Its surface cell is 4.112 by 8.309 Å at 104.3°, with an area of 33.10 Å², and its k-mesh is 6×3×1. The cut breaks 2 Zn–Se bonds and 2 Na–As bonds in each surface cell. A symmetry turns one side into the other, so the slab has no dipole. The 20 atoms nearest the middle are held.

The crystal itself is calculated first, in a cell with the same surface vectors and a 6×3×2 mesh, so that errors of the mesh cancel. VASP printed:

```
  FREE ENERGIE OF THE ION-ELECTRON SYSTEM (eV)
  ---------------------------------------------------
  free  energy   TOTEN  =      -208.5668697139 eV

  energy  without entropy=     -208.5668697139  energy(sigma->0) =     -208.56686971

 POSITION                                       TOTAL-FORCE (eV/Angst)
 -----------------------------------------------------------------------------------
      0.00000      6.72938      4.69559         0.000000     -0.004310      0.006153
     -2.05598      5.12143      7.96048         0.000000      0.004310     -0.006153
      0.00000      3.61295     11.13241        -0.000000     -0.000028     -0.004610
     -2.05598      8.23786      1.52366         0.000000      0.000028      0.004610
      0.00000      3.45061      5.74448         0.000000      0.003810     -0.008478
     -2.05598      8.40020      6.91160        -0.000000     -0.003810      0.008478
     -0.00000      6.72301     10.00693         0.000000     -0.002487      0.006837
      2.05598      5.12780      2.64914         0.000000      0.002487     -0.006837
     -2.05598      8.10950     11.94364        -0.000000      0.009013     -0.001642
      0.00000      3.74131      0.71244        -0.000000     -0.009013      0.001642
      2.05598      2.29884      3.84519         0.000000     -0.008403      0.001248
      2.05598      1.50155      8.81088        -0.000000      0.008403     -0.001248
      0.00000      6.02972      1.75316        -0.000000      0.006324     -0.001048
     -2.05598      5.82109     10.90292         0.000000     -0.006324      0.001048
      0.00000      7.37197      7.64681        -0.000000     -0.001940      0.000878
      2.05598      4.47884      5.00926         0.000000      0.001940     -0.000878
      0.00000      2.85777      8.16241         0.000000     -0.001776      0.000481
      0.00000      0.94262      4.49367        -0.000000      0.001776     -0.000481
      2.05598      2.37265      1.38544        -0.000000      0.001963     -0.000622
      0.00000      9.47816     11.27064         0.000000     -0.001963      0.000622
 -----------------------------------------------------------------------------------
    total drift:                               -0.000806     -0.000279     -0.000389
```

Its 20 atoms have −208.5669 eV, or −10.42834 eV each, and its largest force is 0.009 eV/Å. Those leftover forces are taken off the slab's, and the work that they do is added back to its energy, so that only the face moves the atoms.

The slab's point 1:

```
       N       E                     dE             d eps       ncg     rms          rms(c)
DAV:   1    -0.415565271593E+03   -0.41557E+03   -0.95860E+00  6615   0.205E+01    0.307E+00
DAV:   2    -0.415401034420E+03    0.16424E+00   -0.73927E-01  7425   0.965E+00    0.196E+00
DAV:   3    -0.415343830681E+03    0.57204E-01   -0.50461E-01  6135   0.841E+00    0.620E-01
DAV:   4    -0.415343385741E+03    0.44494E-03   -0.55444E-02  7470   0.242E+00    0.414E-01
DAV:   5    -0.415338085972E+03    0.52998E-02   -0.17533E-02  7590   0.146E+00    0.181E-01
DAV:   6    -0.415337753139E+03    0.33283E-03   -0.67306E-03  7425   0.625E-01    0.138E-01
DAV:   7    -0.415337289990E+03    0.46315E-03   -0.10413E-03  6585   0.444E-01    0.834E-02
DAV:   8    -0.415336703258E+03    0.58673E-03   -0.89201E-04  6960   0.274E-01    0.282E-02
DAV:   9    -0.415336777499E+03   -0.74241E-04   -0.32889E-04  6645   0.204E-01    0.231E-02
DAV:  10    -0.415336988260E+03   -0.21076E-03   -0.10617E-04  5610   0.110E-01    0.154E-02
DAV:  11    -0.415337372927E+03   -0.38467E-03   -0.16242E-04  5460   0.908E-02    0.134E-02
DAV:  12    -0.415337525073E+03   -0.15215E-03   -0.47723E-05  4935   0.997E-02    0.920E-03
DAV:  13    -0.415337907368E+03   -0.38229E-03   -0.99802E-05  4215   0.806E-02    0.670E-03
DAV:  14    -0.415338084027E+03   -0.17666E-03   -0.77258E-05  4635   0.603E-02    0.601E-03
DAV:  15    -0.415338141977E+03   -0.57949E-04   -0.13832E-05  3900   0.470E-02    0.406E-03
DAV:  16    -0.415338220364E+03   -0.78387E-04   -0.49984E-05  3990   0.348E-02    0.308E-03
DAV:  17    -0.415338227386E+03   -0.70224E-05   -0.49574E-06  3930   0.228E-02 
   1 F= -.41533823E+03 E0= -.41533823E+03  d E =-.499319E-18

  FREE ENERGIE OF THE ION-ELECTRON SYSTEM (eV)
  ---------------------------------------------------
  free  energy   TOTEN  =      -415.3382273864 eV

  energy  without entropy=     -415.3382273864  energy(sigma->0) =     -415.33822739

 POSITION                                       TOTAL-FORCE (eV/Angst)
 -----------------------------------------------------------------------------------
      2.05598      5.18143      8.40189        -0.000000     -0.027737      0.004931
      0.00000      3.63277     11.61289        -0.000000      0.014043     -0.020158
      2.05598      2.08763     14.67814        -0.000000      0.018639      0.072510
      0.00000      0.57915     17.85007        -0.000000     -0.003851      0.005772
      0.00000      7.02163     21.11496        -0.000000      0.003851     -0.005772
      2.05598      5.51315     24.28689        -0.000000     -0.018639     -0.072510
      0.00000      3.96800     27.35215        -0.000000     -0.014043      0.020158
      2.05598      2.41934     30.56314        -0.000000      0.027737     -0.004931
      0.00000      0.57641      7.91665         0.000000      0.020678      0.042574
      2.05598      1.67048      9.41966        -0.000000     -0.000652     -0.041424
     -0.00000      6.78007     10.49454        -0.000000      0.000464     -0.034906
      0.00000      0.06941     12.45118         0.000000     -0.003210      0.005945
      2.05598      5.64150     13.86691         0.000000      0.005322     -0.048698
      0.00000      7.02800     15.80362        -0.000000     -0.005133     -0.005620
      0.00000      4.19903     16.99967        -0.000000     -0.001188      0.005173
      2.05598      5.35080     18.89896        -0.000000      0.011643     -0.002838
      2.05598      2.24998     20.06608         0.000000     -0.011643      0.002838
     -0.00000      3.40174     21.96536         0.000000      0.001188     -0.005173
     -0.00000      0.57278     23.16141        -0.000000      0.005133      0.005620
      2.05598      1.95927     25.09812        -0.000000     -0.005322      0.048698
     -0.00000      7.53136     26.51385        -0.000000      0.003210     -0.005945
      0.00000      0.82070     28.47050         0.000000     -0.000464      0.034906
      2.05598      5.93029     29.54538         0.000000      0.000652      0.041424
     -0.00000      7.02437     31.04839        -0.000000     -0.020678     -0.042574
      0.00000      7.46107      8.11481        -0.000000     -0.016286     -0.037559
      2.05598      5.85466     11.38272        -0.000000     -0.010956      0.028424
      2.05598      7.92992     14.90764         0.000000     -0.018154      0.059060
      0.00000      6.37903     18.16374         0.000000     -0.000028      0.004962
      0.00000      1.22174     20.80129        -0.000000      0.000028     -0.004962
      0.00000      7.72128     24.05740        -0.000000      0.018154     -0.059060
      2.05598      1.74611     27.58231         0.000000      0.010956     -0.028424
      0.00000      0.13971     30.85022        -0.000000      0.016286      0.037559
      0.00000      2.95655      8.61047        -0.000000     -0.008136     -0.005603
      2.05598      1.45615     11.83889        -0.000000      0.007998     -0.017148
      0.00000      4.27284     14.53991        -0.000000      0.024112     -0.036363
      2.05598      2.84281     17.64814        -0.000000      0.005014     -0.006465
      2.05598      4.75796     21.31689        -0.000000     -0.005014      0.006465
      0.00000      3.32793     24.42512         0.000000     -0.024112      0.036363
      2.05598      6.14463     27.12614        -0.000000     -0.007998      0.017148
      0.00000      4.64422     30.35456         0.000000      0.008136      0.005603
 -----------------------------------------------------------------------------------
    total drift:                               -0.000185      0.000238      0.000376
```

The slab's point 2, which is its lowest:

```
       N       E                     dE             d eps       ncg     rms          rms(c)
DAV:   1    -0.417226311401E+03   -0.41723E+03   -0.89492E+01  7560   0.903E+01    0.467E+00
DAV:   2    -0.416306836944E+03    0.91947E+00   -0.15447E+01  7455   0.211E+01    0.370E+00
DAV:   3    -0.415697019893E+03    0.60982E+00   -0.10267E+00  7590   0.101E+01    0.239E+00
DAV:   4    -0.415300883741E+03    0.39614E+00   -0.79898E-01  7815   0.110E+01    0.106E+00
DAV:   5    -0.415337002760E+03   -0.36119E-01   -0.77929E-01  7965   0.455E+00    0.745E-01
DAV:   6    -0.415342172131E+03   -0.51694E-02   -0.97082E-02  6975   0.218E+00    0.654E-01
DAV:   7    -0.415333632206E+03    0.85399E-02   -0.21979E-02  6495   0.293E+00    0.411E-01
DAV:   8    -0.415330511088E+03    0.31211E-02   -0.32871E-02  7050   0.138E+00    0.185E-01
DAV:   9    -0.415329961496E+03    0.54959E-03   -0.94969E-03  7365   0.109E+00    0.152E-01
DAV:  10    -0.415331443948E+03   -0.14825E-02   -0.25657E-03  7020   0.400E-01    0.114E-01
DAV:  11    -0.415335676810E+03   -0.42329E-02   -0.25923E-03  5700   0.305E-01    0.607E-02
DAV:  12    -0.415338959691E+03   -0.32829E-02   -0.23734E-03  6765   0.270E-01    0.560E-02
DAV:  13    -0.415340903181E+03   -0.19435E-02   -0.14663E-03  5940   0.330E-01    0.388E-02
DAV:  14    -0.415342173947E+03   -0.12708E-02   -0.55853E-04  6465   0.140E-01    0.307E-02
DAV:  15    -0.415342879598E+03   -0.70565E-03   -0.29143E-04  5610   0.135E-01    0.203E-02
DAV:  16    -0.415343530307E+03   -0.65071E-03   -0.37666E-04  5265   0.580E-02    0.137E-02
DAV:  17    -0.415343761183E+03   -0.23088E-03   -0.17218E-04  5175   0.968E-02    0.975E-03
DAV:  18    -0.415343841994E+03   -0.80810E-04   -0.58138E-05  4170   0.790E-02    0.921E-03
DAV:  19    -0.415343867552E+03   -0.25559E-04   -0.22181E-05  4140   0.659E-02    0.592E-03
DAV:  20    -0.415343876213E+03   -0.86612E-05   -0.60758E-05  4020   0.472E-02 
   1 F= -.41534388E+03 E0= -.41534388E+03  d E =-.515770E-15

  FREE ENERGIE OF THE ION-ELECTRON SYSTEM (eV)
  ---------------------------------------------------
  free  energy   TOTEN  =      -415.3438762133 eV

  energy  without entropy=     -415.3438762133  energy(sigma->0) =     -415.34387621

 POSITION                                       TOTAL-FORCE (eV/Angst)
 -----------------------------------------------------------------------------------
      2.05598      5.13697      8.40511         0.000000      0.000207     -0.004252
      0.00000      3.63431     11.59755         0.000000      0.006956     -0.004544
      2.05598      2.08763     14.67814        -0.000000      0.014656      0.050822
      0.00000      0.57915     17.85007         0.000000     -0.003829      0.006138
      0.00000      7.02163     21.11496         0.000000      0.003829     -0.006138
      2.05598      5.51315     24.28689         0.000000     -0.014656     -0.050822
      0.00000      3.96647     27.36748        -0.000000     -0.006956      0.004544
      2.05598      2.46380     30.55992        -0.000000     -0.000207      0.004252
      0.00000      0.55276      7.91492         0.000000     -0.003853      0.009216
      2.05598      1.64158      9.39881        -0.000000      0.004263      0.002910
      0.00000      6.76100     10.46582         0.000000     -0.014858     -0.002383
     -0.00000      0.06873     12.44682         0.000000      0.007029      0.001863
      2.05598      5.64150     13.86691        -0.000000      0.003751     -0.055626
      0.00000      7.02800     15.80362         0.000000     -0.004713     -0.006177
      0.00000      4.19903     16.99967         0.000000     -0.001164      0.002118
      2.05598      5.35080     18.89896         0.000000      0.012173     -0.002056
      2.05598      2.24998     20.06608        -0.000000     -0.012173      0.002056
     -0.00000      3.40174     21.96536        -0.000000      0.001164     -0.002118
     -0.00000      0.57278     23.16141        -0.000000      0.004713      0.006177
      2.05598      1.95927     25.09812         0.000000     -0.003751      0.055626
      0.00000      7.53204     26.51821        -0.000000     -0.007029     -0.001863
      0.00000      0.83977     28.49922         0.000000      0.014858      0.002383
      2.05598      5.95919     29.56622         0.000000     -0.004263     -0.002910
     -0.00000      7.04801     31.05012         0.000000      0.003853     -0.009216
      0.00000      7.43163      8.08429        -0.000000     -0.007985     -0.003628
      2.05598      5.85405     11.38046        -0.000000     -0.006311      0.004830
      2.05598      7.92992     14.90764         0.000000     -0.014769      0.030350
      0.00000      6.37903     18.16374         0.000000      0.001025      0.006031
      0.00000      1.22174     20.80129         0.000000     -0.001025     -0.006031
      0.00000      7.72128     24.05740        -0.000000      0.014769     -0.030350
      2.05598      1.74672     27.58458         0.000000      0.006311     -0.004830
      0.00000      0.16915     30.88075         0.000000      0.007985      0.003628
      0.00000      2.93238      8.59436         0.000000     -0.000452      0.000731
      2.05598      1.45299     11.82147         0.000000     -0.002762      0.003324
      0.00000      4.27284     14.53991        -0.000000      0.022747     -0.049318
      2.05598      2.84281     17.64814        -0.000000      0.004266     -0.006436
      2.05598      4.75796     21.31689         0.000000     -0.004266      0.006436
      0.00000      3.32793     24.42512         0.000000     -0.022747      0.049318
      2.05598      6.14778     27.14356        -0.000000      0.002762     -0.003324
      0.00000      4.66839     30.37067         0.000000      0.000452     -0.000731
 -----------------------------------------------------------------------------------
    total drift:                               -0.000588     -0.000114      0.000555
```

The whole job in r²SCAN+rVV10, with the crystal's run, took 48 minutes on a machine with 60 CPU cores. For each point the relaxation's driver returned the following. Its force is the largest on a free atom, after the crystal's are taken off.

| Point | Energy (eV) | Work added back (eV) | Largest force (eV/Å) | Surface energy (J/m²) | Expected further fall (J/m²) | Electronic cycles |
| --- | --- | --- | --- | --- | --- | --- |
| 1 | −415.3382 | 0.0059 | 0.048 | 0.4359 | 0.0013 | 17 |
| 2 | −415.3439 | 0.0053 | 0.015 | 0.4344 | 0.0001 | 20 |

At the lowest point, γ = (E_slab + W − N e_crystal)/2A = (−415.3439 + (0.0053) − 40 × (−10.42834))/(2 × 33.10) = 0.02711 eV/Å², or 0.434 J/m². PET-MAD gave 0.492. The largest force on a held atom is 0.06 eV/Å. The relaxation ends here, since the forces on free atoms are under 0.04 eV/Å.

To test the thickness, the same cut is relaxed in PET-MAD with more repeats and a deeper skin of free atoms, in the cut's own symmetry. It returned:

| Atoms | Thickness (Å) | Energy (eV) | Crystal's energy per atom (eV) | γ (J/m²) |
| --- | --- | --- | --- | --- |
| 40 | 24.15 | −137.8569 | −3.497234 | 0.4919 |
| 60 | 36.80 | −207.8078 | −3.497234 | 0.4903 |
| 80 | 49.46 | −277.7515 | −3.497234 | 0.4906 |

Once relaxed it has Zn, As and Na outermost. The atom that moved most is Zn 9, by 0.54 Å. The atoms are numbered in the order of VASP's output. In the table x and y lie in the face and z is the height above the slab's middle, all in Å. The move is from the atom's place in the crystal, and a positive outward move is away from the middle. Neighbours are counted out to the bonds' cutoffs.

| Atom | x | y | z | Move | Outward | Neighbours in the crystal, as cut and relaxed |
| --- | --- | --- | --- | --- | --- | --- |
| Na 1 | 2.056 | 5.137 | −11.077 | 0.056 | +0.054 | 6, 5, 5 |
| Na 2 | 0.000 | 3.634 | −7.885 | 0.040 | +0.033 | 6, 6, 6 |
| Na 3 | 2.056 | 2.088 | −4.804 | held |  | 6, 6, 6 |
| Na 4 | 0.000 | 0.579 | −1.632 | held |  | 6, 6, 6 |
| Na 5 | 0.000 | 7.022 | 1.632 | held |  | 6, 6, 6 |
| Na 6 | 2.056 | 5.513 | 4.804 | held |  | 6, 6, 6 |
| Na 7 | 0.000 | 3.966 | 7.885 | 0.040 | +0.033 | 6, 6, 6 |
| Na 8 | 2.056 | 2.464 | 11.077 | 0.056 | +0.054 | 6, 5, 5 |
| Zn 9 | 0.000 | 0.553 | −11.568 | 0.544 | −0.505 | 4, 3, 3 |
| Zn 10 | 2.056 | 1.642 | −10.084 | 0.166 | −0.090 | 4, 4, 4 |
| Zn 11 | 0.000 | 6.761 | −9.017 | 0.055 | +0.040 | 4, 4, 4 |
| Zn 12 | 0.000 | 0.069 | −7.036 | 0.011 | −0.005 | 4, 4, 4 |
| Zn 13 | 2.056 | 5.641 | −5.616 | held |  | 4, 4, 4 |
| Zn 14 | 0.000 | 7.028 | −3.679 | held |  | 4, 4, 4 |
| Zn 15 | 0.000 | 4.199 | −2.483 | held |  | 4, 4, 4 |
| Zn 16 | 2.056 | 5.351 | −0.584 | held |  | 4, 4, 4 |
| Zn 17 | 2.056 | 2.250 | 0.584 | held |  | 4, 4, 4 |
| Zn 18 | 0.000 | 3.402 | 2.483 | held |  | 4, 4, 4 |
| Zn 19 | 0.000 | 0.573 | 3.679 | held |  | 4, 4, 4 |
| Zn 20 | 2.056 | 1.959 | 5.616 | held |  | 4, 4, 4 |
| Zn 21 | 0.000 | 7.532 | 7.036 | 0.011 | −0.005 | 4, 4, 4 |
| Zn 22 | 0.000 | 0.840 | 9.017 | 0.055 | +0.040 | 4, 4, 4 |
| Zn 23 | 2.056 | 5.959 | 10.084 | 0.166 | −0.090 | 4, 4, 4 |
| Zn 24 | 0.000 | 7.048 | 11.568 | 0.544 | −0.505 | 4, 3, 3 |
| As 25 | 0.000 | 7.432 | −11.398 | 0.085 | +0.061 | 7, 6, 6 |
| As 26 | 2.056 | 5.854 | −8.102 | 0.039 | +0.021 | 7, 7, 7 |
| As 27 | 2.056 | 7.930 | −4.575 | held |  | 7, 7, 7 |
| As 28 | 0.000 | 6.379 | −1.319 | held |  | 7, 7, 7 |
| As 29 | 0.000 | 1.222 | 1.319 | held |  | 7, 7, 7 |
| As 30 | 0.000 | 7.721 | 4.575 | held |  | 7, 7, 7 |
| As 31 | 2.056 | 1.747 | 8.102 | 0.039 | +0.021 | 7, 7, 7 |
| As 32 | 0.000 | 0.169 | 11.398 | 0.085 | +0.061 | 7, 6, 6 |
| Se 33 | 0.000 | 2.932 | −10.888 | 0.100 | +0.066 | 7, 6, 6 |
| Se 34 | 2.056 | 1.453 | −7.661 | 0.058 | −0.052 | 7, 7, 7 |
| Se 35 | 0.000 | 4.273 | −4.943 | held |  | 7, 7, 7 |
| Se 36 | 2.056 | 2.843 | −1.834 | held |  | 7, 7, 7 |
| Se 37 | 2.056 | 4.758 | 1.834 | held |  | 7, 7, 7 |
| Se 38 | 0.000 | 3.328 | 4.943 | held |  | 7, 7, 7 |
| Se 39 | 2.056 | 6.148 | 7.661 | 0.058 | −0.052 | 7, 7, 7 |
| Se 40 | 0.000 | 4.668 | 10.888 | 0.100 | +0.066 | 7, 6, 6 |

These are the cut slab's bonds that have an atom within 2 Å of the outermost ones, with the same pairs of atoms after relaxing.

| Bond | Count | Mean and range as cut (Å) | Relaxed (Å) |
| --- | --- | --- | --- |
| Na–As | 6 | 3.051 (3.02 to 3.06) | 3.085 (3.06 to 3.10) |
| Na–Se | 6 | 3.065 (3.06) | 3.042 (3.02 to 3.08) |
| Zn–As | 8 | 2.436 (2.41 to 2.47) | 2.458 (2.37 to 2.61) |
| Zn–Se | 8 | 2.589 (2.46 to 2.80) | 2.505 (2.43 to 2.56) |

Over the orderings S4, S2 and F1-1, which stand for 85% of the weight at 300 K, the lowest face in DFT averages 0.45 J/m², with a spread of 0.01. The weighted mean is (0.597 × 0.451 + 0.135 × 0.483 + 0.116 × 0.434)/0.848 = 0.454 J/m².

### Result

Of the 3 faces calculated in r²SCAN+rVV10, the lowest is (012) at 0.45 ± 0.01 J/m², with Zn, Na, As and Se outermost. Its cut breaks 2 Zn–As bonds, 2 Zn–Se bonds, 2 Na–Se bonds and 2 Na–As bonds in each surface cell. Making two such faces takes 2γ = 0.90 J/m², or 56 meV/Å². Next come (001) at 0.56 ± 0.01 and (102) at 0.65 ± 0.01 J/m². PET-MAD gives 0.50, 0.60 and 0.72 for these. The error bars cover further relaxation, the thickness and the mesh. They don't cover the functional's own error. In PET-MAD the 11 faces run from 0.50 to 0.82 J/m².

By PET-MAD's energies the equilibrium crystal has the most area on (012) (79% of its area), (001) (13%) and (102) (4%), with a mean of 0.53 J/m².

### Limits

The faces are clean, in vacuum and at 0 K, and have the crystal's own composition. A rearrangement that one shake missed, a reconstruction in a larger cell, another termination or adsorbed molecules could lower them. In PET-MAD an atom moves over 2 Å on (104), which may be a reaction. DFT didn't check that, and the ranking depends on it.

On (101) of S2 the slab's unlike sides leave an electric field in its middle, so γ in DFT may change with the thickness by more than PET-MAD's test and the ± show.

Further known sources of error: the slab's atoms that were held still.

## Band edges against the vacuum of NaZn₂AsSe, polymorph F1

### Set-up

The slabs are cut from S4, the ordering of polymorph F1 that stands for the most weight at 300 K, 60%. The slabs are those of the surface energies, with the same indices.

A crystal's levels have no zero of their own, so a slab ties them to the vacuum. A thin slab's own levels are moved by its faces and by confinement, so the crystal's edges are carried into it instead, by the potential at the cores of the atoms in its middle. The ionisation energy runs from the valence top to the vacuum, and the electron affinity from the conduction bottom. Both depend on the face, through its dipole.

### The crystal

In r²SCAN+rVV10 on a 7×7×2 mesh, VASP printed the potential at each atom's core, and the levels at the k-points of the two edges:

```
 average (electrostatic) potential at core
       1 -51.3985       2 -51.5819       3 -71.2762       4 -71.0583       5 -71.0583
       6 -71.2762       7 -37.7776       8 -37.7776       9 -59.5283      10 -59.5283

 k-point     1 :       0.0000    0.0000    0.0000
  band No.  band energies     occupation 
     50       2.8697      2.00000
     51       3.0318      2.00000
     52       3.0318      2.00000
     53       3.8974      0.00000
     54       4.2419      0.00000
     55       4.7928      0.00000
```

The highest filled level is 3.032 eV and the lowest empty one 3.897, on the crystal's own zero. The band structure of this state, which has more k-points and is given with its DFT results, found its top 0.000 eV above the mesh's, so at 3.032 eV, and a gap of 0.866.

### The (012) face

The slab has 50 atoms in 5 repeats of the crystal, and as cut is 15.0 Å thick. No thicker one was run in DFT.

This is VASP's electrostatic energy of an electron, averaged over planes, on the slab's own zero. Each pair is a height above the slab's middle in Å and the energy in eV.

```
−14.40 3.791; −13.90 3.791; −13.40 3.791; −12.90 3.792; −12.40 3.792; −11.90 3.792; −11.40 3.792; −10.90 3.793; −10.40 3.792; −9.90 3.788; −9.40 3.773; −8.90 3.714; −8.40 3.491; −7.90 2.664; −7.40 −0.675; −6.90 −5.769; −6.40 −7.503; −5.90 −5.063; −5.40 −2.287; −4.90 −1.434; −4.40 −1.351; −3.90 −3.408; −3.40 −5.371; −2.90 −5.669; −2.40 −3.552; −1.90 −0.961; −1.40 −0.713; −0.90 −2.620; −0.40 −5.313; 0.10 −5.857; 0.60 −4.403; 1.10 −1.459; 1.60 −0.638; 2.10 −1.790; 2.60 −4.621; 3.10 −5.828; 3.60 −4.657; 4.10 −2.362; 4.60 −1.319; 5.10 −1.583; 5.60 −3.305; 6.10 −6.383; 6.60 −7.300; 7.10 −3.970; 7.60 1.158; 8.10 3.125; 8.60 3.618; 9.10 3.748; 9.60 3.781; 10.10 3.790; 10.60 3.792; 11.10 3.793; 11.60 3.792; 12.10 3.792; 12.60 3.792; 13.10 3.792; 13.60 3.791; 14.10 3.791; 14.60 3.791
```

The vacuum level, read 1.5 Å from the cell's edge, is 3.791 eV. It changes by 0.001 eV over the next 0.7 Å inward.

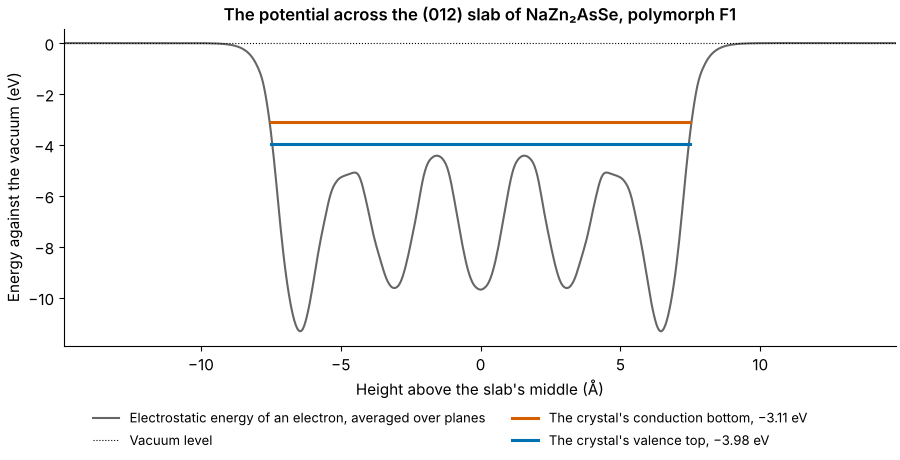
The potential across the (012) slab in r²SCAN+rVV10, with the crystal's band edges placed on it.

VASP printed the potential at each atom's core, and the levels at the k-points of the slab's highest filled one and its lowest empty one:

```
 average (electrostatic) potential at core
       1 -55.0756       2 -55.2283       3 -54.8096       4 -54.5741       5 -54.5853
       6 -54.8004       7 -54.5741       8 -54.8096       9 -55.0755      10 -55.2283
      11 -74.8025      12 -74.5509      13 -74.8202      14 -74.0766      15 -74.3839
      16 -74.4476      17 -74.4978      18 -74.2595      19 -74.3213      20 -74.4756
      21 -74.4756      22 -74.3213      23 -74.2595      24 -74.4977      25 -74.4476
      26 -74.3839      27 -74.0766      28 -74.8202      29 -74.5509      30 -74.8025
      31 -41.3632      32 -40.6717      33 -41.0762      34 -40.9481      35 -41.0333
      36 -41.0333      37 -40.9481      38 -41.0762      39 -40.6717      40 -41.3632
      41 -62.8245      42 -62.8602      43 -62.7464      44 -62.8766      45 -62.7190
      46 -62.7190      47 -62.8766      48 -62.7464      49 -62.8602      50 -62.8245

 k-point     1 :       0.0000    0.0000    0.0000
  band No.  band energies     occupation 
    258      -0.5761      2.00000
    259      -0.4133      2.00000
    260      -0.2739      2.00000
    261       0.8509      0.00000
    262       1.2525      0.00000
    263       1.2940      0.00000
```

The potential at each atom's core, in eV, is compared with that at the same site of the crystal. The atoms marked as inner give the shift between the two zeros, and the others show how far the face's influence reaches.

| Atom | Height (Å) | In the slab | In the crystal | Shift | Inner |
| --- | --- | --- | --- | --- | --- |
| Zn 11 | −6.88 | −74.802 | −71.058 | −3.744 |  |
| Na 1 | −6.77 | −55.076 | −51.398 | −3.677 |  |
| As 31 | −6.76 | −41.363 | −37.778 | −3.586 |  |
| Zn 12 | −6.60 | −74.551 | −71.276 | −3.275 |  |
| Se 41 | −6.55 | −62.825 | −59.528 | −3.296 |  |
| As 32 | −6.38 | −40.672 | −37.778 | −2.894 |  |
| Na 2 | −6.28 | −55.228 | −51.582 | −3.646 |  |
| Se 42 | −6.05 | −62.860 | −59.528 | −3.332 |  |
| Zn 13 | −5.28 | −74.820 | −71.276 | −3.544 |  |
| Zn 14 | −5.21 | −74.077 | −71.058 | −3.018 |  |
| Zn 15 | −4.48 | −74.384 | −71.058 | −3.326 |  |
| Zn 16 | −4.03 | −74.448 | −71.276 | −3.171 |  |
| As 33 | −3.45 | −41.076 | −37.778 | −3.299 |  |
| Se 43 | −3.39 | −62.746 | −59.528 | −3.218 |  |
| Na 4 | −3.21 | −54.574 | −51.398 | −3.176 |  |
| Na 3 | −3.13 | −54.810 | −51.582 | −3.228 |  |
| As 34 | −3.00 | −40.948 | −37.778 | −3.170 |  |
| Se 44 | −2.84 | −62.877 | −59.528 | −3.348 |  |
| Zn 17 | −2.31 | −74.498 | −71.276 | −3.222 | yes |
| Zn 18 | −2.08 | −74.260 | −71.058 | −3.201 | yes |
| Zn 19 | −1.11 | −74.321 | −71.058 | −3.263 | yes |
| Zn 20 | −0.87 | −74.476 | −71.276 | −3.199 | yes |
| Se 45 | −0.24 | −62.719 | −59.528 | −3.191 | yes |
| As 35 | −0.21 | −41.033 | −37.778 | −3.256 | yes |
| Na 5 | 0.00 | −54.585 | −51.398 | −3.187 | yes |
| Na 6 | 0.00 | −54.800 | −51.582 | −3.219 | yes |
| As 36 | 0.21 | −41.033 | −37.778 | −3.256 | yes |
| Se 46 | 0.24 | −62.719 | −59.528 | −3.191 | yes |
| Zn 21 | 0.87 | −74.476 | −71.276 | −3.199 | yes |
| Zn 22 | 1.11 | −74.321 | −71.058 | −3.263 | yes |
| Zn 23 | 2.08 | −74.260 | −71.058 | −3.201 | yes |
| Zn 24 | 2.31 | −74.498 | −71.276 | −3.221 | yes |
| Se 47 | 2.84 | −62.877 | −59.528 | −3.348 |  |
| As 37 | 3.00 | −40.948 | −37.778 | −3.170 |  |
| Na 8 | 3.13 | −54.810 | −51.582 | −3.228 |  |
| Na 7 | 3.21 | −54.574 | −51.398 | −3.176 |  |
| Se 48 | 3.39 | −62.746 | −59.528 | −3.218 |  |
| As 38 | 3.45 | −41.076 | −37.778 | −3.299 |  |
| Zn 25 | 4.03 | −74.448 | −71.276 | −3.171 |  |
| Zn 26 | 4.48 | −74.384 | −71.058 | −3.326 |  |
| Zn 27 | 5.21 | −74.077 | −71.058 | −3.018 |  |
| Zn 28 | 5.28 | −74.820 | −71.276 | −3.544 |  |
| Se 49 | 6.05 | −62.860 | −59.528 | −3.332 |  |
| Na 10 | 6.28 | −55.228 | −51.582 | −3.646 |  |
| As 39 | 6.38 | −40.672 | −37.778 | −2.894 |  |
| Se 50 | 6.55 | −62.825 | −59.528 | −3.296 |  |
| Zn 29 | 6.60 | −74.551 | −71.276 | −3.275 |  |
| As 40 | 6.76 | −41.363 | −37.778 | −3.586 |  |
| Na 9 | 6.77 | −55.075 | −51.398 | −3.677 |  |
| Zn 30 | 6.88 | −74.802 | −71.058 | −3.744 |  |

The 14 inner atoms' mean shift is −3.219 eV, with a scatter of 0.028.

So the crystal's valence top lies at 3.032 + (−3.219) = −0.187 eV on the slab's zero. The ionisation energy is 3.791 − (−0.187) = 3.978 eV. The electron affinity is that less the gap, 3.978 − 0.866 = 3.112 eV.

At each point of the relaxation the driver returned the mean vacuum level and the held cores' mean potential, in eV.

| Point | Vacuum | Cores | Difference |
| --- | --- | --- | --- |
| 1 | 3.769 | −65.128 | 68.897 |
| 2 | 3.791 | −65.143 | 68.934 |

For both energies the error in eV is 0.028 for the inner cores' scatter, 0.037 for the last step of the relaxation and 0.010 for the mesh, which combine as √(0.028² + 0.037² + 0.010²) = 0.047, with the mesh's taken from (001). The slab's highest filled level lies 0.09 eV below the crystal's valence top. Within the atoms' spheres it is 67% As p, 15% Zn p and 12% Zn d, with 38% on the 44% of the atoms that lie within 2.5 Å of the outermost. The slab's lowest empty level lies 0.17 eV above the crystal's conduction bottom. Within the atoms' spheres it is 39% Zn s, 29% Se s and 10% As s, with 52% on the 44% of the atoms that lie within 2.5 Å of the outermost.

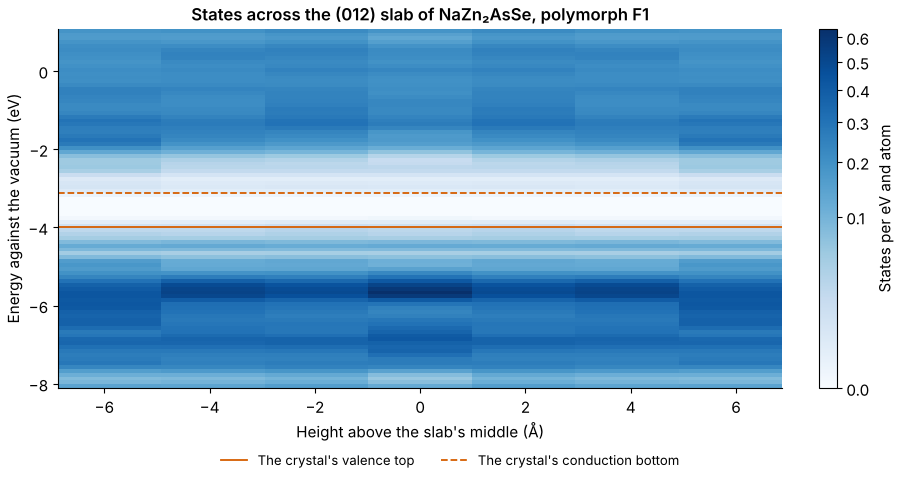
The density of states in slices across the (012) slab in r²SCAN+rVV10, counting only what lies within the atoms' spheres, with each atom shared between its two nearest slices. It comes from a 6×2×1 mesh with each level broadened by a Gaussian of 0.1 eV, so edges are blurred and a wide band can show false dips. The colour scale is stretched at its low end, so that faint states show.

These are the states per eV and atom near the edges, by slices of height in Å, for the upper half of the slab. Energies are in eV from the crystal's valence top.

| Energy | −1.0 to 1.0 | 1.0 to 2.9 | 2.9 to 4.9 | 4.9 to 6.9 |
| --- | --- | --- | --- | --- |
| −2.49 | 0.306 | 0.288 | 0.288 | 0.377 |
| −2.29 | 0.253 | 0.264 | 0.287 | 0.363 |
| −2.09 | 0.251 | 0.293 | 0.314 | 0.413 |
| −1.89 | 0.411 | 0.364 | 0.399 | 0.414 |
| −1.69 | 0.638 | 0.493 | 0.529 | 0.429 |
| −1.49 | 0.523 | 0.442 | 0.487 | 0.374 |
| −1.29 | 0.302 | 0.254 | 0.265 | 0.236 |
| −1.09 | 0.146 | 0.135 | 0.133 | 0.167 |
| −0.89 | 0.110 | 0.130 | 0.121 | 0.162 |
| −0.69 | 0.045 | 0.046 | 0.044 | 0.050 |
| −0.49 | 0.123 | 0.119 | 0.125 | 0.121 |
| −0.29 | 0.045 | 0.048 | 0.046 | 0.047 |
| −0.09 | 0.027 | 0.032 | 0.025 | 0.025 |
| 0.11 | 0.003 | 0.003 | 0.002 | 0.002 |
| 0.31 | 0.000 | 0.000 | 0.000 | 0.000 |
| 0.51 | 0.000 | 0.000 | 0.000 | 0.000 |
| 0.71 | 0.000 | 0.000 | 0.000 | 0.000 |
| 0.91 | 0.003 | 0.003 | 0.003 | 0.004 |
| 1.11 | 0.004 | 0.004 | 0.004 | 0.007 |
| 1.31 | 0.009 | 0.009 | 0.008 | 0.017 |
| 1.51 | 0.026 | 0.028 | 0.029 | 0.058 |
| 1.71 | 0.018 | 0.034 | 0.040 | 0.054 |
| 1.91 | 0.068 | 0.097 | 0.107 | 0.130 |
| 2.11 | 0.158 | 0.171 | 0.191 | 0.276 |
| 2.31 | 0.168 | 0.221 | 0.237 | 0.278 |
| 2.51 | 0.237 | 0.276 | 0.260 | 0.261 |
| 2.71 | 0.258 | 0.300 | 0.270 | 0.299 |
| 2.91 | 0.224 | 0.271 | 0.224 | 0.233 |
| 3.11 | 0.230 | 0.254 | 0.210 | 0.220 |
| 3.31 | 0.213 | 0.245 | 0.213 | 0.242 |

### The (001) face

The slab has 40 atoms in 2 repeats of the crystal, and as cut is 28.9 Å thick. No thicker one was run in DFT.

This is VASP's electrostatic energy of an electron, averaged over planes, on the slab's own zero. Each pair is a height above the slab's middle in Å and the energy in eV.

```
−21.37 3.401; −20.87 3.401; −20.37 3.401; −19.87 3.401; −19.37 3.401; −18.87 3.401; −18.37 3.401; −17.87 3.401; −17.37 3.401; −16.87 3.398; −16.37 3.391; −15.87 3.371; −15.37 3.311; −14.87 3.122; −14.37 2.351; −13.87 2.097; −13.37 0.567; −12.87 −4.374; −12.37 −6.527; −11.87 −5.197; −11.37 −2.187; −10.87 1.828; −10.37 2.059; −9.87 −4.809; −9.37 −7.101; −8.87 −4.117; −8.37 0.607; −7.87 1.733; −7.37 0.003; −6.87 0.631; −6.37 2.238; −5.87 −1.603; −5.37 −5.313; −4.87 −7.496; −4.37 −1.227; −3.87 2.692; −3.37 −0.185; −2.87 −3.589; −2.37 −6.853; −1.87 −5.311; −1.37 −2.505; −0.87 2.158; −0.37 0.653; 0.13 −0.040; 0.63 1.645; 1.13 0.479; 1.63 −4.489; 2.13 −6.685; 2.63 −5.065; 3.13 −2.115; 3.63 1.870; 4.13 1.602; 4.63 −5.419; 5.13 −6.879; 5.63 −3.717; 6.13 0.893; 6.63 1.578; 7.13 −0.059; 7.63 0.787; 8.13 2.218; 8.63 −1.986; 9.13 −5.676; 9.63 −7.302; 10.13 −0.549; 10.63 2.818; 11.13 −0.279; 11.63 −3.616; 12.13 −6.876; 12.63 −5.201; 13.13 −2.235; 13.63 1.951; 14.13 2.151; 14.63 2.730; 15.13 3.255; 15.63 3.350; 16.13 3.384; 16.63 3.396; 17.13 3.400; 17.63 3.401; 18.13 3.401; 18.63 3.401; 19.13 3.401; 19.63 3.401; 20.13 3.401; 20.63 3.401; 21.13 3.401
```

The vacuum level, read 1.5 Å from the cell's edge, is 3.401 eV. It changes by 0.000 eV over the next 0.7 Å inward.

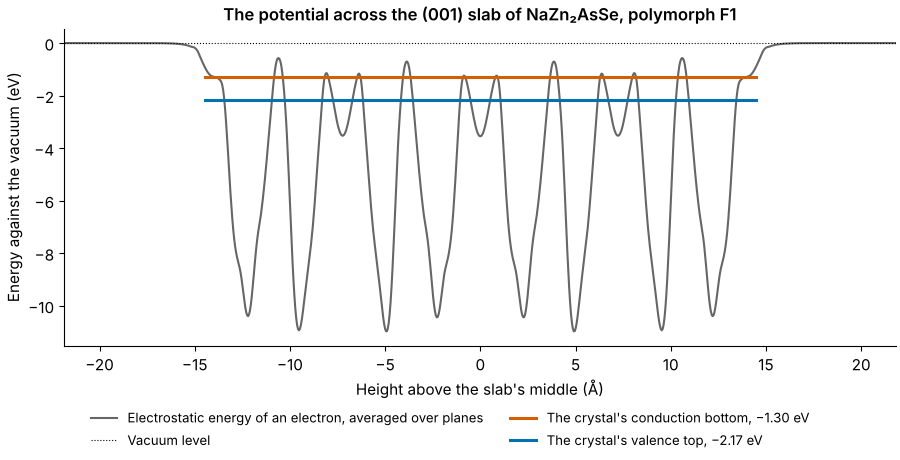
The potential across the (001) slab in r²SCAN+rVV10, with the crystal's band edges placed on it.

VASP printed the potential at each atom's core, and the levels at the k-points of the slab's highest filled one and its lowest empty one:

```
 average (electrostatic) potential at core
       1 -54.3034       2 -53.2017       3 -53.1907       4 -53.3855       5 -53.3855
       6 -53.1907       7 -53.2017       8 -54.3034       9 -73.0514      10 -72.9304
      11 -72.8387      12 -72.8411      13 -72.8652      14 -72.8586      15 -73.0819
      16 -73.0760      17 -73.0819      18 -73.0760      19 -72.8652      20 -72.8586
      21 -72.8387      22 -72.8411      23 -73.0514      24 -72.9304      25 -39.5683
      26 -39.5413      27 -39.5840      28 -39.5740      29 -39.5840      30 -39.5740
      31 -39.5683      32 -39.5413      33 -61.3220      34 -61.1930      35 -61.3290
      36 -61.3300      37 -61.3290      38 -61.3300      39 -61.3220      40 -61.1930

 k-point     1 :       0.0000    0.0000    0.0000
  band No.  band energies     occupation 
    206       1.2405      2.00000
    207       1.2410      2.00000
    208       1.2431      2.00000
    209       2.0699      0.00000
    210       2.1950      0.00000
    211       2.4073      0.00000
```

The potential at each atom's core, in eV, is compared with that at the same site of the crystal. The atoms marked as inner give the shift between the two zeros, and the others show how far the face's influence reaches.

| Atom | Height (Å) | In the slab | In the crystal | Shift | Inner |
| --- | --- | --- | --- | --- | --- |
| Na 1 | −14.03 | −54.303 | −51.582 | −2.722 |  |
| Se 34 | −12.62 | −61.193 | −59.528 | −1.665 |  |
| Se 33 | −12.60 | −61.322 | −59.528 | −1.794 |  |
| Zn 9 | −11.67 | −73.051 | −71.276 | −1.775 |  |
| Zn 10 | −11.61 | −72.930 | −71.276 | −1.654 |  |
| Zn 11 | −9.51 | −72.839 | −71.058 | −1.780 |  |
| Zn 12 | −9.51 | −72.841 | −71.058 | −1.783 |  |
| As 25 | −9.22 | −39.568 | −37.778 | −1.791 |  |
| As 26 | −9.14 | −39.541 | −37.778 | −1.764 |  |
| Na 2 | −7.23 | −53.202 | −51.398 | −1.803 | yes |
| Na 3 | −7.23 | −53.191 | −51.398 | −1.792 | yes |
| As 27 | −5.29 | −39.584 | −37.778 | −1.806 | yes |
| As 28 | −5.29 | −39.574 | −37.778 | −1.796 | yes |
| Zn 13 | −4.93 | −72.865 | −71.058 | −1.807 | yes |
| Zn 14 | −4.93 | −72.859 | −71.058 | −1.800 | yes |
| Zn 15 | −2.84 | −73.082 | −71.276 | −1.806 | yes |
| Zn 16 | −2.84 | −73.076 | −71.276 | −1.800 | yes |
| Se 35 | −1.86 | −61.329 | −59.528 | −1.801 | yes |
| Se 36 | −1.86 | −61.330 | −59.528 | −1.802 | yes |
| Na 4 | 0.00 | −53.386 | −51.582 | −1.804 | yes |
| Na 5 | 0.00 | −53.386 | −51.582 | −1.804 | yes |
| Se 37 | 1.86 | −61.329 | −59.528 | −1.801 | yes |
| Se 38 | 1.86 | −61.330 | −59.528 | −1.802 | yes |
| Zn 17 | 2.84 | −73.082 | −71.276 | −1.806 | yes |
| Zn 18 | 2.84 | −73.076 | −71.276 | −1.800 | yes |
| Zn 19 | 4.93 | −72.865 | −71.058 | −1.807 | yes |
| Zn 20 | 4.93 | −72.859 | −71.058 | −1.800 | yes |
| As 29 | 5.29 | −39.584 | −37.778 | −1.806 | yes |
| As 30 | 5.29 | −39.574 | −37.778 | −1.796 | yes |
| Na 6 | 7.23 | −53.191 | −51.398 | −1.792 | yes |
| Na 7 | 7.23 | −53.202 | −51.398 | −1.803 | yes |
| As 32 | 9.14 | −39.541 | −37.778 | −1.764 |  |
| As 31 | 9.22 | −39.568 | −37.778 | −1.791 |  |
| Zn 22 | 9.51 | −72.841 | −71.058 | −1.783 |  |
| Zn 21 | 9.51 | −72.839 | −71.058 | −1.780 |  |
| Zn 24 | 11.61 | −72.930 | −71.276 | −1.654 |  |
| Zn 23 | 11.67 | −73.051 | −71.276 | −1.775 |  |
| Se 39 | 12.60 | −61.322 | −59.528 | −1.794 |  |
| Se 40 | 12.62 | −61.193 | −59.528 | −1.665 |  |
| Na 8 | 14.03 | −54.303 | −51.582 | −2.722 |  |

The 22 inner atoms' mean shift is −1.802 eV, with a scatter of 0.004.

So the crystal's valence top lies at 3.032 + (−1.802) = 1.230 eV on the slab's zero. The ionisation energy is 3.401 − (1.230) = 2.171 eV. The electron affinity is that less the gap, 2.171 − 0.866 = 1.305 eV.

To test the mesh, the slab's starting geometry is run on 6×3×1 and on 8×5×1. The cores' potentials and the planar averages, on each in turn:

```
 average (electrostatic) potential at core
       1 -54.2944       2 -53.1803       3 -53.1658       4 -53.3556       5 -53.3556
       6 -53.1658       7 -53.1803       8 -54.2944       9 -73.0954      10 -72.9808
      11 -72.8539      12 -72.8409      13 -72.8359      14 -72.8286      15 -73.0523
      16 -73.0457      17 -73.0523      18 -73.0457      19 -72.8359      20 -72.8286
      21 -72.8539      22 -72.8409      23 -73.0954      24 -72.9808      25 -39.5807
      26 -39.5485      27 -39.5551      28 -39.5438      29 -39.5551      30 -39.5438
      31 -39.5807      32 -39.5485      33 -61.3742      34 -61.2355      35 -61.2993
      36 -61.3004      37 -61.2993      38 -61.3004      39 -61.3742      40 -61.2355

−20.37 3.398; −18.87 3.403; −17.37 3.408; −15.87 3.385; −14.37 2.394; −12.87 −4.352; −11.37 −2.390; −9.87 −4.757; −8.37 0.437; −6.87 0.657; −5.37 −5.284; −3.87 2.722; −2.37 −6.824; −0.87 2.187; 0.63 1.674; 2.13 −6.656; 3.63 1.899; 5.13 −6.850; 6.63 1.604; 8.13 2.147; 9.63 −7.292; 11.13 −0.555; 12.63 −5.178; 14.13 2.144; 15.63 3.365; 17.13 3.408; 18.63 3.404; 20.13 3.399

 average (electrostatic) potential at core
       1 -54.2950       2 -53.1810       3 -53.1666       4 -53.3567       5 -53.3567
       6 -53.1666       7 -53.1810       8 -54.2950       9 -73.0971      10 -72.9823
      11 -72.8543      12 -72.8414      13 -72.8366      14 -72.8293      15 -73.0538
      16 -73.0473      17 -73.0538      18 -73.0473      19 -72.8366      20 -72.8293
      21 -72.8543      22 -72.8414      23 -73.0971      24 -72.9823      25 -39.5873
      26 -39.5554      27 -39.5617      28 -39.5504      29 -39.5617      30 -39.5504
      31 -39.5873      32 -39.5554      33 -61.3784      34 -61.2401      35 -61.3032
      36 -61.3043      37 -61.3032      38 -61.3043      39 -61.3784      40 -61.2401

−20.37 3.405; −18.87 3.409; −17.37 3.412; −15.87 3.386; −14.37 2.393; −12.87 −4.355; −11.37 −2.392; −9.87 −4.759; −8.37 0.435; −6.87 0.655; −5.37 −5.288; −3.87 2.720; −2.37 −6.826; −0.87 2.186; 0.63 1.673; 2.13 −6.658; 3.63 1.897; 5.13 −6.854; 6.63 1.603; 8.13 2.145; 9.63 −7.296; 11.13 −0.557; 12.63 −5.181; 14.13 2.143; 15.63 3.366; 17.13 3.412; 18.63 3.410; 20.13 3.406
```

The vacuum level less the inner cores' mean is 3.398 − (−59.378) = 62.776 eV on the first, and 3.405 − (−59.381) = 62.786 on the second.

At each point of the relaxation the driver returned the mean vacuum level and the held cores' mean potential, in eV.

| Point | Vacuum | Cores | Difference |
| --- | --- | --- | --- |
| 1 | 3.398 | −59.378 | 62.776 |
| 2 | 3.401 | −59.407 | 62.808 |

For both energies the error in eV is 0.004 for the inner cores' scatter, 0.032 for the last step of the relaxation and 0.010 for the mesh, which combine as √(0.004² + 0.032² + 0.010²) = 0.034. The slab's highest filled level lies 0.01 eV above the crystal's valence top. Within the atoms' spheres it is 68% As p, 14% Zn p and 14% Zn d, with 3% on the 25% of the atoms that lie within 2.5 Å of the outermost. The slab's lowest empty level lies 0.03 eV below the crystal's conduction bottom. Within the atoms' spheres it is 46% Zn s, 31% Se s and 8% Na s, with 45% on the 25% of the atoms that lie within 2.5 Å of the outermost.

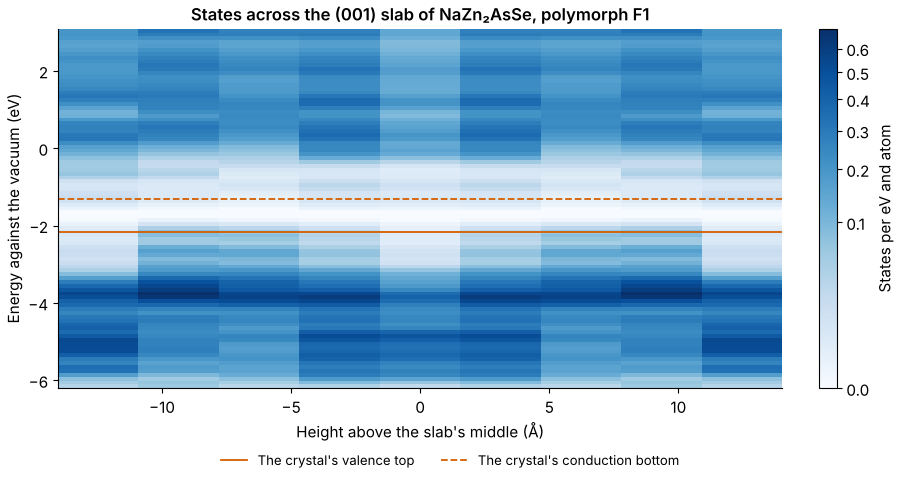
The density of states in slices across the (001) slab in r²SCAN+rVV10, counting only what lies within the atoms' spheres, with each atom shared between its two nearest slices. It comes from a 6×3×1 mesh with each level broadened by a Gaussian of 0.1 eV, so edges are blurred and a wide band can show false dips. The colour scale is stretched at its low end, so that faint states show.

These are the states per eV and atom near the edges, by slices of height in Å, for the upper half of the slab. Energies are in eV from the crystal's valence top.

| Energy | −1.6 to 1.6 | 1.6 to 4.7 | 4.7 to 7.8 | 7.8 to 10.9 | 10.9 to 14.0 |
| --- | --- | --- | --- | --- | --- |
| −2.39 | 0.221 | 0.289 | 0.224 | 0.256 | 0.387 |
| −2.19 | 0.249 | 0.325 | 0.244 | 0.283 | 0.305 |
| −1.99 | 0.234 | 0.324 | 0.266 | 0.264 | 0.294 |
| −1.79 | 0.355 | 0.552 | 0.522 | 0.497 | 0.404 |
| −1.59 | 0.355 | 0.550 | 0.550 | 0.692 | 0.554 |
| −1.39 | 0.185 | 0.346 | 0.413 | 0.552 | 0.376 |
| −1.19 | 0.139 | 0.259 | 0.327 | 0.376 | 0.168 |
| −0.99 | 0.070 | 0.142 | 0.196 | 0.182 | 0.044 |
| −0.79 | 0.012 | 0.049 | 0.091 | 0.112 | 0.018 |
| −0.59 | 0.012 | 0.073 | 0.143 | 0.136 | 0.017 |
| −0.39 | 0.007 | 0.045 | 0.091 | 0.124 | 0.014 |
| −0.19 | 0.004 | 0.032 | 0.066 | 0.059 | 0.005 |
| 0.01 | 0.003 | 0.031 | 0.064 | 0.083 | 0.007 |
| 0.21 | 0.000 | 0.003 | 0.006 | 0.009 | 0.001 |
| 0.41 | 0.000 | 0.000 | 0.000 | 0.000 | 0.000 |
| 0.61 | 0.000 | 0.001 | 0.000 | 0.000 | 0.001 |
| 0.81 | 0.006 | 0.008 | 0.001 | 0.004 | 0.012 |
| 1.01 | 0.005 | 0.009 | 0.003 | 0.005 | 0.014 |
| 1.21 | 0.014 | 0.029 | 0.010 | 0.005 | 0.007 |
| 1.41 | 0.004 | 0.007 | 0.003 | 0.024 | 0.041 |
| 1.61 | 0.004 | 0.008 | 0.008 | 0.033 | 0.059 |
| 1.81 | 0.033 | 0.059 | 0.032 | 0.025 | 0.059 |
| 2.01 | 0.134 | 0.205 | 0.063 | 0.070 | 0.113 |
| 2.21 | 0.138 | 0.242 | 0.092 | 0.119 | 0.164 |
| 2.41 | 0.185 | 0.331 | 0.173 | 0.253 | 0.314 |
| 2.61 | 0.173 | 0.337 | 0.218 | 0.292 | 0.266 |
| 2.81 | 0.145 | 0.286 | 0.228 | 0.284 | 0.262 |
| 3.01 | 0.093 | 0.207 | 0.239 | 0.183 | 0.115 |
| 3.21 | 0.159 | 0.283 | 0.250 | 0.269 | 0.157 |

### The (102) face

The slab has 50 atoms in 5 repeats of the crystal, and as cut is 15.4 Å thick. No thicker one was run in DFT.

This is VASP's electrostatic energy of an electron, averaged over planes, on the slab's own zero. Each pair is a height above the slab's middle in Å and the energy in eV.

```
−14.59 4.258; −14.09 4.259; −13.59 4.259; −13.09 4.259; −12.59 4.260; −12.09 4.260; −11.59 4.260; −11.09 4.259; −10.59 4.255; −10.09 4.236; −9.59 4.158; −9.09 3.849; −8.59 2.582; −8.09 0.802; −7.59 −0.982; −7.09 −2.348; −6.59 −4.517; −6.09 −5.383; −5.59 −3.844; −5.09 −2.910; −4.59 −3.189; −4.09 −2.815; −3.59 −4.757; −3.09 −5.655; −2.59 −3.741; −2.09 −2.500; −1.59 −3.439; −1.09 −2.404; −0.59 −3.803; −0.09 −5.765; 0.41 −4.575; 0.91 −2.512; 1.41 −3.197; 1.91 −2.846; 2.41 −3.032; 2.91 −5.091; 3.41 −5.363; 3.91 −3.554; 4.41 −2.721; 4.91 −3.304; 5.41 −3.161; 5.91 −5.001; 6.41 −5.195; 6.91 −2.945; 7.41 −1.599; 7.91 0.166; 8.41 2.008; 8.91 3.584; 9.41 4.092; 9.91 4.220; 10.41 4.251; 10.91 4.258; 11.41 4.260; 11.91 4.260; 12.41 4.260; 12.91 4.259; 13.41 4.259; 13.91 4.259; 14.41 4.259
```

The vacuum level, read 1.5 Å from the cell's edge, is 4.259 eV. It changes by 0.000 eV over the next 0.7 Å inward.

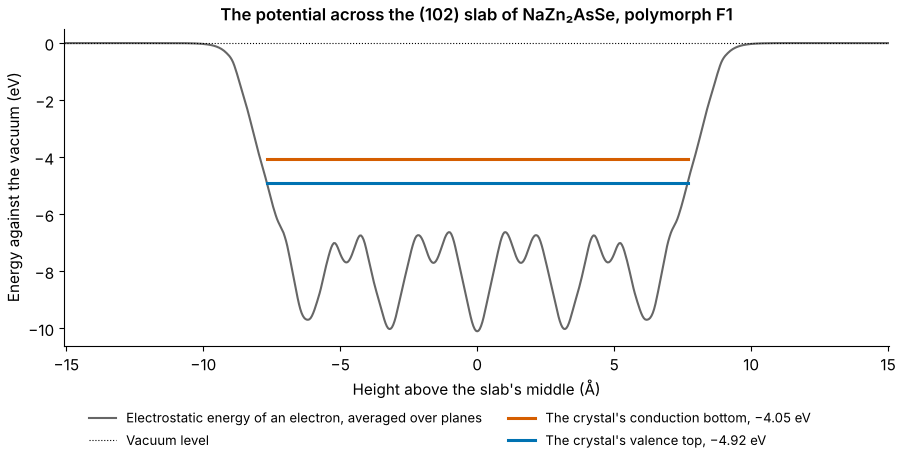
The potential across the (102) slab in r²SCAN+rVV10, with the crystal's band edges placed on it.

VASP printed the potential at each atom's core, and the levels at the k-points of the slab's highest filled one and its lowest empty one:

```
 average (electrostatic) potential at core
       1 -55.3898       2 -55.7158       3 -55.1700       4 -55.1622       5 -55.0934
       6 -55.2606       7 -55.1700       8 -55.1622       9 -55.3898      10 -55.7158
      11 -74.6735      12 -74.0872      13 -75.1067      14 -75.0468      15 -74.8666
      16 -74.6227      17 -74.8716      18 -74.9966      19 -74.9156      20 -74.7899
      21 -74.7899      22 -74.9156      23 -74.9966      24 -74.8716      25 -74.6227
      26 -74.8666      27 -75.0468      28 -75.1067      29 -74.0872      30 -74.6735
      31 -40.6582      32 -41.6992      33 -41.2831      34 -41.5768      35 -41.4570
      36 -41.4570      37 -41.5768      38 -41.2831      39 -41.6992      40 -40.6581
      41 -62.9986      42 -63.1406      43 -63.3121      44 -63.1389      45 -63.2085
      46 -63.2085      47 -63.1389      48 -63.3121      49 -63.1406      50 -62.9986

 k-point     1 :       0.0000    0.0000    0.0000
  band No.  band energies     occupation 
    258      -0.7428      2.00000
    259      -0.4495      2.00000
    260      -0.4361      2.00000
    261       0.4651      0.00000
    262       0.8376      0.00000
    263       1.0811      0.00000
```

The potential at each atom's core, in eV, is compared with that at the same site of the crystal. The atoms marked as inner give the shift between the two zeros, and the others show how far the face's influence reaches.

| Atom | Height (Å) | In the slab | In the crystal | Shift | Inner |
| --- | --- | --- | --- | --- | --- |
| As 31 | −7.94 | −40.658 | −37.778 | −2.881 |  |
| Se 41 | −7.54 | −62.999 | −59.528 | −3.470 |  |
| Zn 12 | −6.79 | −74.087 | −71.058 | −3.029 |  |
| Na 1 | −6.42 | −55.390 | −51.398 | −3.991 |  |
| Zn 13 | −6.16 | −75.107 | −71.058 | −4.048 |  |
| Zn 14 | −6.16 | −75.047 | −71.276 | −3.771 |  |
| Zn 11 | −6.14 | −74.674 | −71.276 | −3.397 |  |
| Na 2 | −6.11 | −55.716 | −51.582 | −4.134 |  |
| As 32 | −5.25 | −41.699 | −37.778 | −3.922 |  |
| Se 42 | −5.00 | −63.141 | −59.528 | −3.612 |  |
| As 33 | −4.53 | −41.283 | −37.778 | −3.505 |  |
| Se 43 | −4.33 | −63.312 | −59.528 | −3.784 |  |
| Zn 15 | −3.35 | −74.867 | −71.276 | −3.590 |  |
| Zn 16 | −3.32 | −74.623 | −71.058 | −3.564 |  |
| Na 3 | −3.25 | −55.170 | −51.398 | −3.772 |  |
| Zn 17 | −3.16 | −74.872 | −71.058 | −3.813 |  |
| Na 4 | −3.10 | −55.162 | −51.582 | −3.580 |  |
| Zn 18 | −2.92 | −74.997 | −71.276 | −3.720 |  |
| As 34 | −1.92 | −41.577 | −37.778 | −3.799 | yes |
| Se 44 | −1.88 | −63.139 | −59.528 | −3.611 | yes |
| Se 45 | −1.30 | −63.209 | −59.528 | −3.680 | yes |
| As 35 | −1.27 | −41.457 | −37.778 | −3.679 | yes |
| Zn 19 | −0.19 | −74.916 | −71.276 | −3.639 | yes |
| Zn 20 | −0.05 | −74.790 | −71.058 | −3.732 | yes |
| Na 5 | 0.00 | −55.093 | −51.398 | −3.695 | yes |
| Na 6 | 0.00 | −55.261 | −51.582 | −3.679 | yes |
| Zn 21 | 0.05 | −74.790 | −71.058 | −3.732 | yes |
| Zn 22 | 0.19 | −74.916 | −71.276 | −3.639 | yes |
| As 36 | 1.27 | −41.457 | −37.778 | −3.679 | yes |
| Se 46 | 1.30 | −63.209 | −59.528 | −3.680 | yes |
| Se 47 | 1.88 | −63.139 | −59.528 | −3.611 | yes |
| As 37 | 1.92 | −41.577 | −37.778 | −3.799 | yes |
| Zn 23 | 2.92 | −74.997 | −71.276 | −3.720 |  |
| Na 8 | 3.10 | −55.162 | −51.582 | −3.580 |  |
| Zn 24 | 3.16 | −74.872 | −71.058 | −3.813 |  |
| Na 7 | 3.25 | −55.170 | −51.398 | −3.772 |  |
| Zn 25 | 3.32 | −74.623 | −71.058 | −3.564 |  |
| Zn 26 | 3.35 | −74.867 | −71.276 | −3.590 |  |
| Se 48 | 4.33 | −63.312 | −59.528 | −3.784 |  |
| As 38 | 4.53 | −41.283 | −37.778 | −3.505 |  |
| Se 49 | 5.00 | −63.141 | −59.528 | −3.612 |  |
| As 39 | 5.25 | −41.699 | −37.778 | −3.922 |  |
| Na 10 | 6.11 | −55.716 | −51.582 | −4.134 |  |
| Zn 30 | 6.14 | −74.674 | −71.276 | −3.397 |  |
| Zn 27 | 6.16 | −75.047 | −71.276 | −3.771 |  |
| Zn 28 | 6.16 | −75.107 | −71.058 | −4.048 |  |
| Na 9 | 6.42 | −55.390 | −51.398 | −3.991 |  |
| Zn 29 | 6.79 | −74.087 | −71.058 | −3.029 |  |
| Se 50 | 7.54 | −62.999 | −59.528 | −3.470 |  |
| As 40 | 7.94 | −40.658 | −37.778 | −2.880 |  |

The 14 inner atoms' mean shift is −3.690 eV, with a scatter of 0.057.

So the crystal's valence top lies at 3.032 + (−3.690) = −0.658 eV on the slab's zero. The ionisation energy is 4.259 − (−0.658) = 4.917 eV. The electron affinity is that less the gap, 4.917 − 0.866 = 4.051 eV.

At each point of the relaxation the driver returned the mean vacuum level and the held cores' mean potential, in eV.

| Point | Vacuum | Cores | Difference |
| --- | --- | --- | --- |
| 1 | 4.273 | −59.203 | 63.476 |
| 2 | 4.259 | −59.181 | 63.440 |

For both energies the error in eV is 0.057 for the inner cores' scatter, 0.036 for the last step of the relaxation and 0.010 for the mesh, which combine as √(0.057² + 0.036² + 0.010²) = 0.068, with the mesh's taken from (001). The slab's highest filled level lies 0.22 eV above the crystal's valence top. Within the atoms' spheres it is 64% As p, 20% Zn p and 11% Zn d, with 74% on the 32% of the atoms that lie within 2.5 Å of the outermost. The slab's lowest empty level lies 0.26 eV above the crystal's conduction bottom. Within the atoms' spheres it is 35% Zn s, 27% Se s and 9% As s, with 25% on the 32% of the atoms that lie within 2.5 Å of the outermost.

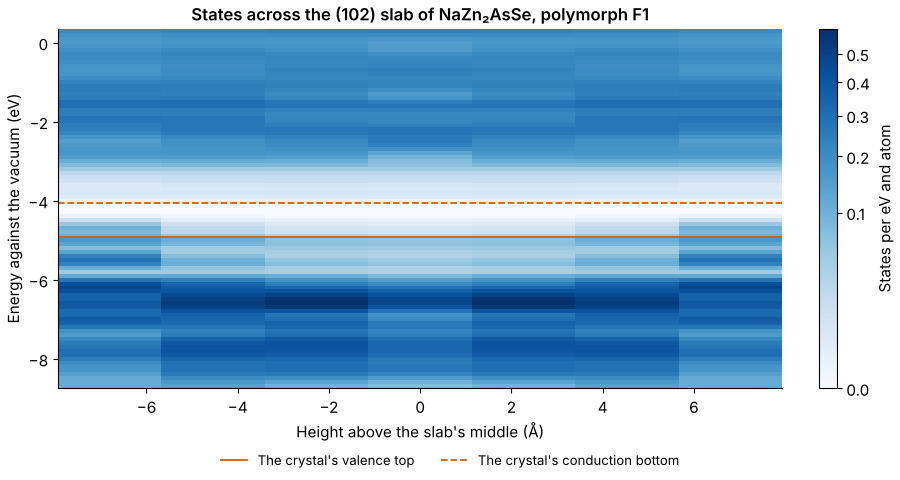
The density of states in slices across the (102) slab in r²SCAN+rVV10, counting only what lies within the atoms' spheres, with each atom shared between its two nearest slices. It comes from a 6×2×1 mesh with each level broadened by a Gaussian of 0.1 eV, so edges are blurred and a wide band can show false dips. The colour scale is stretched at its low end, so that faint states show.

These are the states per eV and atom near the edges, by slices of height in Å, for the upper half of the slab. Energies are in eV from the crystal's valence top.

| Energy | −1.1 to 1.1 | 1.1 to 3.4 | 3.4 to 5.7 | 5.7 to 7.9 |
| --- | --- | --- | --- | --- |
| −2.38 | 0.229 | 0.282 | 0.232 | 0.182 |
| −2.18 | 0.260 | 0.347 | 0.319 | 0.352 |
| −1.98 | 0.184 | 0.276 | 0.346 | 0.327 |
| −1.78 | 0.419 | 0.557 | 0.504 | 0.379 |
| −1.58 | 0.486 | 0.574 | 0.506 | 0.349 |
| −1.38 | 0.357 | 0.421 | 0.410 | 0.430 |
| −1.18 | 0.203 | 0.246 | 0.337 | 0.433 |
| −0.98 | 0.085 | 0.106 | 0.121 | 0.117 |
| −0.78 | 0.036 | 0.043 | 0.062 | 0.106 |
| −0.58 | 0.052 | 0.063 | 0.101 | 0.286 |
| −0.38 | 0.037 | 0.045 | 0.050 | 0.131 |
| −0.18 | 0.063 | 0.068 | 0.088 | 0.131 |
| 0.02 | 0.030 | 0.031 | 0.058 | 0.101 |
| 0.22 | 0.006 | 0.008 | 0.022 | 0.101 |
| 0.42 | 0.001 | 0.001 | 0.002 | 0.012 |
| 0.62 | 0.000 | 0.000 | 0.000 | 0.000 |
| 0.82 | 0.000 | 0.000 | 0.000 | 0.000 |
| 1.02 | 0.004 | 0.004 | 0.004 | 0.003 |
| 1.22 | 0.005 | 0.006 | 0.005 | 0.004 |
| 1.42 | 0.013 | 0.014 | 0.013 | 0.010 |
| 1.62 | 0.028 | 0.026 | 0.026 | 0.025 |
| 1.82 | 0.065 | 0.083 | 0.083 | 0.079 |
| 2.02 | 0.095 | 0.149 | 0.156 | 0.154 |
| 2.22 | 0.187 | 0.185 | 0.175 | 0.170 |
| 2.42 | 0.259 | 0.213 | 0.185 | 0.152 |
| 2.62 | 0.280 | 0.265 | 0.256 | 0.219 |
| 2.82 | 0.235 | 0.248 | 0.267 | 0.254 |
| 3.02 | 0.223 | 0.224 | 0.272 | 0.281 |
| 3.22 | 0.239 | 0.237 | 0.253 | 0.251 |

### The hybrid's correction

A semilocal functional usually puts a crystal's filled levels too high and its gap too narrow. The effect of the hybrid HSE06 is found on a thin slab of 20 atoms cut on (012) and relaxed in PET-MAD, and on the crystal. Each is run in both functionals at one geometry, cutoff (500 eV) and mesh, so that those errors cancel. The slab gives the move of the valence top against the vacuum, and the crystal the change of the gap.

The thin slab in r²SCAN+rVV10, with its cycles, its levels at the two edges and its planar average:

```
       N       E                     dE             d eps       ncg     rms          rms(c)
DAV:   1    -0.204735727621E+03   -0.20474E+03   -0.47210E+00  1155   0.166E+01    0.223E+00
DAV:   2    -0.204630210504E+03    0.10552E+00   -0.35604E-01  1230   0.753E+00    0.138E+00
DAV:   3    -0.204600831885E+03    0.29379E-01   -0.28167E-01  1065   0.653E+00    0.457E-01
DAV:   4    -0.204600378517E+03    0.45337E-03   -0.24805E-02  1245   0.199E+00    0.302E-01
DAV:   5    -0.204597561215E+03    0.28173E-02   -0.12703E-02  1290   0.119E+00    0.132E-01
DAV:   6    -0.204597508819E+03    0.52396E-04   -0.30997E-03  1215   0.562E-01    0.100E-01
DAV:   7    -0.204596993095E+03    0.51572E-03   -0.10064E-03  1080   0.394E-01    0.493E-02
DAV:   8    -0.204596884161E+03    0.10893E-03   -0.82842E-04  1170   0.453E-01    0.232E-02
DAV:   9    -0.204597077394E+03   -0.19323E-03   -0.17626E-04  1035   0.118E-01    0.239E-02
DAV:  10    -0.204597606187E+03   -0.52879E-03   -0.51016E-04   900   0.238E-01    0.191E-02
DAV:  11    -0.204597901373E+03   -0.29519E-03   -0.13213E-04  1020   0.117E-01    0.136E-02
DAV:  12    -0.204598384756E+03   -0.48338E-03   -0.17781E-04   930   0.795E-02    0.763E-03
DAV:  13    -0.204598603985E+03   -0.21923E-03   -0.99601E-05   855   0.414E-02    0.745E-03
DAV:  14    -0.204598701552E+03   -0.97567E-04   -0.51551E-05   750   0.575E-02    0.618E-03
DAV:  15    -0.204598719260E+03   -0.17708E-04   -0.20752E-05   750   0.267E-02    0.516E-03
DAV:  16    -0.204598759659E+03   -0.40400E-04   -0.25529E-05   780   0.803E-02    0.411E-03
DAV:  17    -0.204598734490E+03    0.25169E-04   -0.18923E-05   750   0.177E-02    0.509E-03
DAV:  18    -0.204598765447E+03   -0.30957E-04   -0.72357E-06   735   0.513E-02    0.208E-03
DAV:  19    -0.204598799193E+03   -0.33747E-04   -0.40617E-06   630   0.135E-02    0.143E-03
DAV:  20    -0.204598831509E+03   -0.32315E-04   -0.25638E-06   675   0.192E-02    0.148E-03
DAV:  21    -0.204598873624E+03   -0.42116E-04   -0.33658E-06   600   0.158E-02    0.632E-04
DAV:  22    -0.204598890821E+03   -0.17196E-04   -0.21776E-06   705   0.848E-03    0.600E-04
DAV:  23    -0.204598891191E+03   -0.37003E-06   -0.49606E-07   675   0.622E-03 
   1 F= -.20459889E+03 E0= -.20459889E+03  d E =-.187928E-31

 k-point     1 :       0.0000    0.0000    0.0000
  band No.  band energies     occupation 
    102      -2.4661      2.00000
    103      -2.0881      2.00000
    104      -1.9035      2.00000
    105      -0.5844      0.00000
    106      -0.0353      0.00000
    107       0.2056      0.00000

−9.62 2.225; −9.12 2.225; −8.62 2.225; −8.12 2.225; −7.62 2.225; −7.12 2.225; −6.62 2.225; −6.12 2.225; −5.62 2.223; −5.12 2.219; −4.62 2.202; −4.12 2.137; −3.62 1.888; −3.12 0.956; −2.62 −2.825; −2.12 −7.115; −1.62 −8.671; −1.12 −5.303; −0.62 −3.981; −0.12 −3.668; 0.38 −3.521; 0.88 −4.634; 1.38 −7.205; 1.88 −8.483; 2.38 −5.105; 2.88 −0.241; 3.38 1.594; 3.88 2.061; 4.38 2.182; 4.88 2.214; 5.38 2.222; 5.88 2.224; 6.38 2.225; 6.88 2.225; 7.38 2.225; 7.88 2.225; 8.38 2.225; 8.88 2.225; 9.38 2.225
```

The crystal in r²SCAN+rVV10:

```
       N       E                     dE             d eps       ncg     rms          rms(c)
DAV:   1    -0.104343981291E+03   -0.10434E+03   -0.23161E+00  2910   0.160E+01    0.168E+00
DAV:   2    -0.104279836264E+03    0.64145E-01   -0.46175E-01  3135   0.130E+01    0.470E-01
DAV:   3    -0.104280608357E+03   -0.77209E-03   -0.22860E-02  3390   0.274E+00    0.259E-01
DAV:   4    -0.104279854284E+03    0.75407E-03   -0.54451E-03  3345   0.705E-01    0.770E-02
DAV:   5    -0.104279719778E+03    0.13451E-03   -0.64321E-04  3240   0.380E-01    0.402E-02
DAV:   6    -0.104279449331E+03    0.27045E-03   -0.11051E-04  3390   0.169E-01    0.662E-03
DAV:   7    -0.104279434765E+03    0.14565E-04   -0.99013E-06  2550   0.457E-02    0.331E-03
DAV:   8    -0.104279418551E+03    0.16215E-04   -0.25766E-06  1710   0.259E-02    0.151E-03
DAV:   9    -0.104279410732E+03    0.78189E-05   -0.16126E-06  1635   0.261E-02    0.772E-04
DAV:  10    -0.104279411426E+03   -0.69413E-06   -0.10111E-06  1545   0.175E-02 
   1 F= -.10427941E+03 E0= -.10427941E+03  d E =-.136881E-25

 k-point     1 :       0.0000    0.0000    0.0000
  band No.  band energies     occupation 
     50       2.8716      2.00000
     51       3.0338      2.00000
     52       3.0339      2.00000
     53       3.8984      0.00000
     54       4.2433      0.00000
     55       4.7948      0.00000
```

The thin slab in HSE06, with its cycles, its levels at the two edges and its planar average:

```
       N       E                     dE             d eps       ncg     rms          rms(c)
DAV:   1    -0.669242125596E+02   -0.66924E+02   -0.77927E+00  1440   0.414E+01    0.371E+00
DAV:   2    -0.668648645888E+02    0.59348E-01   -0.14045E+00  1320   0.991E+00    0.291E+00
DAV:   3    -0.668137706929E+02    0.51094E-01   -0.13600E+00  1180   0.158E+01    0.125E+00
DAV:   4    -0.668143909936E+02   -0.62030E-03   -0.76947E-01  1160   0.134E+01    0.153E+00
DAV:   5    -0.667871609674E+02    0.27230E-01   -0.48776E-02  1180   0.301E+00    0.498E-01
DAV:   6    -0.667790146439E+02    0.81463E-02   -0.76960E-02  1220   0.390E+00    0.175E-01
DAV:   7    -0.667805789540E+02   -0.15643E-02   -0.97701E-03  1320   0.742E-01    0.163E-01
DAV:   8    -0.667797026016E+02    0.87635E-03   -0.33688E-03  1220   0.813E-01    0.416E-02
DAV:   9    -0.667797514650E+02   -0.48863E-04   -0.55132E-04  1300   0.234E-01    0.174E-02
DAV:  10    -0.667798234381E+02   -0.71973E-04   -0.17874E-04  1080   0.163E-01    0.257E-02
DAV:  11    -0.667798224379E+02    0.10001E-05   -0.27068E-05  1140   0.647E-02    0.168E-02
DAV:  12    -0.667798332936E+02   -0.10856E-04   -0.58680E-05   940   0.108E-01    0.387E-03
DAV:  13    -0.667798870778E+02   -0.53784E-04   -0.40730E-05  1080   0.748E-02    0.110E-02
DAV:  14    -0.667798983859E+02   -0.11308E-04   -0.47293E-06   860   0.343E-02    0.807E-03
DAV:  15    -0.667799229077E+02   -0.24522E-04   -0.13923E-05   900   0.420E-02    0.456E-03
DAV:  16    -0.667799312304E+02   -0.83227E-05   -0.36257E-06   780   0.210E-02    0.241E-03
DAV:  17    -0.667799426724E+02   -0.11442E-04   -0.18912E-06   660   0.149E-02    0.100E-03
DAV:  18    -0.667799517083E+02   -0.90359E-05   -0.25442E-06   740   0.146E-02    0.197E-03
DAV:  19    -0.667799561183E+02   -0.44101E-05   -0.48240E-07   680   0.592E-03    0.182E-03
DAV:  20    -0.667799595474E+02   -0.34291E-05   -0.69018E-07   700   0.126E-02    0.732E-04
DAV:  21    -0.667799640029E+02   -0.44555E-05   -0.35774E-07   660   0.588E-03    0.517E-04
DAV:  22    -0.667799662278E+02   -0.22249E-05   -0.17058E-07   740   0.514E-03    0.283E-04
DAV:  23    -0.667799692191E+02   -0.29913E-05   -0.15380E-07   660   0.414E-03    0.571E-04
DAV:  24    -0.667799699236E+02   -0.70451E-06   -0.77084E-08   740   0.301E-03 
   1 F= -.66779970E+02 E0= -.66779970E+02  d E =-.446552E-27

 k-point     1 :       0.0000    0.0000    0.0000
  band No.  band energies     occupation 
    102      -2.6584      2.00000
    103      -2.3151      2.00000
    104      -2.1078      2.00000
    105      -0.4519      0.00000
    106       0.1748      0.00000
    107       0.4602      0.00000

−9.62 2.212; −9.12 2.212; −8.62 2.212; −8.12 2.212; −7.62 2.212; −7.12 2.212; −6.62 2.212; −6.12 2.212; −5.62 2.211; −5.12 2.206; −4.62 2.189; −4.12 2.124; −3.62 1.876; −3.12 0.951; −2.62 −2.801; −2.12 −7.078; −1.62 −8.644; −1.12 −5.292; −0.62 −3.946; −0.12 −3.621; 0.38 −3.485; 0.88 −4.608; 1.38 −7.181; 1.88 −8.449; 2.38 −5.069; 2.88 −0.241; 3.38 1.586; 3.88 2.048; 4.38 2.169; 4.88 2.201; 5.38 2.209; 5.88 2.211; 6.38 2.212; 6.88 2.212; 7.38 2.212; 7.88 2.212; 8.38 2.212; 8.88 2.212; 9.38 2.212
```

The crystal in HSE06:

```
       N       E                     dE             d eps       ncg     rms          rms(c)
DAV:   1    -0.347489408970E+02   -0.34749E+02   -0.38652E+00  2856   0.466E+01    0.268E+00
DAV:   2    -0.347123882304E+02    0.36553E-01   -0.73824E-01  2934   0.114E+01    0.208E+00
DAV:   3    -0.346877092279E+02    0.24679E-01   -0.63716E-01  2352   0.169E+01    0.880E-01
DAV:   4    -0.346871911775E+02    0.51805E-03   -0.31677E-01  2268   0.132E+01    0.104E+00
DAV:   5    -0.346764193576E+02    0.10772E-01   -0.18567E-02  2664   0.298E+00    0.317E-01
DAV:   6    -0.346728750077E+02    0.35443E-02   -0.27351E-02  2430   0.352E+00    0.103E-01
DAV:   7    -0.346733528047E+02   -0.47780E-03   -0.31722E-03  2856   0.472E-01    0.508E-02
DAV:   8    -0.346732899040E+02    0.62901E-04   -0.19464E-04  2832   0.260E-01    0.287E-02
DAV:   9    -0.346732802859E+02    0.96181E-05   -0.28205E-05  2868   0.705E-02    0.228E-02
DAV:  10    -0.346732585413E+02    0.21745E-04   -0.13070E-04  2328   0.246E-01    0.526E-03
DAV:  11    -0.346732619369E+02   -0.33956E-05   -0.29108E-05  3012   0.547E-02    0.465E-03
DAV:  12    -0.346732627587E+02   -0.82184E-06   -0.12766E-06  1434   0.126E-02 
   1 F= -.34673263E+02 E0= -.34673263E+02  d E =-.206652E-39

 k-point     1 :       0.0000    0.0000    0.0000
  band No.  band energies     occupation 
     50       2.6411      2.00000
     51       2.8134      2.00000
     52       2.8135      2.00000
     53       4.0614      0.00000
     54       4.5141      0.00000
     55       5.0769      0.00000
```

| eV | r²SCAN+rVV10 | HSE06 |
| --- | --- | --- |
| Slab (4×1×1): vacuum level | 2.225 | 2.212 |
| Slab: highest filled level | −1.903 | −2.108 |
| Slab: their difference | 4.128 | 4.320 |
| Crystal (6×6×2): highest filled level | 3.034 | 2.813 |
| Crystal: lowest empty level | 3.898 | 4.061 |
| Crystal: gap on that mesh | 0.864 | 1.248 |

HSE06 changes the ionisation energy by 4.320 − 4.128 = +0.192 eV, and the gap by +0.384 eV, to 1.25. The electron affinity therefore changes by −0.192 eV. These changes are applied to every face, which assumes that the thin slab's levels respond as the crystal's do. As a test, the thin slab's own gap goes from 1.319 to 1.656 eV, a change that differs from the crystal's by 0.047 eV. That is taken as the error of the shift, though it tests the gap and not the valence top alone.

### The alignment

| Face | Ionisation energy, r²SCAN+rVV10 (eV) | Electron affinity (eV) | Ionisation energy, shifted by HSE06 (eV) | Electron affinity (eV) |
| --- | --- | --- | --- | --- |
| (012) | 3.98 | 3.11 | 4.17 | 2.92 |
| (001) | 2.17 | 1.30 | 2.36 | 1.11 |
| (102) | 4.92 | 4.05 | 5.11 | 3.86 |

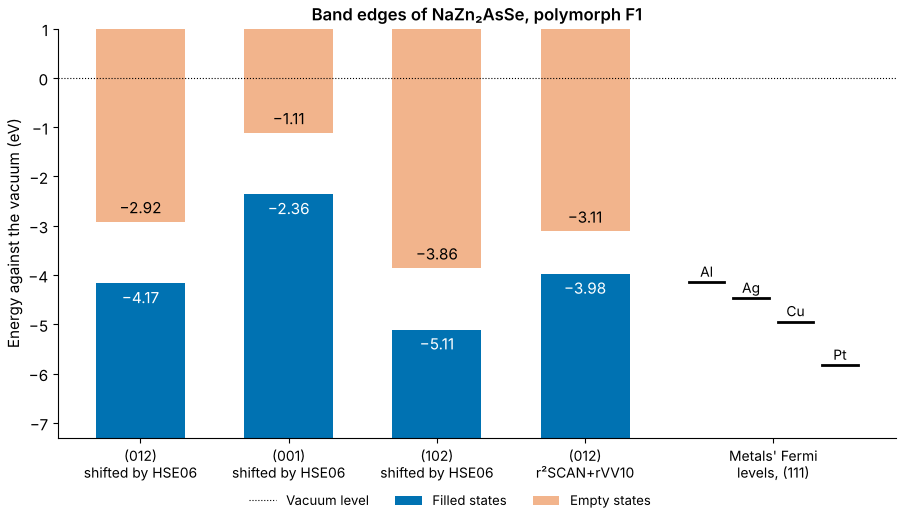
The band edges against the vacuum, face by face, beside the Fermi levels of metals as calculated in r²SCAN+rVV10.

In r²SCAN+rVV10 the (012) slab has no state as much as 0.15 eV inside the crystal's gap, on its k-mesh.

By the Schottky–Mott rule a metal of work function Φ has a barrier of Φ less the affinity for electrons, and of the ionisation energy less Φ for holes. A negative barrier means that carriers spill in. Real interfaces have states of their own, which draw the barriers toward a common value. The metals' work functions come from (111) slabs, calculated in r²SCAN+rVV10 by the same method. For each, the Fermi level and the planar average were:

```
Al, 9 layers, 20×20×1 mesh

 E-fermi :   4.0038     XC(G=0):  -7.6679     alpha+bet : -9.9940

−14.64 8.146; −13.14 8.146; −11.64 8.032; −10.14 3.371; −8.64 −3.695; −7.14 −11.490; −5.64 3.044; −4.14 −6.661; −2.64 −9.401; −1.14 3.188; 0.36 −9.142; 1.86 −6.858; 3.36 3.047; 4.86 −11.383; 6.36 −4.547; 7.86 2.814; 9.36 −13.411; 10.86 7.278; 12.36 8.130; 13.86 8.147; 15.36 8.145
```

So Al has 8.146 − (4.004) = 4.14 eV.

```
Ag, 9 layers, 20×20×1 mesh

 E-fermi :   3.0705     XC(G=0):  -8.9833     alpha+bet : -6.3007

−15.12 7.538; −13.62 7.537; −12.12 7.489; −10.62 5.384; −9.12 −10.134; −7.62 −4.396; −6.12 2.654; −4.62 −13.264; −3.12 0.235; −1.62 −0.237; −0.12 −13.071; 1.38 2.918; 2.88 −5.026; 4.38 −9.917; 5.88 3.656; 7.38 −9.875; 8.88 −4.741; 10.38 3.585; 11.88 7.450; 13.38 7.536; 14.88 7.538
```

So Ag has 7.538 − (3.070) = 4.47 eV.

```
Cu, 10 layers, 22×22×1 mesh

 E-fermi :   1.7365     XC(G=0):  -9.4817     alpha+bet : -7.3724

−14.81 6.679; −13.31 6.674; −11.81 6.627; −10.31 4.255; −8.81 −5.879; −7.31 −8.695; −5.81 −1.137; −4.31 0.255; −2.81 −7.567; −1.31 −7.301; 0.19 0.661; 1.69 −1.623; 3.19 −9.003; 4.69 −5.147; 6.19 1.355; 7.69 −3.765; 9.19 −9.046; 10.69 5.743; 12.19 6.656; 13.69 6.675; 15.19 6.680
```

So Cu has 6.679 − (1.736) = 4.94 eV.

```
Pt, 9 layers, 20×20×1 mesh

 E-fermi :   4.3449     XC(G=0): -10.1580     alpha+bet : -9.2344

−14.69 10.172; −13.19 10.170; −11.69 10.127; −10.19 6.765; −8.69 −10.223; −7.19 −10.721; −5.69 3.965; −4.19 −12.144; −2.69 −10.215; −1.19 3.995; 0.31 −12.902; 1.81 −9.117; 3.31 3.831; 4.81 −13.684; 6.31 −8.427; 7.81 4.113; 9.31 −14.334; 10.81 9.616; 12.31 10.164; 13.81 10.171; 15.31 10.172
```

So Pt has 10.172 − (4.345) = 5.83 eV.

The barriers are those on (012) in the HSE06-shifted levels, whose ionisation energy is 4.17 eV and affinity 2.92 eV. Another face's differ as its edges do.

| Metal | Φ on (111) (eV) | Barrier for electrons (eV) | Barrier for holes (eV) |
| --- | --- | --- | --- |
| Al | 4.14 | 1.22 | 0.03 |
| Ag | 4.47 | 1.55 | −0.30 |
| Cu | 4.94 | 2.02 | −0.77 |
| Pt | 5.83 | 2.91 | −1.66 |

### Other orderings of this polymorph

#### S2

It stands for 13% of the weight at 300 K. For its crystal VASP printed:

```
 average (electrostatic) potential at core
       1 -51.4966       2 -71.2780       3 -71.0540       4 -37.7718       5 -59.5330

 k-point     1 :       0.0000    0.0000    0.0000
  band No.  band energies     occupation 
     24       2.0726      2.00000
     25       2.9910      2.00000
     26       2.9910      2.00000
     27       3.8302      0.00000
     28       4.6485      0.00000
     29       7.9131      0.00000
```

With the k-points of its band structure as well, its valence top is 2.991 eV, and its gap is 0.839 eV.

##### The (101) face of S2

The slab has 35 atoms in 7 repeats of the crystal, and as cut is 21.1 Å thick. No thicker one was run in DFT.

This is VASP's electrostatic energy of an electron, averaged over planes, on the slab's own zero. Each pair is a height above the slab's middle in Å and the energy in eV.

```
−17.47 3.595; −16.97 3.596; −16.47 3.597; −15.97 3.598; −15.47 3.599; −14.97 3.600; −14.47 3.602; −13.97 3.602; −13.47 3.602; −12.97 3.599; −12.47 3.582; −11.97 3.516; −11.47 3.259; −10.97 2.317; −10.47 −1.445; −9.97 −4.840; −9.47 −7.526; −8.97 −5.551; −8.47 −3.043; −7.97 −1.998; −7.47 −1.649; −6.97 −2.594; −6.47 −4.227; −5.97 −6.243; −5.47 −4.213; −4.97 −1.231; −4.47 −0.778; −3.97 −2.193; −3.47 −4.008; −2.97 −6.038; −2.47 −5.184; −1.97 −1.210; −1.47 −0.215; −0.97 −0.996; −0.47 −2.900; 0.03 −4.917; 0.53 −5.763; 1.03 −2.154; 1.53 0.009; 2.03 −0.020; 2.53 −1.886; 3.03 −3.760; 3.53 −5.543; 4.03 −3.403; 4.53 0.040; 5.03 0.565; 5.53 −0.750; 6.03 −2.924; 6.53 −5.027; 7.03 −4.910; 7.53 −0.453; 8.03 0.849; 8.53 0.509; 9.03 −1.784; 9.53 −5.837; 10.03 −6.702; 10.53 −1.108; 11.03 3.700; 11.53 4.794; 12.03 5.089; 12.53 5.167; 13.03 5.187; 13.53 5.192; 14.03 5.192; 14.53 5.190; 15.03 5.188; 15.53 5.186; 16.03 5.185; 16.53 5.183; 17.03 5.182; 17.53 5.181
```

The vacuum level, read 1.5 Å from the cell's edge, is 3.597 eV below the slab and 5.183 above it. It changes by 0.003 eV over the next 0.7 Å inward.

VASP printed the potential at each atom's core, and the levels at the k-points of the slab's highest filled one and its lowest empty one:

```
 average (electrostatic) potential at core
       1 -55.3429       2 -54.6803       3 -54.4820       4 -54.1362       5 -53.7611
       6 -53.4805       7 -53.7298       8 -74.7615       9 -74.8068      10 -74.3677
      11 -74.4583      12 -74.1600      13 -74.2059      14 -73.8113      15 -73.8234
      16 -73.4416      17 -73.4383      18 -73.1672      19 -73.2373      20 -72.8767
      21 -73.3073      22 -41.3310      23 -41.0321      24 -40.7902      25 -40.4176
      26 -40.0467      27 -39.8087      28 -39.4225      29 -62.8692      30 -62.8218
      31 -62.5817      32 -62.1806      33 -61.7880      34 -61.5492      35 -61.5822

 k-point     1 :       0.0000    0.0000    0.0000
  band No.  band energies     occupation 
    180       0.2777      2.00000
    181       0.4835      2.00000
    182       0.7894      2.00000
    183       1.0266      0.00000
    184       1.4594      0.00000
    185       1.7034      0.00000
```

The potential at each atom's core, in eV, is compared with that at the same site of the crystal. The atoms marked as inner give the shift between the two zeros, and the others show how far the face's influence reaches.

| Atom | Height (Å) | In the slab | In the crystal | Shift | Inner |
| --- | --- | --- | --- | --- | --- |
| Zn 8 | −9.96 | −74.761 | −71.054 | −3.707 |  |
| As 22 | −9.82 | −41.331 | −37.772 | −3.559 |  |
| Na 1 | −9.47 | −55.343 | −51.497 | −3.846 |  |
| Se 29 | −9.14 | −62.869 | −59.533 | −3.336 |  |
| Zn 9 | −8.36 | −74.807 | −71.278 | −3.529 |  |
| Zn 10 | −7.46 | −74.368 | −71.054 | −3.314 |  |
| As 23 | −6.53 | −41.032 | −37.772 | −3.260 |  |
| Na 2 | −6.20 | −54.680 | −51.497 | −3.184 |  |
| Se 30 | −5.92 | −62.822 | −59.533 | −3.289 |  |
| Zn 11 | −5.32 | −74.458 | −71.278 | −3.180 |  |
| Zn 12 | −4.18 | −74.160 | −71.054 | −3.106 | yes |
| As 24 | −3.27 | −40.790 | −37.772 | −3.018 | yes |
| Na 3 | −3.07 | −54.482 | −51.497 | −2.985 | yes |
| Se 31 | −2.83 | −62.582 | −59.533 | −3.049 | yes |
| Zn 13 | −2.19 | −74.206 | −71.278 | −2.928 | yes |
| Zn 14 | −1.00 | −73.811 | −71.054 | −2.757 | yes |
| As 25 | −0.09 | −40.418 | −37.772 | −2.646 | yes |
| Na 4 | 0.12 | −54.136 | −51.497 | −2.640 | yes |
| Se 32 | 0.36 | −62.181 | −59.533 | −2.648 | yes |
| Zn 15 | 1.00 | −73.823 | −71.278 | −2.545 | yes |
| Zn 16 | 2.19 | −73.442 | −71.054 | −2.388 | yes |
| As 26 | 3.10 | −40.047 | −37.772 | −2.275 | yes |
| Na 5 | 3.30 | −53.761 | −51.497 | −2.264 | yes |
| Se 33 | 3.55 | −61.788 | −59.533 | −2.255 | yes |
| Zn 17 | 4.18 | −73.438 | −71.278 | −2.160 | yes |
| Zn 18 | 5.38 | −73.167 | −71.054 | −2.113 |  |
| As 27 | 6.31 | −39.809 | −37.772 | −2.037 |  |
| Na 6 | 6.58 | −53.480 | −51.497 | −1.984 |  |
| Se 34 | 6.68 | −61.549 | −59.533 | −2.016 |  |
| Zn 19 | 7.32 | −73.237 | −71.278 | −1.959 |  |
| Zn 20 | 8.54 | −72.877 | −71.054 | −1.823 |  |
| As 28 | 9.70 | −39.422 | −37.772 | −1.651 |  |
| Se 35 | 9.83 | −61.582 | −59.533 | −2.049 |  |
| Zn 21 | 9.91 | −73.307 | −71.278 | −2.029 |  |
| Na 7 | 9.99 | −53.730 | −51.497 | −2.233 |  |

The 15 inner atoms' mean shift is −2.644 eV, with a scatter of 0.025 about a slope that, if it went on, would drop 1.23 eV from the middle to a side.

No band edges are taken from this face, since its two sides differ, and its middle holds a field of about 0.1 V/Å, in a slab 21 Å thick. Its own highest filled level lies 2.81 and 4.39 eV under the vacuum below and above.

#### F1-1

It stands for 12% of the weight at 300 K. For its crystal VASP printed:

```
 average (electrostatic) potential at core
       1 -51.4702       2 -51.4702       3 -51.4103       4 -51.4103       5 -71.2062
       6 -71.2062       7 -70.9868       8 -70.9868       9 -71.0248      10 -71.0248
      11 -71.2912      12 -71.2912      13 -37.6055      14 -37.6055      15 -37.8106
      16 -37.8106      17 -59.6498      18 -59.6498      19 -59.4295      20 -59.4295

 k-point    11 :       0.0000   -0.0000    0.5000
  band No.  band energies     occupation 
    102       2.2531      2.00000
    103       2.4960      2.00000
    104       2.8178      2.00000
    105       4.9407      0.00000
    106       4.9652      0.00000
    107       5.1670      0.00000

 k-point     1 :       0.0000    0.0000    0.0000
  band No.  band energies     occupation 
    102       2.5566      2.00000
    103       2.6871      2.00000
    104       2.8043      2.00000
    105       4.2687      0.00000
    106       4.2722      0.00000
    107       4.9991      0.00000
```

With the k-points of its band structure as well, its valence top is 2.818 eV, and its gap is 1.451 eV.

##### The (001) face of F1-1

The slab has 40 atoms in 2 repeats of the crystal, and as cut is 24.1 Å thick. No thicker one was run in DFT.

This is VASP's electrostatic energy of an electron, averaged over planes, on the slab's own zero. Each pair is a height above the slab's middle in Å and the energy in eV.

```
−18.98 4.604; −18.48 4.606; −17.98 4.608; −17.48 4.611; −16.98 4.614; −16.48 4.617; −15.98 4.621; −15.48 4.624; −14.98 4.626; −14.48 4.623; −13.98 4.603; −13.48 4.520; −12.98 4.195; −12.48 2.988; −11.98 −1.337; −11.48 −5.418; −10.98 −6.839; −10.48 −4.280; −9.98 −0.852; −9.48 −0.281; −8.98 −0.730; −8.48 −2.563; −7.98 −4.638; −7.48 −5.520; −6.98 −1.712; −6.48 0.958; −5.98 0.394; −5.48 −3.354; −4.98 −5.768; −4.48 −4.157; −3.98 −1.960; −3.48 0.028; −2.98 0.008; −2.48 −2.253; −1.98 −5.582; −1.48 −4.915; −0.98 −2.926; −0.48 −0.960; 0.02 −0.010; 0.52 −1.142; 1.02 −3.042; 1.52 −5.040; 2.02 −5.463; 2.52 −1.980; 3.02 0.054; 3.52 −0.046; 4.02 −2.116; 4.52 −4.266; 5.02 −5.809; 5.52 −2.989; 6.02 0.532; 6.52 0.881; 7.02 −2.011; 7.52 −5.612; 8.02 −4.480; 8.52 −2.439; 9.02 −0.598; 9.52 −0.297; 10.02 −0.999; 10.52 −4.538; 11.02 −6.897; 11.52 −5.156; 12.02 −1.009; 12.52 3.150; 13.02 4.234; 13.52 4.530; 14.02 4.605; 14.52 4.623; 15.02 4.626; 15.52 4.624; 16.02 4.621; 16.52 4.617; 17.02 4.614; 17.52 4.610; 18.02 4.607; 18.52 4.605; 19.02 4.604
```

The vacuum level, read 1.5 Å from the cell's edge, is 4.608 eV. It changes by 0.004 eV over the next 0.7 Å inward.

VASP printed the potential at each atom's core, and the levels at the k-points of the slab's highest filled one and its lowest empty one:

```
 average (electrostatic) potential at core
       1 -54.3289       2 -53.8400       3 -53.8537       4 -53.9334       5 -53.9334
       6 -53.8536       7 -53.8400       8 -54.3288       9 -73.8556      10 -73.8536
      11 -73.4365      12 -73.4859      13 -73.4960      14 -73.4445      15 -73.7560
      16 -73.6682      17 -73.6682      18 -73.7561      19 -73.4444      20 -73.4960
      21 -73.4859      22 -73.4364      23 -73.8535      24 -73.8556      25 -40.3817
      26 -40.0776      27 -40.0635      28 -40.2712      29 -40.2712      30 -40.0635
      31 -40.0776      32 -40.3817      33 -61.9223      34 -61.9161      35 -61.8972
      36 -62.1157      37 -62.1157      38 -61.8972      39 -61.9161      40 -61.9223

 k-point     1 :       0.0000    0.0000    0.0000
  band No.  band energies     occupation 
    206       0.1826      2.00000
    207       0.1889      2.00000
    208       0.3522      2.00000
    209       1.8428      0.00000
    210       1.9143      0.00000
    211       2.1372      0.00000
```

The potential at each atom's core, in eV, is compared with that at the same site of the crystal. The atoms marked as inner give the shift between the two zeros, and the others show how far the face's influence reaches.

| Atom | Height (Å) | In the slab | In the crystal | Shift | Inner |
| --- | --- | --- | --- | --- | --- |
| Zn 9 | −11.57 | −73.856 | −71.206 | −2.649 |  |
| As 25 | −11.40 | −40.382 | −37.811 | −2.571 |  |
| Na 1 | −11.08 | −54.329 | −51.470 | −2.859 |  |
| Se 33 | −10.89 | −61.922 | −59.650 | −2.273 |  |
| Zn 10 | −10.08 | −73.854 | −71.291 | −2.562 |  |
| Zn 11 | −9.02 | −73.436 | −70.987 | −2.450 |  |
| As 26 | −8.10 | −40.078 | −37.605 | −2.472 |  |
| Na 2 | −7.88 | −53.840 | −51.410 | −2.430 |  |
| Se 34 | −7.66 | −61.916 | −59.429 | −2.487 |  |
| Zn 12 | −7.04 | −73.486 | −71.025 | −2.461 |  |
| Zn 13 | −5.62 | −73.496 | −71.025 | −2.471 | yes |
| Se 35 | −4.94 | −61.897 | −59.429 | −2.468 | yes |
| Na 3 | −4.80 | −53.854 | −51.410 | −2.443 | yes |
| As 27 | −4.57 | −40.063 | −37.605 | −2.458 | yes |
| Zn 14 | −3.68 | −73.445 | −70.987 | −2.458 | yes |
| Zn 15 | −2.48 | −73.756 | −71.291 | −2.465 | yes |
| Se 36 | −1.83 | −62.116 | −59.650 | −2.466 | yes |
| Na 4 | −1.63 | −53.933 | −51.470 | −2.463 | yes |
| As 28 | −1.32 | −40.271 | −37.811 | −2.461 | yes |
| Zn 16 | −0.58 | −73.668 | −71.206 | −2.462 | yes |
| Zn 17 | 0.58 | −73.668 | −71.206 | −2.462 | yes |
| As 29 | 1.32 | −40.271 | −37.811 | −2.461 | yes |
| Na 5 | 1.63 | −53.933 | −51.470 | −2.463 | yes |
| Se 37 | 1.83 | −62.116 | −59.650 | −2.466 | yes |
| Zn 18 | 2.48 | −73.756 | −71.291 | −2.465 | yes |
| Zn 19 | 3.68 | −73.444 | −70.987 | −2.458 | yes |
| As 30 | 4.57 | −40.063 | −37.605 | −2.458 | yes |
| Na 6 | 4.80 | −53.854 | −51.410 | −2.443 | yes |
| Se 38 | 4.94 | −61.897 | −59.429 | −2.468 | yes |
| Zn 20 | 5.62 | −73.496 | −71.025 | −2.471 | yes |
| Zn 21 | 7.04 | −73.486 | −71.025 | −2.461 |  |
| Se 39 | 7.66 | −61.916 | −59.429 | −2.487 |  |
| Na 7 | 7.88 | −53.840 | −51.410 | −2.430 |  |
| As 31 | 8.10 | −40.078 | −37.605 | −2.472 |  |
| Zn 22 | 9.02 | −73.436 | −70.987 | −2.450 |  |
| Zn 23 | 10.08 | −73.853 | −71.291 | −2.562 |  |
| Se 40 | 10.89 | −61.922 | −59.650 | −2.273 |  |
| Na 8 | 11.08 | −54.329 | −51.470 | −2.859 |  |
| As 32 | 11.40 | −40.382 | −37.811 | −2.571 |  |
| Zn 24 | 11.57 | −73.856 | −71.206 | −2.649 |  |

The 20 inner atoms' mean shift is −2.461 eV, with a scatter of 0.007.

So the crystal's valence top lies at 2.818 + (−2.461) = 0.357 eV on the slab's zero. The ionisation energy is 4.608 − (0.357) = 4.251 eV. The electron affinity is that less the gap, 4.251 − 1.451 = 2.800 eV.

At each point of the relaxation the driver returned the mean vacuum level and the held cores' mean potential, in eV.

| Point | Vacuum | Cores | Difference |
| --- | --- | --- | --- |
| 1 | 4.603 | −60.646 | 65.249 |
| 2 | 4.608 | −60.650 | 65.258 |

For both energies the error in eV is 0.007 for the inner cores' scatter and 0.009 for the last step of the relaxation, which combine as √(0.007² + 0.009²) = 0.011. The slab's highest filled level lies 0.00 eV below the crystal's valence top. Within the atoms' spheres it is 63% As p, 13% Zn p and 12% Zn d, with under 1% on the 25% of the atoms that lie within 2.5 Å of the outermost. The slab's lowest empty level lies 0.03 eV above the crystal's conduction bottom. Within the atoms' spheres it is 32% Zn s, 24% As s and 23% Se s, with 31% on the 25% of the atoms that lie within 2.5 Å of the outermost.

These are the states per eV and atom near the edges, by slices of height in Å, for the upper half of the slab. Energies are in eV from the crystal's valence top.

| Energy | −1.3 to 1.3 | 1.3 to 3.9 | 3.9 to 6.4 | 6.4 to 9.0 | 9.0 to 11.6 |
| --- | --- | --- | --- | --- | --- |
| −2.40 | 0.280 | 0.279 | 0.265 | 0.231 | 0.185 |
| −2.20 | 0.236 | 0.244 | 0.225 | 0.195 | 0.287 |
| −2.00 | 0.316 | 0.288 | 0.309 | 0.341 | 0.476 |
| −1.80 | 0.335 | 0.313 | 0.349 | 0.409 | 0.447 |
| −1.60 | 0.432 | 0.381 | 0.376 | 0.413 | 0.388 |
| −1.40 | 0.471 | 0.413 | 0.365 | 0.430 | 0.436 |
| −1.20 | 0.414 | 0.367 | 0.325 | 0.330 | 0.356 |
| −1.00 | 0.316 | 0.284 | 0.362 | 0.345 | 0.306 |
| −0.80 | 0.201 | 0.219 | 0.372 | 0.355 | 0.206 |
| −0.60 | 0.095 | 0.117 | 0.231 | 0.212 | 0.075 |
| −0.40 | 0.134 | 0.130 | 0.180 | 0.152 | 0.076 |
| −0.20 | 0.070 | 0.062 | 0.079 | 0.118 | 0.086 |
| 0.00 | 0.052 | 0.036 | 0.028 | 0.018 | 0.014 |
| 0.20 | 0.004 | 0.002 | 0.002 | 0.000 | 0.000 |
| 0.40 | 0.000 | 0.000 | 0.000 | 0.000 | 0.000 |
| 0.60 | 0.000 | 0.000 | 0.000 | 0.000 | 0.000 |
| 0.80 | 0.000 | 0.000 | 0.000 | 0.000 | 0.000 |
| 1.00 | 0.000 | 0.000 | 0.000 | 0.000 | 0.000 |
| 1.20 | 0.000 | 0.000 | 0.000 | 0.000 | 0.000 |
| 1.40 | 0.006 | 0.006 | 0.006 | 0.005 | 0.006 |
| 1.60 | 0.021 | 0.023 | 0.020 | 0.016 | 0.022 |
| 1.80 | 0.013 | 0.015 | 0.017 | 0.016 | 0.036 |
| 2.00 | 0.020 | 0.023 | 0.017 | 0.018 | 0.046 |
| 2.20 | 0.087 | 0.083 | 0.061 | 0.072 | 0.106 |
| 2.40 | 0.132 | 0.131 | 0.132 | 0.142 | 0.245 |
| 2.60 | 0.259 | 0.267 | 0.230 | 0.233 | 0.356 |
| 2.80 | 0.330 | 0.283 | 0.211 | 0.201 | 0.293 |
| 3.00 | 0.276 | 0.261 | 0.222 | 0.230 | 0.257 |
| 3.20 | 0.291 | 0.305 | 0.253 | 0.242 | 0.235 |
| 3.40 | 0.267 | 0.286 | 0.275 | 0.264 | 0.268 |
| 3.60 | 0.198 | 0.210 | 0.279 | 0.285 | 0.267 |
| 3.80 | 0.201 | 0.193 | 0.220 | 0.215 | 0.222 |

Over the lowest such faces of the orderings S4 and F1-1, which stand for 71% of the weight at 300 K, the ionisation energy averages 4.21 eV with a spread of 0.10, and the affinity 2.87 eV with a spread of 0.12, with the same correction from HSE06 for each. The weighted means are (0.597 × 4.170 + 0.116 × 4.443)/0.713 = 4.214 and (0.597 × 2.920 + 0.116 × 2.608)/0.713 = 2.869 eV.

### Wall times

VASP, r²SCAN+rVV10: the crystal of 10 atoms on a 7×7×2 mesh took 3 minutes on a machine with 16 CPU cores. VASP, HSE06 and r²SCAN+rVV10 together: the crystal of 10 atoms on a 6×6×2 mesh took 15 minutes on a machine with 60 CPU cores. VASP, HSE06 and r²SCAN+rVV10 together: the thin slab of 20 atoms on a 4×1×1 mesh took 14 minutes on a machine with 60 CPU cores.

### Result

On (012), the lowest of the faces that give band edges in DFT, the ionisation energy is 4.17 ± 0.07 eV and the electron affinity 2.92 ± 0.07 eV in the HSE06-shifted levels, with a gap of 1.25 eV. The error in eV is 0.028 for the inner cores' scatter, 0.037 for the last step of the relaxation, 0.010 for the mesh and 0.047 for the hybrid's shift, which combine as √(0.028² + 0.037² + 0.010² + 0.047²) = 0.067, and leaves out the functional's own. In r²SCAN+rVV10 they are 3.98 and 3.11 eV, which shows how much the functional matters. In the HSE06-shifted levels they are 2.36 and 1.11 eV on (001) and 5.11 and 3.86 eV on (102).

By the Schottky–Mott rule, which ignores the interface's own states, the barrier for electrons from Al is 1.22 eV, and that for holes from Pt is none. Water's redox levels weren't simulated, so nothing is claimed about splitting it.

### Limits

The faces are clean and in vacuum. Water, adsorbates or another termination add dipoles, which would move these levels. Spin–orbit coupling is left out, and would move an edge that lies on a heavy element.

## Adsorption of small molecules on NaZn₂AsSe, polymorph F1

### Set-up

The slabs are cut from S4, the ordering of polymorph F1 that stands for the most weight at 300 K, 60%. Its indices are those of the surface energies.

The adsorption energy is E = E_both − E_slab − E_molecule, which is negative where the molecule binds. It bears on how the crystal takes to air, and on its use as a sensor or a catalyst.

The face is (012), on its best cut. It is in a slab of 100 atoms whose surface cell is 8.20 by 16.11 Å at 90.0°, with one molecule in it. The sites are searched in PET-MAD, an open machine-learned potential trained on r²SCAN, with the D3 dispersion correction added. In each try the molecule is turned at random, lowered at a random place until it touches, and relaxed together with 34 of the slab's atoms. Those over 4 Å under the top are held. Water is also started split, as OH and H. A molecule counts as split if its own bonds have changed. After each try the molecule is taken away and the face relaxed again. If that lies over 0.05 eV under the clean face, the molecule has also set off a change of the face, and E_slab is the changed face's energy. A try doesn't count if it gains over 6 eV, if it only swaps an H with the slab, or if the molecule or a piece of it ends over 4.5 Å from the slab.

### The search

PET-MAD returned −341.4153 eV for the clean slab, and the following for the molecules alone.

| Molecule | Energy (eV) | Bonds (Å) |
| --- | --- | --- |
| H₂O | −15.3019 | O–H 0.96, O–H 0.96 |
| CO₂ | −24.7570 | C–O 1.16, C–O 1.16 |
| CO | −16.0395 | O–C 1.13 |
| NH₃ | −20.7768 | N–H 1.01, N–H 1.01, N–H 1.01 |

#### H₂O

The contacts are the shortest distance from each of the molecule's elements to the slab, and name the molecule's atom first. The height is its mean above the face's outermost atom.

| Started | Ended | Energy (eV) | E_slab (eV) | Adsorption energy (eV) | Its bonds (Å) | Closest contacts (Å) | Height (Å) | Face's largest move (Å) | Counts |
| --- | --- | --- | --- | --- | --- | --- | --- | --- | --- |
| split | whole | −357.3658 | −341.4153 | −0.649 | O–H 0.97, O–H 0.97 | O–Na 2.32, H–Na 2.55 | 1.90 | 0.14 | yes |
| whole | whole | −357.3484 | −341.4153 | −0.631 | O–H 0.96, O–H 0.98 | O–Na 2.32, H–Na 2.52 | 2.13 | 0.29 | yes |
| split | whole | −357.3420 | −341.4153 | −0.625 | O–H 0.96, O–H 0.97 | O–Na 2.31, H–Na 2.55 | 1.93 | 0.27 | yes |
| whole | whole | −357.3404 | −341.4153 | −0.623 | O–H 0.96, O–H 0.97 | O–Na 2.29, H–Na 2.53 | 2.05 | 0.19 | yes |
| whole | whole | −357.3281 | −341.4153 | −0.611 | O–H 0.96, O–H 0.97 | O–Na 2.32, H–Na 2.69 | 2.03 | 0.34 | yes |
| whole | whole | −357.3110 | −341.4153 | −0.594 | O–H 0.96, O–H 0.97 | O–Na 2.33, H–Na 2.67 | 1.65 | 0.14 | yes |
| whole | whole | −357.3049 | −341.4153 | −0.588 | O–H 0.96, O–H 0.96 | O–Na 2.32, H–Na 2.70 | 1.78 | 0.11 | yes |
| whole | whole | −357.3029 | −341.4153 | −0.586 | O–H 0.96, O–H 0.96 | O–Na 2.32, H–Na 2.69 | 1.79 | 0.10 | yes |
| split | whole | −357.3027 | −341.4153 | −0.586 | O–H 0.96, O–H 0.96 | O–Na 2.32, H–Na 2.72 | 1.74 | 0.12 | yes |
| split | whole | −357.2967 | −341.4153 | −0.579 | O–H 0.96, O–H 0.97 | O–Na 2.31, H–Na 2.66 | 2.07 | 0.14 | yes |
| whole | whole | −357.2939 | −341.4153 | −0.577 | O–H 0.96, O–H 0.97 | O–Zn 2.15, H–Zn 2.44 | 1.92 | 0.24 | yes |
| whole | whole | −357.2916 | −341.4153 | −0.574 | O–H 0.96, O–H 0.97 | O–Na 2.31, H–Se 2.63 | 1.97 | 0.22 | yes |
| split | whole | −357.2899 | −341.4153 | −0.573 | O–H 0.96, O–H 0.96 | O–Na 2.32, H–Na 2.70 | 1.97 | 0.09 | yes |
| whole | whole | −357.2754 | −341.4153 | −0.558 | O–H 0.96, O–H 0.96 | O–Na 2.28, H–Na 2.88 | 2.11 | 0.06 | yes |
| whole | whole | −357.2436 | −341.4153 | −0.526 | O–H 0.96, O–H 0.97 | O–Zn 2.21, H–Zn 2.52 | 2.21 | 0.18 | yes |
| split | whole | −357.2433 | −341.4153 | −0.526 | O–H 0.96, O–H 0.97 | O–Zn 2.20, H–Zn 2.50 | 2.19 | 0.17 | yes |
| split | whole | −357.2428 | −341.4153 | −0.526 | O–H 0.96, O–H 0.97 | O–Zn 2.20, H–Zn 2.52 | 2.22 | 0.19 | yes |
| split | whole | −357.2426 | −341.4153 | −0.525 | O–H 0.96, O–H 0.97 | O–Zn 2.20, H–Zn 2.51 | 2.20 | 0.20 | yes |
| whole | whole | −357.2407 | −341.4153 | −0.523 | O–H 0.96, O–H 0.96 | O–Zn 2.20, H–Zn 2.58 | 2.25 | 0.19 | yes |
| whole | whole | −357.2399 | −341.4153 | −0.523 | O–H 0.96, O–H 0.96 | O–Zn 2.20, H–Zn 2.57 | 2.24 | 0.19 | yes |
| whole | whole | −357.1705 | −341.4153 | −0.453 | O–H 0.96, O–H 0.96 | O–Zn 2.21, H–Zn 2.63 | 2.31 | 0.21 | yes |
| whole | whole | −356.8917 | −341.4153 | −0.174 | O–H 0.96, O–H 0.97 | H–As 2.93, O–Zn 3.42 | 2.08 | 0.13 | yes |
| split | split | −356.7701 | −341.4153 | −0.053 | O–H 0.96 | H–As 1.52, O–Zn 1.89 | 1.07 | 1.28 | yes |
| split | split | −356.7662 | −341.4153 | −0.049 | O–H 0.96 | H–As 1.52, O–Zn 1.89 | 1.07 | 1.29 | yes, though still falling |
| split | split | −355.6739 | −341.4153 | 1.043 | O–H 0.96 | H–Se 1.46, O–Zn 1.81 | 1.00 | 0.82 | yes |
| split | split | −355.6718 | −341.4153 | 1.045 | O–H 0.96 | H–As 1.50, O–Na 2.14 | 0.91 | 1.43 | yes |
| split | split | −355.4056 | −341.4153 | 1.312 | O–H 0.94 | H–Se 1.49, O–Na 2.12 | 1.22 | 1.08 | yes, though still falling |
| split | split | −354.6043 | −341.4153 | 2.113 | H–H 0.75 | O–Se 1.81, H–Na 2.68 | 0.99 | 0.51 | yes, though still falling |

#### CO₂

| Started | Ended | Energy (eV) | E_slab (eV) | Adsorption energy (eV) | Its bonds (Å) | Closest contacts (Å) | Height (Å) | Face's largest move (Å) | Counts |
| --- | --- | --- | --- | --- | --- | --- | --- | --- | --- |
| whole | whole | −366.7930 | −341.4153 | −0.621 | C–O 1.16, C–O 1.16 | O–Na 2.53, C–Na 3.14 | 2.30 | 0.15 | yes |
| whole | whole | −366.6896 | −341.4153 | −0.517 | C–O 1.15, C–O 1.17 | O–Na 2.39, C–Na 3.18 | 2.49 | 0.06 | yes |
| whole | whole | −366.6664 | −341.4153 | −0.494 | C–O 1.16, C–O 1.17 | O–Na 2.33, C–Na 3.22 | 2.87 | 0.08 | yes |
| whole | whole | −366.6560 | −341.4153 | −0.484 | C–O 1.16, C–O 1.16 | O–Na 2.55, C–Na 3.19 | 1.97 | 0.08 | yes |
| whole | whole | −366.6466 | −341.4153 | −0.474 | C–O 1.16, C–O 1.16 | O–Na 2.49, C–Na 3.16 | 2.01 | 0.10 | yes |
| whole | whole | −366.6433 | −341.4153 | −0.471 | C–O 1.16, C–O 1.17 | O–Na 2.34, C–Na 3.40 | 3.26 | 0.04 | yes |
| whole | whole | −366.6140 | −341.4153 | −0.442 | C–O 1.16, C–O 1.16 | O–Na 2.46, C–Na 3.28 | 2.31 | 0.06 | yes |
| whole | whole | −366.5882 | −341.4153 | −0.416 | C–O 1.16, C–O 1.16 | O–Na 2.40, C–Na 3.44 | 2.87 | 0.07 | yes |
| whole | whole | −366.5126 | −341.4153 | −0.340 | C–O 1.16, C–O 1.16 | O–Zn 2.74, C–Zn 3.30 | 2.71 | 0.12 | yes |
| whole | whole | −366.5079 | −341.4153 | −0.336 | C–O 1.16, C–O 1.16 | O–Zn 2.86, C–Zn 3.32 | 2.59 | 0.16 | yes |
| whole | whole | −366.5052 | −341.4153 | −0.333 | C–O 1.16, C–O 1.16 | O–Zn 2.59, C–Zn 3.21 | 2.53 | 0.05 | yes |
| whole | whole | −366.5037 | −341.4153 | −0.331 | C–O 1.16, C–O 1.16 | O–Zn 2.69, C–Zn 3.27 | 2.81 | 0.10 | yes |
| whole | whole | −366.5032 | −341.4153 | −0.331 | C–O 1.16, C–O 1.16 | O–Zn 2.75, C–Zn 3.30 | 2.76 | 0.12 | yes |
| whole | whole | −366.4834 | −341.4153 | −0.311 | C–O 1.16, C–O 1.16 | C–Se 3.47, O–Na 3.58 | 2.52 | 0.05 | yes |

#### CO

| Started | Ended | Energy (eV) | E_slab (eV) | Adsorption energy (eV) | Its bonds (Å) | Closest contacts (Å) | Height (Å) | Face's largest move (Å) | Counts |
| --- | --- | --- | --- | --- | --- | --- | --- | --- | --- |
| whole | whole | −357.9271 | −341.4153 | −0.472 | O–C 1.13 | C–Zn 2.06, O–Zn 3.19 | 2.56 | 0.35 | yes |
| whole | whole | −357.8008 | −341.4153 | −0.346 | O–C 1.13 | C–Zn 2.14, O–Zn 3.25 | 2.67 | 0.24 | yes |
| whole | whole | −357.7874 | −341.4153 | −0.333 | O–C 1.13 | C–Na 2.63, O–Na 3.58 | 2.58 | 0.17 | yes |
| whole | whole | −357.7832 | −341.4153 | −0.328 | O–C 1.13 | C–Na 2.60, O–Na 3.72 | 3.05 | 0.06 | yes |
| whole | whole | −357.7610 | −341.4153 | −0.306 | O–C 1.13 | C–Na 2.61, O–Na 3.71 | 2.88 | 0.05 | yes, though still falling |
| whole | whole | −357.7362 | −341.4153 | −0.281 | O–C 1.12 | C–Na 2.61, O–Na 3.73 | 2.51 | 0.06 | yes |
| whole | whole | −357.7263 | −341.4153 | −0.272 | O–C 1.12 | C–Na 2.64, O–Na 3.74 | 2.40 | 0.05 | yes |
| whole | whole | −357.7250 | −341.4153 | −0.270 | O–C 1.13 | C–Na 2.65, O–Na 3.75 | 2.38 | 0.06 | yes |
| whole | whole | −357.6267 | −341.4153 | −0.172 | O–C 1.13 | O–Na 2.67, C–Na 3.17 | 2.64 | 0.05 | yes |
| whole | whole | −357.5958 | −341.4153 | −0.141 | O–C 1.13 | O–Na 2.74, C–Na 3.38 | 2.42 | 0.04 | yes |
| whole | whole | −357.5702 | −341.4153 | −0.115 | O–C 1.13 | C–Se 3.61, O–Na 3.79 | 2.65 | 0.04 | yes |
| whole | whole | −357.5674 | −341.4153 | −0.113 | O–C 1.13 | C–Zn 3.26, O–Zn 4.01 | 3.20 | 0.03 | yes, though still falling |
| whole | whole | −357.5623 | −341.4153 | −0.108 | O–C 1.13 | C–As 3.55, O–As 3.83 | 3.05 | 0.08 | yes |
| whole | whole | −357.5580 | −341.4153 | −0.103 | O–C 1.13 | O–Zn 3.41, C–Zn 3.64 | 3.15 | 0.07 | yes |

#### NH₃

| Started | Ended | Energy (eV) | E_slab (eV) | Adsorption energy (eV) | Its bonds (Å) | Closest contacts (Å) | Height (Å) | Face's largest move (Å) | Counts |
| --- | --- | --- | --- | --- | --- | --- | --- | --- | --- |
| whole | whole | −363.1814 | −341.4153 | −0.989 | N–H 1.01, N–H 1.01, N–H 1.01 | N–Zn 2.09, H–Zn 2.61 | 2.25 | 0.35 | yes |
| whole | whole | −363.0662 | −341.4153 | −0.874 | N–H 1.01, N–H 1.01, N–H 1.01 | N–Zn 2.12, H–Zn 2.63 | 2.38 | 0.33 | yes |
| whole | whole | −363.0654 | −341.4153 | −0.873 | N–H 1.01, N–H 1.01, N–H 1.01 | N–Zn 2.11, H–Zn 2.62 | 2.38 | 0.32 | yes |
| whole | whole | −363.0647 | −341.4153 | −0.873 | N–H 1.01, N–H 1.01, N–H 1.01 | N–Zn 2.11, H–Zn 2.63 | 2.37 | 0.32 | yes |
| whole | whole | −363.0577 | −341.4153 | −0.866 | N–H 1.01, N–H 1.01, N–H 1.01 | N–Zn 2.12, H–Zn 2.63 | 2.36 | 0.35 | yes |
| whole | whole | −362.8892 | −341.4153 | −0.697 | N–H 1.01, N–H 1.01, N–H 1.01 | N–Na 2.39, H–Na 2.88 | 2.15 | 0.07 | yes |
| whole | whole | −362.8883 | −341.4153 | −0.696 | N–H 1.01, N–H 1.01, N–H 1.01 | N–Na 2.39, H–Na 2.88 | 2.16 | 0.08 | yes, though still falling |
| whole | whole | −362.8882 | −341.4153 | −0.696 | N–H 1.01, N–H 1.01, N–H 1.01 | N–Na 2.38, H–Na 2.87 | 2.04 | 0.07 | yes |
| whole | whole | −362.8808 | −341.4153 | −0.689 | N–H 1.01, N–H 1.01, N–H 1.01 | N–Na 2.40, H–Na 2.88 | 2.07 | 0.10 | yes |
| whole | whole | −362.8381 | −341.4153 | −0.646 | N–H 1.01, N–H 1.01, N–H 1.01 | N–Na 2.39, H–Na 2.77 | 2.53 | 0.30 | yes |
| whole | whole | −362.8355 | −341.4153 | −0.643 | N–H 1.01, N–H 1.01, N–H 1.01 | N–Na 2.38, H–Na 2.81 | 2.62 | 0.14 | yes |
| whole | whole | −362.8326 | −341.4153 | −0.640 | N–H 1.01, N–H 1.01, N–H 1.01 | N–Na 2.39, H–Na 2.73 | 2.52 | 0.28 | yes |
| whole | whole | −362.3183 | −341.4153 | −0.126 | N–H 1.01, N–H 1.01, N–H 1.01 | H–Se 2.76, N–Na 3.70 | 2.50 | 0.04 | yes |
| whole | whole | −362.2788 | −341.4153 | −0.087 | N–H 1.01, N–H 1.01, N–H 1.02 | H–As 2.97, N–Zn 3.80 | 2.91 | 0.06 | yes |

For the most strongly bound try, NH₃, E = −363.1814 − (−341.4153) − (−20.7768) = −0.989 eV. The whole search took 7 minutes on a machine with 60 CPU cores.

### The check in DFT

These lowest tries are run as they are in r²SCAN+rVV10, with a dipole correction, a 600 eV cutoff and a 3×1×1 mesh. Forces remain, since DFT relaxes nothing here and the held atoms never moved. For the clean slab VASP printed:

```
       N       E                     dE             d eps       ncg     rms          rms(c)
DAV:   1    -0.103585154585E+04   -0.10359E+04   -0.25716E+01  3510   0.217E+01    0.513E+00
DAV:   2    -0.103521683357E+04    0.63471E+00   -0.48683E+00  3615   0.194E+01    0.159E+00
DAV:   3    -0.103525014544E+04   -0.33312E-01   -0.63257E-01  3645   0.864E+00    0.827E-01
DAV:   4    -0.103524079474E+04    0.93507E-02   -0.11168E-01  3825   0.523E+00    0.360E-01
DAV:   5    -0.103524105178E+04   -0.25703E-03   -0.35584E-02  3720   0.104E+00    0.187E-01
DAV:   6    -0.103523946665E+04    0.15851E-02   -0.10152E-02  3105   0.156E+00    0.969E-02
DAV:   7    -0.103523856450E+04    0.90215E-03   -0.32388E-03  3180   0.591E-01    0.479E-02
DAV:   8    -0.103523827049E+04    0.29401E-03   -0.69375E-04  2505   0.379E-01    0.200E-02
DAV:   9    -0.103523831098E+04   -0.40494E-04   -0.51474E-04  2610   0.159E-01
   1 F= -.10352383E+04 E0= -.10352383E+04  d E =-.834138E-20

  FREE ENERGIE OF THE ION-ELECTRON SYSTEM (eV)
  ---------------------------------------------------
  free  energy   TOTEN  =     -1035.23831098 eV

  energy  without entropy=    -1035.23831098  energy(sigma->0) =    -1035.23831098

 dipolmoment           0.000000      0.000000      0.016300 electrons x Angstroem
```

With NH₃:

```
       N       E                     dE             d eps       ncg     rms          rms(c)
DAV:   1    -0.105687419815E+04   -0.10569E+04   -0.25679E+01  3570   0.221E+01    0.511E+00
DAV:   2    -0.105623748585E+04    0.63671E+00   -0.46667E+00  3705   0.207E+01    0.176E+00
DAV:   3    -0.105628704221E+04   -0.49556E-01   -0.10464E+00  3720   0.110E+01    0.875E-01
DAV:   4    -0.105627480196E+04    0.12240E-01   -0.14530E-01  3840   0.592E+00    0.409E-01
DAV:   5    -0.105627264712E+04    0.21548E-02   -0.48496E-02  4155   0.219E+00    0.184E-01
DAV:   6    -0.105627243815E+04    0.20898E-03   -0.21881E-02  3225   0.151E+00    0.112E-01
DAV:   7    -0.105627128969E+04    0.11485E-02   -0.49659E-03  3165   0.698E-01    0.459E-02
DAV:   8    -0.105627093326E+04    0.35643E-03   -0.16098E-03  2895   0.401E-01    0.242E-02
DAV:   9    -0.105627092075E+04    0.12507E-04   -0.34376E-04  2310   0.161E-01
   1 F= -.10562709E+04 E0= -.10562709E+04  d E =-.107445E-16

  FREE ENERGIE OF THE ION-ELECTRON SYSTEM (eV)
  ---------------------------------------------------
  free  energy   TOTEN  =     -1056.27092075 eV

  energy  without entropy=    -1056.27092075  energy(sigma->0) =    -1056.27092075

 dipolmoment           0.000000      0.000000     -0.645204 electrons x Angstroem

 POSITION                                       TOTAL-FORCE (eV/Angst)
 -----------------------------------------------------------------------------------
      6.15086     11.23722     25.00274        -0.021194     -0.070083      0.017586
      5.70679     12.75215     24.57143        -0.051193      0.069400     -0.040601
      7.28320     12.31194     24.52325         0.045750      0.026607     -0.051418
      6.33686     11.98977     24.34938        -0.008115      0.007802      0.152614
      2.05040      1.65071      8.36741        -0.000119      0.008469      0.020400
      0.00000      9.74050      8.86473        -0.000076      0.027795      0.020947
      2.05039     11.19927     12.03537        -0.000010     -0.006894     -0.026079
     -0.00000      3.14365     11.94193         0.000107     -0.030823      0.005299
      2.05039      4.69699     15.14863         0.000857     -0.014807     -0.019615
      0.00000     12.75260     15.14863        -0.000571     -0.020363     -0.003144
      0.01020      6.26568     18.34071        -0.019306      0.006847     -0.017362
      2.05327     14.28951     18.29245        -0.010309      0.020556     -0.008155
      2.06636      7.79636     21.91696        -0.021180      0.001948     -0.062958
      0.02161     15.76614     21.36235        -0.013072     -0.031514     -0.009075
      6.15119      1.65071      8.36741        -0.000003      0.008486      0.020241
      4.10079      9.74050      8.86473        -0.000051      0.027797      0.021049
      6.15119     11.19927     12.03537        -0.000102     -0.007252     -0.025066
      4.10079      3.14365     11.94193        -0.000183     -0.030756      0.005331
      6.15119      4.69699     15.14863        -0.000315     -0.015448     -0.014881
      4.10079     12.75260     15.14863         0.001055     -0.020332     -0.003123
      4.10270      6.26806     18.34196         0.007642      0.007648     -0.017204
      6.15280     14.30344     18.27141        -0.001284     -0.007236     -0.004256
      6.16065      7.78187     21.83318         0.000044      0.010800     -0.064052
      4.09699     15.76043     21.36650         0.006135     -0.021307     -0.011300
      2.05040     14.23182      8.26600        -0.000189     -0.024996      0.047856
      0.00000      6.12871      8.53254         0.000018      0.063085      0.061594
     -0.00000     13.25685      9.88898        -0.000230     -0.020847     -0.046788
      2.05039      4.37035      9.96328        -0.000265      0.006826     -0.050248
     -0.00000      0.14036     10.70101         0.000185      0.009432     -0.044442
      2.05040      7.60638     11.12757         0.000138      0.087162     -0.037506
      2.05039     14.77846     12.83472         0.000119      0.142575      0.112671
     -0.00000      6.23670     13.07350         0.002525     -0.078420     -0.002477
      2.05040      1.59162     14.03612        -0.000440     -0.065195     -0.172452
     -0.00000      9.16108     14.27490        -0.003752      0.068119      0.036508
      0.00000      0.23290     16.02236         0.006390     -0.072917     -0.101949
      2.05039      7.80237     16.26114         0.010379      0.073784      0.147786
     -0.00000      3.15728     17.22376        -0.004428      0.101021     -0.011671
      2.05040     10.72675     17.46254         0.001731     -0.138695     -0.093889
      2.05275      1.80717     19.16309         0.002264     -0.042686     -0.017159
      0.00564      9.25062     19.58749        -0.008056     -0.008774     -0.005250
      2.05674      5.05487     20.31192         0.002769     -0.013325      0.030075
      8.15810     12.23342     20.43030        -0.001741     -0.017141      0.015931
      8.20090      3.29489     21.73357         0.014430     -0.031587     -0.049246
      2.05997     11.18453     21.98574         0.025451      0.006018      0.009503
      6.15119     14.23182      8.26600        -0.000067     -0.025122      0.047728
      4.10079      6.12871      8.53254        -0.000176      0.063280      0.061630
      4.10079     13.25685      9.88898         0.000125     -0.020871     -0.046722
      6.15119      4.37035      9.96328         0.000567      0.006667     -0.050540
      4.10079      0.14036     10.70101        -0.000450      0.009435     -0.044377
      6.15119      7.60638     11.12757        -0.000316      0.087330     -0.037326
      6.15119     14.77846     12.83472         0.000004      0.141893      0.107842
      4.10079      6.23670     13.07350        -0.000190     -0.077409      0.001183
      6.15119      1.59162     14.03612        -0.000402     -0.063244     -0.172911
      4.10079      9.16108     14.27490         0.003379      0.065716      0.037333
      4.10079      0.23290     16.02236        -0.004920     -0.072854     -0.099639
      6.15119      7.80237     16.26114        -0.000743      0.060847      0.118498
      4.10079      3.15728     17.22376        -0.002296      0.101300     -0.013271
      6.15119     10.72675     17.46254         0.000842     -0.127960     -0.111209
      6.15359      1.79919     19.16560         0.001281     -0.037783     -0.020790
      4.11310      9.25964     19.59724         0.000066      0.002693      0.011474
      6.15750      5.04735     20.31568         0.005770     -0.014175      0.020841
      4.15922     12.23991     20.43347         0.011586     -0.021010      0.013181
      4.10653      3.29408     21.73317         0.005709     -0.031763     -0.049177
      6.16937     11.35939     22.36289        -0.008052     -0.018181     -0.195526
     -0.00000     15.39717      8.41625         0.000011      0.047134     -0.079346
     -0.00000      3.78863      8.79159         0.000055     -0.022243     -0.000288
      2.05039      0.84900     11.70561         0.000183      0.039617      0.015082
      2.05040      5.39610     12.16697         0.000070     -0.052790     -0.025093
      0.00000      2.43750     14.93954        -0.000219     -0.052376     -0.158252
     -0.00000      6.95649     15.35772         0.002455      0.057241      0.136210
      2.05043      4.01950     18.11197         0.009898      0.002254      0.079043
      2.06046      8.54005     18.58888         0.003888      0.023116      0.040965
      0.00957      5.63923     21.47701        -0.010887     -0.024250      0.066238
      8.16987     10.10067     21.85680         0.005786      0.000923      0.083731
      4.10079     15.39717      8.41625         0.000034      0.047266     -0.079408
      4.10079      3.78863      8.79159         0.000106     -0.021896      0.000297
      6.15119      0.84900     11.70561         0.000133      0.038778      0.016130
      6.15119      5.39610     12.16697         0.000559     -0.051919     -0.023311
      4.10079      2.43750     14.93954         0.002522     -0.053023     -0.157659
      4.10079      6.95649     15.35772         0.001870      0.052820      0.125673
      6.15083      4.01350     18.11679         0.012085      0.006484      0.069788
      6.15497      8.53732     18.58086         0.019717      0.005127      0.024063
      4.10651      5.63867     21.47753        -0.008656     -0.027756      0.064244
      4.16292     10.11363     21.87310        -0.028002      0.012679      0.092380
      2.05039      7.58040      8.60507        -0.000042     -0.077131     -0.027531
      2.05040     11.92336      9.10562        -0.000080     -0.008283      0.027629
     -0.00000      9.02516     11.75466         0.000564     -0.062838     -0.001246
     -0.00000     13.38197     12.32244        -0.000512      0.029903      0.022027
      2.05039     10.55723     14.90804        -0.000651     -0.079225      0.073350
      2.05040     14.94798     15.38922         0.000413      0.078236     -0.036716
      8.20158     12.12324     17.97482        -0.012225     -0.032584      0.075711
      0.00385      0.38761     18.53120         0.003522      0.039603      0.023909
      2.05311     13.53910     21.22061         0.001814      0.046365     -0.011484
      2.05554      1.83948     21.67904        -0.004037      0.051682      0.061849
      6.15119      7.58040      8.60507        -0.000053     -0.076913     -0.027100
      6.15119     11.92336      9.10562        -0.000050     -0.008413      0.027327
      4.10079      9.02516     11.75466        -0.000680     -0.062429     -0.001852
      4.10079     13.38197     12.32244         0.000495      0.029855      0.021998
      6.15119     10.55723     14.90804         0.000701     -0.084041      0.063454
      6.15119     14.94798     15.38922         0.000352      0.083261     -0.050940
      4.10079     12.12324     17.97482         0.025290     -0.029593      0.091725
      4.09871      0.38743     18.53204         0.005591      0.038153      0.025324
      6.15804     13.61086     21.17956         0.003271      0.033633     -0.014916
      6.15652      1.83788     21.67995        -0.008816      0.044003      0.074749
 -----------------------------------------------------------------------------------
    total drift:                                0.005978     -0.013531      0.038954
```

For NH₃ alone:

```
  FREE ENERGIE OF THE ION-ELECTRON SYSTEM (eV)
  ---------------------------------------------------
  free  energy   TOTEN  =       -20.1972386413 eV

  energy  without entropy=      -20.1972386413  energy(sigma->0) =      -20.19723864
```

So E = −1056.2709 − (−1035.2383) − (−20.1972) = −0.835 eV, against PET-MAD's −0.989. The largest force on the molecule's atoms is 0.15 eV/Å.

With H₂O:

```
       N       E                     dE             d eps       ncg     rms          rms(c)
DAV:   1    -0.105155791008E+04   -0.10516E+04   -0.25170E+01  3585   0.215E+01    0.505E+00
DAV:   2    -0.105095277789E+04    0.60513E+00   -0.45262E+00  3765   0.203E+01    0.175E+00
DAV:   3    -0.105098188799E+04   -0.29110E-01   -0.81936E-01  3810   0.110E+01    0.845E-01
DAV:   4    -0.105097794776E+04    0.39402E-02   -0.17380E-01  3810   0.511E+00    0.385E-01
DAV:   5    -0.105097659383E+04    0.13539E-02   -0.38018E-02  4140   0.165E+00    0.177E-01
DAV:   6    -0.105097621381E+04    0.38002E-03   -0.16303E-02  3285   0.115E+00    0.109E-01
DAV:   7    -0.105097522897E+04    0.98484E-03   -0.37280E-03  3075   0.702E-01    0.411E-02
DAV:   8    -0.105097481010E+04    0.41887E-03   -0.95976E-04  2730   0.266E-01    0.207E-02
DAV:   9    -0.105097482857E+04   -0.18466E-04   -0.35301E-04  2385   0.177E-01
   1 F= -.10509748E+04 E0= -.10509748E+04  d E =-.236401E-30

  FREE ENERGIE OF THE ION-ELECTRON SYSTEM (eV)
  ---------------------------------------------------
  free  energy   TOTEN  =     -1050.97482857 eV

  energy  without entropy=    -1050.97482857  energy(sigma->0) =    -1050.97482857

 dipolmoment           0.000000      0.000000      0.118612 electrons x Angstroem

 POSITION                                       TOTAL-FORCE (eV/Angst)
 -----------------------------------------------------------------------------------
      2.64061      6.12250     23.99409         0.063485     -0.035478     -0.005803
      1.13480      6.16410     23.78970        -0.025799     -0.016061     -0.011410
      1.87884      6.70830     24.09923        -0.009475      0.002256     -0.000107
      2.05040      1.65071      8.36741        -0.000004      0.008882      0.020511
      0.00000      9.74050      8.86473         0.000016      0.028122      0.020297
      2.05039     11.19927     12.03537         0.000065     -0.006946     -0.024742
     -0.00000      3.14365     11.94193         0.000233     -0.029669      0.004616
      2.05039      4.69699     15.14863         0.000630     -0.015019      0.001441
      0.00000     12.75260     15.14863         0.000846     -0.020049     -0.003943
      8.19726      6.25535     18.35459         0.006858     -0.010741     -0.036608
      2.04852     14.29750     18.26427         0.001661      0.005581      0.030888
      2.06389      7.79783     22.06434        -0.012738      0.073899     -0.045074
      0.00784     15.73615     21.42698         0.005493     -0.025267     -0.017193
      6.15119      1.65071      8.36741         0.000049      0.008925      0.020299
      4.10079      9.74050      8.86473         0.000072      0.028116      0.020395
      6.15119     11.19927     12.03537         0.000024     -0.006897     -0.025674
      4.10079      3.14365     11.94193        -0.000239     -0.029863      0.005253
      6.15119      4.69699     15.14863        -0.001195     -0.012634     -0.010415
      4.10079     12.75260     15.14863        -0.000406     -0.020129     -0.005204
      4.10037      6.26164     18.35829        -0.001007     -0.018552     -0.041932
      6.14915     14.29648     18.26413         0.007331      0.013440      0.029290
      6.16370      7.73711     21.94544        -0.026177      0.038175     -0.044847
      4.10119     15.73082     21.42217        -0.004667     -0.031006     -0.012883
      2.05040     14.23182      8.26600        -0.000142     -0.026166      0.048301
      0.00000      6.12871      8.53254        -0.000096      0.064707      0.062152
     -0.00000     13.25685      9.88898        -0.000062     -0.022466     -0.045206
      2.05039      4.37035      9.96328         0.000168      0.006975     -0.049450
     -0.00000      0.14036     10.70101         0.000985      0.008784     -0.043838
      2.05040      7.60638     11.12757         0.000071      0.088575     -0.036121
      2.05039     14.77846     12.83472        -0.000190      0.139488      0.114793
     -0.00000      6.23670     13.07350        -0.000175     -0.076271      0.002009
      2.05040      1.59162     14.03612         0.002839     -0.066357     -0.174054
     -0.00000      9.16108     14.27490         0.001093      0.064827      0.038190
      0.00000      0.23290     16.02236         0.001829     -0.075694     -0.049102
      2.05039      7.80237     16.26114        -0.000584      0.067934      0.162002
     -0.00000      3.15728     17.22376         0.038555      0.100596      0.010462
      2.05040     10.72675     17.46254        -0.006109     -0.169245     -0.087877
      2.05261      1.78315     19.16328        -0.009453     -0.029603      0.010051
      0.00779      9.22009     19.60854        -0.015228      0.019370      0.034410
      2.04731      5.04240     20.34523         0.006334     -0.028749     -0.001861
      0.00439     12.23848     20.41173         0.004453     -0.017486      0.033894
      8.19190      3.23165     21.72093        -0.003175     -0.043575     -0.042336
      2.05399     11.24516     22.03075         0.015259      0.024938     -0.032601
      6.15119     14.23182      8.26600         0.000128     -0.026188      0.048008
      4.10079      6.12871      8.53254         0.000105      0.064670      0.062174
      4.10079     13.25685      9.88898         0.000172     -0.022590     -0.045250
      6.15119      4.37035      9.96328        -0.000013      0.007185     -0.049194
      4.10079      0.14036     10.70101        -0.000711      0.008854     -0.043689
      6.15119      7.60638     11.12757        -0.000034      0.088536     -0.036357
      6.15119     14.77846     12.83472        -0.000019      0.138971      0.113384
      4.10079      6.23670     13.07350         0.001028     -0.076094      0.001734
      6.15119      1.59162     14.03612        -0.001415     -0.066434     -0.172244
      4.10079      9.16108     14.27490        -0.001721      0.064457      0.037853
      4.10079      0.23290     16.02236        -0.003166     -0.074421     -0.064577
      6.15119      7.80237     16.26114         0.001336      0.067483      0.170612
      4.10079      3.15728     17.22376        -0.049769      0.103550     -0.003687
      6.15119     10.72675     17.46254         0.006321     -0.171945     -0.080548
      6.14699      1.78047     19.15746         0.001934     -0.052277      0.005148
      4.10307      9.23036     19.60033        -0.006833      0.001742      0.048683
      6.13242      5.00034     20.33189        -0.003388     -0.042489     -0.005899
      4.10950     12.23641     20.41061        -0.002913     -0.007307      0.041039
      4.10154      3.24061     21.73414         0.008201     -0.048126     -0.028007
      6.15628     11.25759     22.02190         0.009529      0.025763     -0.033150
     -0.00000     15.39717      8.41625        -0.000341      0.048776     -0.078957
     -0.00000      3.78863      8.79159         0.000099     -0.023086     -0.000425
      2.05039      0.84900     11.70561        -0.000996      0.039557      0.017083
      2.05040      5.39610     12.16697         0.000091     -0.053948     -0.024287
      0.00000      2.43750     14.93954         0.004389     -0.049486     -0.141332
     -0.00000      6.95649     15.35772         0.000686      0.050339      0.140584
      2.05008      4.00816     18.13601         0.002193      0.003582      0.047943
      2.05313      8.53528     18.58913         0.012309      0.002487     -0.020918
      8.17965      5.58136     21.48390         0.013524     -0.013092      0.072946
      0.00117     10.08847     21.87939        -0.016599      0.014499      0.077025
      4.10079     15.39717      8.41625         0.000342      0.048948     -0.078740
      4.10079      3.78863      8.79159         0.000055     -0.023100     -0.000629
      6.15119      0.84900     11.70561         0.000306      0.040456      0.018863
      6.15119      5.39610     12.16697         0.000180     -0.054485     -0.025148
      4.10079      2.43750     14.93954        -0.009371     -0.050896     -0.146614
      4.10079      6.95649     15.35772         0.001338      0.052425      0.143583
      6.14922      4.00074     18.12039        -0.000620      0.032516      0.068711
      6.15565      8.53405     18.59309        -0.002859      0.011280     -0.037474
      4.10007      5.58960     21.51040         0.005947     -0.003011      0.065586
      4.11071     10.09049     21.87653        -0.004906      0.000669      0.075553
      2.05039      7.58040      8.60507         0.000068     -0.076694     -0.027784
      2.05040     11.92336      9.10562         0.000029     -0.007716      0.027263
     -0.00000      9.02516     11.75466        -0.000078     -0.061574     -0.001650
     -0.00000     13.38197     12.32244        -0.000601      0.029973      0.021242
      2.05039     10.55723     14.90804         0.001018     -0.077346      0.070056
      2.05040     14.94798     15.38922        -0.001067      0.080535     -0.072214
      8.20158     12.12324     17.97482         0.001215     -0.043690     -0.011227
      8.20092      0.36955     18.54093         0.003351      0.048599     -0.011542
      2.05715     13.55973     21.19915        -0.010630      0.025505     -0.033906
      2.05212      1.79690     21.68190        -0.017708      0.077431      0.039398
      6.15119      7.58040      8.60507         0.000040     -0.076748     -0.027792
      6.15119     11.92336      9.10562        -0.000019     -0.007871      0.027253
      4.10079      9.02516     11.75466         0.000284     -0.061578     -0.002224
      4.10079     13.38197     12.32244         0.000526      0.030109      0.021435
      6.15119     10.55723     14.90804        -0.000062     -0.081628      0.078778
      6.15119     14.94798     15.38922        -0.000059      0.082221     -0.068243
      4.10079     12.12324     17.97482         0.007455     -0.045371     -0.017984
      4.09674      0.36928     18.53677         0.007632      0.036170      0.005923
      6.15613     13.57219     21.19499         0.004144      0.014688     -0.033060
      6.14651      1.78332     21.67214        -0.001505      0.097546      0.055919
 -----------------------------------------------------------------------------------
    total drift:                               -0.003878     -0.012912     -0.042164
```

For H₂O alone:

```
  FREE ENERGIE OF THE ION-ELECTRON SYSTEM (eV)
  ---------------------------------------------------
  free  energy   TOTEN  =       -15.0643654756 eV

  energy  without entropy=      -15.0643654756  energy(sigma->0) =      -15.06436548
```

So E = −1050.9748 − (−1035.2383) − (−15.0644) = −0.672 eV, against PET-MAD's −0.649. The largest force on the molecule's atoms is 0.07 eV/Å.

With CO₂:

```
       N       E                     dE             d eps       ncg     rms          rms(c)
DAV:   1    -0.106143348073E+04   -0.10614E+04   -0.25701E+01  3555   0.216E+01    0.512E+00
DAV:   2    -0.106080263172E+04    0.63085E+00   -0.46230E+00  3675   0.195E+01    0.170E+00
DAV:   3    -0.106084382326E+04   -0.41192E-01   -0.83702E-01  3735   0.993E+00    0.858E-01
DAV:   4    -0.106083326130E+04    0.10562E-01   -0.12977E-01  3885   0.555E+00    0.384E-01
DAV:   5    -0.106083307397E+04    0.18734E-03   -0.41890E-02  4005   0.146E+00    0.185E-01
DAV:   6    -0.106083209955E+04    0.97441E-03   -0.16395E-02  3225   0.163E+00    0.107E-01
DAV:   7    -0.106083105366E+04    0.10459E-02   -0.41611E-03  3105   0.738E-01    0.362E-02
DAV:   8    -0.106083086063E+04    0.19303E-03   -0.10652E-03  2655   0.292E-01    0.184E-02
DAV:   9    -0.106083089037E+04   -0.29739E-04   -0.46229E-04  2670   0.132E-01
   1 F= -.10608309E+04 E0= -.10608309E+04  d E =-.261466E-13

  FREE ENERGIE OF THE ION-ELECTRON SYSTEM (eV)
  ---------------------------------------------------
  free  energy   TOTEN  =     -1060.83089037 eV

  energy  without entropy=    -1060.83089037  energy(sigma->0) =    -1060.83089037

 dipolmoment           0.000000      0.000000     -0.103797 electrons x Angstroem

 POSITION                                       TOTAL-FORCE (eV/Angst)
 -----------------------------------------------------------------------------------
      8.10277      7.76410     24.35815        -0.024401     -0.005784     -0.040321
      6.94216      7.76861     24.34643        -0.185561     -0.030310     -0.000740
      1.06036      7.77122     24.40726         0.231785     -0.034710      0.007823
      2.05040      1.65071      8.36741        -0.000072      0.007872      0.019670
      0.00000      9.74050      8.86473        -0.000133      0.028481      0.019465
      2.05039     11.19927     12.03537        -0.000063     -0.006122     -0.027184
     -0.00000      3.14365     11.94193        -0.000223     -0.032059      0.006350
      2.05039      4.69699     15.14863        -0.000545     -0.016703     -0.018725
      0.00000     12.75260     15.14863         0.000188     -0.017396     -0.008334
      8.19666      6.27484     18.33188        -0.002942      0.011361     -0.025523
      2.04787     14.30608     18.26766         0.005241      0.003925      0.008778
      2.10115      7.72555     22.07210         0.000174      0.040051      0.006335
      0.01010     15.78806     21.43481        -0.004422     -0.020767     -0.021769
      6.15119      1.65071      8.36741        -0.000163      0.007891      0.019708
      4.10079      9.74050      8.86473        -0.000104      0.028475      0.019582
      6.15119     11.19927     12.03537        -0.000141     -0.006062     -0.027840
      4.10079      3.14365     11.94193        -0.000061     -0.032015      0.005892
      6.15119      4.69699     15.14863         0.000170     -0.016670     -0.018481
      4.10079     12.75260     15.14863        -0.000404     -0.017249     -0.006421
      4.09649      6.27820     18.33608         0.005476      0.012614     -0.019895
      6.15911     14.30835     18.26762        -0.013716      0.001422      0.009769
      6.06857      7.75082     21.96772         0.002620      0.040723      0.007070
      4.10915     15.78719     21.43441        -0.003024     -0.010629     -0.022543
      2.05040     14.23182      8.26600        -0.000085     -0.025105      0.045747
      0.00000      6.12871      8.53254        -0.000219      0.064998      0.060635
     -0.00000     13.25685      9.88898        -0.000155     -0.021491     -0.047835
      2.05039      4.37035      9.96328        -0.000158      0.006787     -0.051729
     -0.00000      0.14036     10.70101        -0.000145      0.009812     -0.044917
      2.05040      7.60638     11.12757        -0.000184      0.088413     -0.038280
      2.05039     14.77846     12.83472        -0.000147      0.141800      0.109186
     -0.00000      6.23670     13.07350        -0.001713     -0.077841     -0.002351
      2.05040      1.59162     14.03612        -0.000728     -0.061885     -0.171673
     -0.00000      9.16108     14.27490         0.001061      0.063185      0.035252
      0.00000      0.23290     16.02236         0.001012     -0.061701     -0.058204
      2.05039      7.80237     16.26114        -0.005913      0.076674      0.154163
     -0.00000      3.15728     17.22376        -0.009267      0.107947      0.003521
      2.05040     10.72675     17.46254        -0.007552     -0.163945     -0.093227
      2.05405      1.81756     19.16373         0.001787     -0.072654     -0.005363
      8.19569      9.21039     19.62245        -0.007944     -0.001497      0.021706
      2.04756      5.08299     20.30000         0.004305     -0.030493      0.013466
      8.19987     12.25868     20.40715        -0.006088      0.030761      0.032815
      0.00022      3.31868     21.71973         0.007189     -0.068478     -0.038042
      2.04029     11.27830     21.98698         0.020024      0.001785      0.024919
      6.15119     14.23182      8.26600        -0.000184     -0.025001      0.045730
      4.10079      6.12871      8.53254        -0.000066      0.064900      0.060668
      4.10079     13.25685      9.88898        -0.000086     -0.021339     -0.047870
      6.15119      4.37035      9.96328        -0.000369      0.006883     -0.051413
      4.10079      0.14036     10.70101         0.000012      0.009854     -0.044959
      6.15119      7.60638     11.12757        -0.000085      0.088298     -0.038319
      6.15119     14.77846     12.83472         0.000121      0.141936      0.108650
      4.10079      6.23670     13.07350        -0.000615     -0.077362     -0.003451
      6.15119      1.59162     14.03612         0.001292     -0.061905     -0.171771
      4.10079      9.16108     14.27490        -0.001163      0.063160      0.034448
      4.10079      0.23290     16.02236         0.000062     -0.063885     -0.059520
      6.15119      7.80237     16.26114        -0.001195      0.075353      0.162108
      4.10079      3.15728     17.22376        -0.013741      0.103745      0.000664
      6.15119     10.72675     17.46254         0.003037     -0.164428     -0.087081
      6.15274      1.81493     19.16240        -0.000183     -0.074242     -0.001542
      4.08866      9.23722     19.60067         0.006006      0.001058      0.045559
      6.14624      5.07385     20.30314         0.000280     -0.029016      0.006275
      4.10030     12.27303     20.40724        -0.007822     -0.012542      0.026855
      4.09901      3.29584     21.73407         0.009386     -0.068212     -0.038543
      6.14280     11.28086     21.98985        -0.001929     -0.004571      0.027778
     -0.00000     15.39717      8.41625        -0.000127      0.047104     -0.080411
     -0.00000      3.78863      8.79159        -0.000244     -0.021168     -0.000261
      2.05039      0.84900     11.70561         0.000101      0.038282      0.013751
      2.05040      5.39610     12.16697        -0.000955     -0.050271     -0.023515
      0.00000      2.43750     14.93954        -0.002277     -0.057385     -0.163379
     -0.00000      6.95649     15.35772        -0.002849      0.063701      0.123133
      2.04953      4.02725     18.10848        -0.004536      0.003719      0.071532
      2.04093      8.53998     18.58900         0.010744      0.014235     -0.005921
      8.19730      5.66536     21.45385        -0.000936     -0.014196      0.076891
      8.19219     10.11024     21.88583         0.003865      0.024301      0.004437
      4.10079     15.39717      8.41625        -0.000154      0.047029     -0.080607
      4.10079      3.78863      8.79159        -0.000272     -0.021219     -0.000430
      6.15119      0.84900     11.70561        -0.000783      0.038175      0.013628
      6.15119      5.39610     12.16697        -0.000095     -0.050721     -0.024290
      4.10079      2.43750     14.93954        -0.001261     -0.056806     -0.161197
      4.10079      6.95649     15.35772        -0.001984      0.066554      0.128899
      6.14866      4.02548     18.10923         0.025972      0.007555      0.069303
      6.14300      8.53980     18.59208         0.013763      0.022392     -0.008772
      4.09688      5.63355     21.46700        -0.014828     -0.008989      0.060124
      4.09157     10.11545     21.87530         0.000249     -0.010494      0.060774
      2.05039      7.58040      8.60507        -0.000116     -0.076471     -0.028902
      2.05040     11.92336      9.10562        -0.000134     -0.009449      0.026909
     -0.00000      9.02516     11.75466        -0.000222     -0.060461     -0.001669
     -0.00000     13.38197     12.32244        -0.000284      0.028714      0.022632
      2.05039     10.55723     14.90804         0.000589     -0.071972      0.070100
      2.05040     14.94798     15.38922        -0.000302      0.077093     -0.057770
      8.20158     12.12324     17.97482        -0.004213     -0.016957      0.005586
      0.00158      0.39200     18.54046         0.002905      0.048028      0.008324
      2.05571     13.60121     21.19119        -0.037512      0.006163     -0.036048
      2.04828      1.85086     21.67735        -0.007478      0.083576      0.048160
      6.15119      7.58040      8.60507        -0.000114     -0.076507     -0.028903
      6.15119     11.92336      9.10562        -0.000099     -0.009507      0.026911
      4.10079      9.02516     11.75466         0.000129     -0.060007     -0.002001
      4.10079     13.38197     12.32244         0.000155      0.028802      0.022783
      6.15119     10.55723     14.90804         0.000414     -0.075314      0.076787
      6.15119     14.94798     15.38922         0.000366      0.077301     -0.057371
      4.10079     12.12324     17.97482         0.001845     -0.009964     -0.013549
      4.10122      0.38937     18.53961         0.002893      0.051006      0.020188
      6.14899     13.60220     21.19260         0.032389      0.006782     -0.039577
      6.15951      1.85161     21.67670        -0.012122      0.081250      0.046996
 -----------------------------------------------------------------------------------
    total drift:                                0.011980     -0.024477      0.109838
```

For CO₂ alone:

```
  FREE ENERGIE OF THE ION-ELECTRON SYSTEM (eV)
  ---------------------------------------------------
  free  energy   TOTEN  =       -25.19039875 eV

  energy  without entropy=      -25.19039875  energy(sigma->0) =      -25.19039875
```

So E = −1060.8309 − (−1035.2383) − (−25.1904) = −0.402 eV, against PET-MAD's −0.621. The largest force on the molecule's atoms is 0.23 eV/Å.

With H₂O, split:

```
       N       E                     dE             d eps       ncg     rms          rms(c)
DAV:   1    -0.105096093352E+04   -0.10510E+04   -0.25308E+01  3615   0.209E+01    0.513E+00
DAV:   2    -0.105034017940E+04    0.62075E+00   -0.48291E+00  3735   0.194E+01    0.180E+00
DAV:   3    -0.105036420140E+04   -0.24022E-01   -0.85772E-01  3915   0.103E+01    0.879E-01
DAV:   4    -0.105036067411E+04    0.35273E-02   -0.21084E-01  3900   0.586E+00    0.555E-01
DAV:   5    -0.105035952405E+04    0.11501E-02   -0.42424E-02  3840   0.109E+00    0.315E-01
DAV:   6    -0.105035779073E+04    0.17333E-02   -0.26412E-02  3930   0.769E-01    0.202E-01
DAV:   7    -0.105035646655E+04    0.13242E-02   -0.39951E-03  3240   0.642E-01    0.103E-01
DAV:   8    -0.105035608180E+04    0.38476E-03   -0.71347E-03  3525   0.346E-01    0.117E-01
DAV:   9    -0.105035548206E+04    0.59973E-03   -0.14443E-03  2970   0.302E-01    0.742E-02
DAV:  10    -0.105035535795E+04    0.12412E-03   -0.93422E-04  2745   0.113E-01    0.162E-02
DAV:  11    -0.105035537219E+04   -0.14246E-04   -0.15643E-04  2340   0.698E-02
   1 F= -.10503554E+04 E0= -.10503554E+04  d E =-.915174E-23

  FREE ENERGIE OF THE ION-ELECTRON SYSTEM (eV)
  ---------------------------------------------------
  free  energy   TOTEN  =     -1050.35537219 eV

  energy  without entropy=    -1050.35537219  energy(sigma->0) =    -1050.35537219

 dipolmoment           0.000000      0.000000     -0.023078 electrons x Angstroem

 POSITION                                       TOTAL-FORCE (eV/Angst)
 -----------------------------------------------------------------------------------
      0.48517      2.11791     24.65008         0.046235     -0.021911      0.041905
      0.00482      6.12224     22.62023        -0.010970      0.153673      0.166140
      8.07379      1.84840     23.96343        -0.035195     -0.000889      0.098871
      2.05040      1.65071      8.36741         0.000090      0.005566      0.021383
      0.00000      9.74050      8.86473         0.000053      0.032764      0.017329
      2.05039     11.19927     12.03537         0.000261      0.005085     -0.035822
     -0.00000      3.14365     11.94193         0.000052     -0.032182      0.015493
      2.05039      4.69699     15.14863         0.000786     -0.020616     -0.025727
      0.00000     12.75260     15.14863         0.000301      0.018976     -0.014825
      8.20046      6.26612     18.31259         0.000737     -0.003890      0.002951
      2.02244     14.36392     18.29515        -0.001259     -0.017646      0.026390
      2.10538      7.81229     21.71182         0.003331      0.007390     -0.019277
      8.12489     16.06536     22.67786         0.009979      0.019873     -0.017289
      6.15119      1.65071      8.36741         0.000060      0.005574      0.021361
      4.10079      9.74050      8.86473         0.000110      0.032736      0.017609
      6.15119     11.19927     12.03537        -0.000067      0.005078     -0.035869
      4.10079      3.14365     11.94193         0.000159     -0.032843      0.012647
      6.15119      4.69699     15.14863        -0.000855     -0.019220     -0.028541
      4.10079     12.75260     15.14863        -0.000524      0.020179     -0.009050
      4.09974      6.27974     18.34033        -0.006478      0.033761     -0.005864
      6.17003     14.36439     18.29480        -0.009906     -0.015745      0.028849
      6.08526      7.81090     21.71366         0.015411      0.017543     -0.022505
      4.07921     15.77711     21.34354        -0.006195     -0.017098      0.026709
      2.05040     14.23182      8.26600         0.000021     -0.028307      0.052210
      0.00000      6.12871      8.53254         0.000072      0.063215      0.062920
     -0.00000     13.25685      9.88898        -0.000045     -0.025000     -0.031979
      2.05039      4.37035      9.96328        -0.000067      0.005333     -0.053376
     -0.00000      0.14036     10.70101         0.000089      0.006476     -0.039876
      2.05040      7.60638     11.12757         0.001085      0.080241     -0.040383
      2.05039     14.77846     12.83472        -0.002069      0.132003      0.163981
     -0.00000      6.23670     13.07350        -0.000463     -0.086641     -0.018127
      2.05040      1.59162     14.03612        -0.003559     -0.076428     -0.144414
     -0.00000      9.16108     14.27490         0.000354      0.054083      0.024166
      0.00000      0.23290     16.02236         0.003907     -0.070042     -0.025106
      2.05039      7.80237     16.26114         0.001829      0.065373      0.113465
     -0.00000      3.15728     17.22376         0.006461      0.018780      0.101122
      2.05040     10.72675     17.46254        -0.004486     -0.106197     -0.128696
      2.02556      1.79578     19.13337        -0.003644     -0.053275      0.014819
      8.19727      9.33077     19.55578        -0.008722      0.022375      0.040230
      2.18434      4.89497     20.37771         0.015422     -0.047814      0.028633
      8.20061     12.33312     20.40997        -0.011648     -0.012106      0.079419
      8.13273      2.97208     22.44595        -0.020746     -0.059267     -0.175430
      2.03931     11.27575     21.99727        -0.010611      0.018256     -0.025731
      6.15119     14.23182      8.26600         0.000105     -0.028443      0.052266
      4.10079      6.12871      8.53254         0.000112      0.063443      0.062948
      4.10079     13.25685      9.88898         0.000216     -0.024807     -0.032627
      6.15119      4.37035      9.96328         0.000054      0.005387     -0.053507
      4.10079      0.14036     10.70101         0.000043      0.006660     -0.039961
      6.15119      7.60638     11.12757        -0.000914      0.080255     -0.040395
      6.15119     14.77846     12.83472         0.001582      0.132090      0.161294
      4.10079      6.23670     13.07350        -0.000638     -0.082790     -0.017421
      6.15119      1.59162     14.03612         0.003794     -0.074395     -0.145792
      4.10079      9.16108     14.27490        -0.000060      0.049778      0.023564
      4.10079      0.23290     16.02236        -0.007224     -0.128292     -0.179976
      6.15119      7.80237     16.26114        -0.005760      0.066171      0.117733
      4.10079      3.15728     17.22376        -0.004523      0.090499      0.094307
      6.15119     10.72675     17.46254         0.001797     -0.107388     -0.128349
      6.16638      1.79087     19.10216         0.020241     -0.043442      0.006609
      4.09618      9.34089     19.54619        -0.004833      0.010632      0.043083
      6.01203      4.90799     20.37148        -0.044589     -0.039012      0.026701
      4.09600     12.31520     20.43140        -0.003988     -0.000665      0.045759
      4.08753      3.17644     21.76025        -0.030519      0.006719     -0.035703
      6.14927     11.28504     21.99779        -0.009215      0.018351     -0.026757
     -0.00000     15.39717      8.41625         0.000137      0.052846     -0.079109
     -0.00000      3.78863      8.79159         0.000009     -0.016053      0.001661
      2.05039      0.84900     11.70561         0.000393      0.050380      0.018068
      2.05040      5.39610     12.16697        -0.000108     -0.033791     -0.017571
      0.00000      2.43750     14.93954        -0.000903      0.066856     -0.198000
     -0.00000      6.95649     15.35772        -0.001012      0.085040      0.129642
      2.04968      4.05493     18.12115        -0.009287     -0.009719      0.012804
      2.04412      8.53251     18.59388         0.007241      0.004263     -0.010778
      8.19705      5.18281     21.43142         0.012354     -0.113232     -0.170758
      8.19120     10.09243     21.87413         0.026823     -0.027937      0.047085
      4.10079     15.39717      8.41625         0.000125      0.052254     -0.078799
      4.10079      3.78863      8.79159         0.000013     -0.015940      0.001913
      6.15119      0.84900     11.70561        -0.000172      0.049793      0.018296
      6.15119      5.39610     12.16697        -0.000230     -0.033507     -0.017460
      4.10079      2.43750     14.93954         0.001447      0.037944     -0.171589
      4.10079      6.95649     15.35772        -0.002070      0.087187      0.146648
      6.15226      4.06027     18.11675         0.001198     -0.004124      0.010784
      6.14712      8.53254     18.59444         0.019985      0.001853     -0.018197
      4.09751      5.57422     21.65144        -0.001024      0.020926      0.028819
      4.09484     10.11680     21.86179         0.023530     -0.037694      0.061387
      2.05039      7.58040      8.60507        -0.000125     -0.075408     -0.024128
      2.05040     11.92336      9.10562         0.000252     -0.009402      0.021400
     -0.00000      9.02516     11.75466         0.000169     -0.057242      0.010924
     -0.00000     13.38197     12.32244        -0.000451      0.018379     -0.006500
      2.05039     10.55723     14.90804        -0.000661     -0.093038      0.126819
      2.05040     14.94798     15.38922        -0.006959      0.040191     -0.164332
      8.20158     12.12324     17.97482        -0.007052     -0.049480      0.030315
      8.19930      0.40244     18.49867         0.003063      0.065769      0.022629
      2.02693     13.60298     21.23191        -0.002913     -0.009002     -0.045172
      2.10599      1.77858     21.57560         0.029388      0.026418     -0.010613
      6.15119      7.58040      8.60507         0.000324     -0.075398     -0.024187
      6.15119     11.92336      9.10562        -0.000145     -0.009472      0.021187
      4.10079      9.02516     11.75466         0.000073     -0.055198      0.008066
      4.10079     13.38197     12.32244         0.000287      0.018686     -0.004302
      6.15119     10.55723     14.90804         0.001322     -0.093872      0.126039
      6.15119     14.94798     15.38922         0.004069      0.043265     -0.157651
      4.10079     12.12324     17.97482        -0.001487     -0.019028      0.123908
      4.09522      0.39464     18.47132        -0.004755      0.042744      0.019808
      6.17093     13.61060     21.23239        -0.002290     -0.012195     -0.047750
      6.05383      1.77171     21.53482         0.024470      0.007976      0.044202
 -----------------------------------------------------------------------------------
    total drift:                               -0.008794     -0.042642      0.059639
```

So E = −1050.3554 − (−1035.2383) − (−15.0644) = −0.053 eV, against PET-MAD's −0.053. The largest force on the molecule's atoms is 0.23 eV/Å.

### Result

| Molecule | PET-MAD (eV) | DFT at that geometry, where checked (eV) | Closest contacts (Å) |
| --- | --- | --- | --- |
| NH₃ | −0.99 | −0.84 | N–Zn 2.09, H–Zn 2.61 |
| H₂O | −0.65 | −0.67 | O–Na 2.32, H–Na 2.55 |
| CO₂ | −0.62 | −0.40 | O–Na 2.53, C–Na 3.14 |
| CO | −0.47 |  | C–Zn 2.06, O–Zn 3.19 |
| H₂O, split | −0.05 | −0.05 | H–As 1.52, O–Zn 1.89 |

DFT differs from PET-MAD by +0.15, −0.02, +0.22 and 0.00 eV. The largest in size, 0.22 eV, is taken as PET-MAD's error bar for the molecules that were checked.

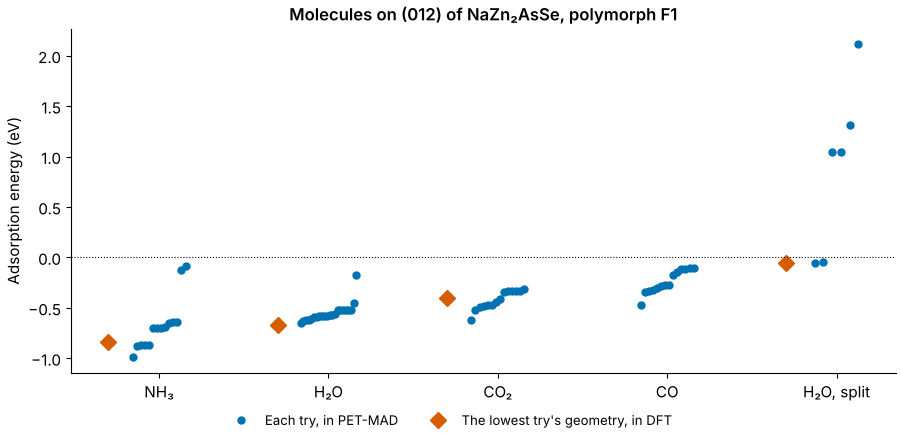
The adsorption energy at the end of each try that counts. Below zero the molecule is bound.

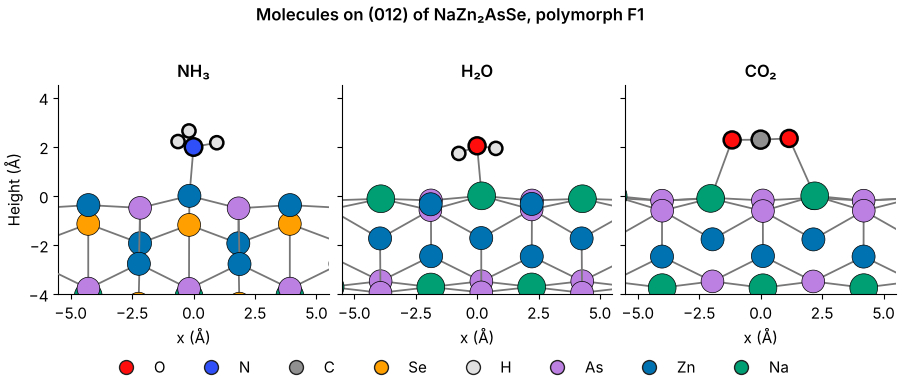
The geometries of the most strongly bound molecules in PET-MAD, seen along y, with a slice of the slab 7.2 Å deep. The molecule's atoms have heavy outlines and are drawn in front, and heights are from the face's outermost atom, which can lie outside the slice.

### Limits

These are static energies at 0 K for one molecule in each cell, with no zero-point energy or entropy. No barrier to splitting was calculated, and a search from random starts can miss the lowest site. Molecules with a spin, such as O₂, were left out, as PET-MAD has none. CO₂ was only started straight, and its lowest try stayed nearly so. Bent and bonded to the face, it might bind far more strongly. Under H₂O, split, an atom of the face moves 1.3 Å.
